# Simulated properties of In2Ni3Si3, polymorph S1

The nominal charges in In2Ni3Si3 are In +3, Ni +2 and Si -4. A structure search gave the polymorphs and their orderings their names. “The learned potential” is the interatomic potential of that search. PET-MAD and PET-OMat are open learned potentials, and are named wherever they're used. Our DFT code, like VASP, is a plane-wave DFT code. These logs supplement a report on the compound, whose other calculations supply the inputs that aren't derived here.

S1, an ordered state, as partly relaxed in r²SCAN+rVV10 with no U, in fractional coordinates:
P-1; a 3.754, b 4.756, c 27.030, α 87.4, β 88.4, γ 89.7
In 2i 0.752 0.731 0.485
In 2i 0.757 0.262 0.015
In 2i 0.175 0.547 0.876
In 2i 0.317 0.923 0.093
Si 2i 0.717 0.185 0.666
Si 2i 0.773 0.345 0.382
Si 2i 0.737 0.946 0.576
Si 2i 0.296 0.363 0.278
Si 2i 0.193 0.163 0.770
Si 2i 0.316 0.128 0.187
Ni 2i 0.230 0.147 0.610
Ni 2i 0.210 0.410 0.694
Ni 2i 0.211 0.910 0.694
Ni 2i 0.265 0.535 0.420
Ni 2i 0.810 0.326 0.222
Ni 2i 0.685 0.355 0.806
In has 0 to 3 Si at 2.71–3.46 Å (uncounted ones from 3.42); Ni has 5 or 6 Si at 2.28–2.63 Å; Si–Si contacts of 2.56–2.58 Å.
By those neighbours, the In polyhedra share corners and edges with one another and form isolated groups and chains; the Ni polyhedra share corners, edges and faces with one another and form sheets. All the bonds between cations and anions together form isolated groups and sheets.

A calculation below may use another cell or other axes, or relax the structure again.

## Charges and bonding of In2Ni3Si3 in polymorph S1

It is one ordered structure, in space group P-1.

Bader's analysis divides space at the surfaces across which the electron density has no gradient, so that each nucleus has a basin. The basins were found in the density of all electrons, rebuilt from the projector-augmented waves, with the weights of Yu and Trinkle in critic2. The smooth valence density was then added up in them, since a grid can't resolve the cusps at the nuclei.

The cell has 32 atoms, and these vectors in Å, which fix the axes x, y and z and all fractional coordinates: a₁ = (3.7535, 0.0001, -0.0182); a₂ = (0.0249, 4.7554, 0.0248); a₃ = (0.8805, 1.1013, 26.9933). The density is that of r²SCAN+rVV10 in VASP at 600 eV, on a 9×7×2 mesh of k-points, and is tabulated on a grid of 64×80×480 points.

```
       N       E                     dE             d eps       ncg     rms          rms(c)
DAV:   1    -0.453974663057E+03   -0.45397E+03   -0.34655E+01 54584   0.146E+02    0.180E+01
DAV:   2    -0.959397480600E+03   -0.50542E+03   -0.30409E+02 45520   0.955E+02    0.138E+02
DAV:   3    -0.515499380377E+03    0.44390E+03   -0.28379E+02 54128   0.291E+02    0.922E+01
DAV:   4    -0.444317907150E+03    0.71181E+02   -0.89980E+01 52592   0.200E+02    0.227E+01
DAV:   5    -0.441598539724E+03    0.27194E+01   -0.23201E+01 52688   0.116E+02    0.110E+01
DAV:   6    -0.441095512463E+03    0.50303E+00   -0.64401E+00 45760   0.582E+01    0.991E+00
DAV:   7    -0.440390335111E+03    0.70518E+00   -0.42184E+00 52568   0.544E+01    0.508E+00
DAV:   8    -0.440450716132E+03   -0.60381E-01   -0.18909E+00 51352   0.317E+01    0.483E+00
DAV:   9    -0.440344386623E+03    0.10633E+00   -0.71550E-01 48536   0.289E+01    0.278E+00
DAV:  10    -0.440324435068E+03    0.19952E-01   -0.33826E-01 50208   0.178E+01    0.157E+00
DAV:  11    -0.440316733845E+03    0.77012E-02   -0.12656E-01 51696   0.104E+01    0.161E+00
DAV:  12    -0.440307976859E+03    0.87570E-02   -0.31539E-02 50448   0.473E+00    0.115E+00
DAV:  13    -0.440306131502E+03    0.18454E-02   -0.39673E-02 54736   0.582E+00    0.750E-01
DAV:  14    -0.440306162155E+03   -0.30653E-04   -0.27278E-02 46200   0.627E+00    0.546E-01
DAV:  15    -0.440303348023E+03    0.28141E-02   -0.10216E-02 50208   0.324E+00    0.401E-01
DAV:  16    -0.440301843157E+03    0.15049E-02   -0.25510E-03 52192   0.130E+00    0.218E-01
DAV:  17    -0.440301500096E+03    0.34306E-03   -0.10431E-03 54664   0.606E-01    0.988E-02
DAV:  18    -0.440301413087E+03    0.87009E-04   -0.26618E-04 40824   0.268E-01    0.398E-02
DAV:  19    -0.440301400584E+03    0.12504E-04   -0.11142E-04 35248   0.161E-01    0.168E-02
DAV:  20    -0.440301401361E+03   -0.77687E-06   -0.39988E-05 27632   0.123E-01
   1 F= -.44030140E+03 E0= -.44027775E+03  d E =-.473005E-01
```

This is critic2's table, with the atoms in order of atomic number. Volumes are in bohr³, each of 0.14818 Å³. The last column has the valence electrons in each basin, and the columns cp, ncp and mult, which label the sites, aren't used. Nor are Pop and Lap, the sums of the whole density and its Laplacian, which the cusps spoil.

```
* Integrated atomic properties
# Integrable properties 1 to 4
# Id   cp   ncp   Name  Z   mult     Volume            Pop             Lap          electrons
  1    1    1      Si   14  --   8.24543941E+01  1.35030988E+01  9.72598122E-03  3.51764999E+00
  2    2    1      Si   14  --   8.24543941E+01  1.35030988E+01  9.72598121E-03  3.51764999E+00
  3    3    2      Si   14  --   8.32508241E+01  1.33066932E+01  4.35913999E-02  3.48295112E+00
  4    4    2      Si   14  --   8.32508241E+01  1.33066932E+01  4.35913999E-02  3.48295112E+00
  5    5    3      Si   14  --   9.44872358E+01  1.37452179E+01  7.33614411E-01  3.84824505E+00
  6    6    3      Si   14  --   9.44872358E+01  1.37452179E+01  7.33614411E-01  3.84824505E+00
  7    7    4      Si   14  --   8.18100812E+01  1.40071089E+01 -1.61691723E-01  3.51024721E+00
  8    8    4      Si   14  --   8.18100812E+01  1.40071089E+01 -1.61691723E-01  3.51024721E+00
  9    9    5      Si   14  --   8.27869268E+01  1.35032672E+01  3.72741422E-02  3.46002687E+00
  10   10   5      Si   14  --   8.27869268E+01  1.35032672E+01  3.72741422E-02  3.46002687E+00
  11   11   6      Si   14  --   9.75879219E+01  1.39258165E+01  1.69617908E-02  3.87699324E+00
  12   12   6      Si   14  --   9.75879219E+01  1.39258165E+01  1.69617908E-02  3.87699324E+00
  13   13   7      Ni   28  --   7.73952785E+01  2.81900671E+01  2.32154379E-01  1.85416849E+01
  14   14   7      Ni   28  --   7.73952785E+01  2.81900671E+01  2.32154379E-01  1.85416849E+01
  15   15   8      Ni   28  --   7.81583518E+01  2.79357324E+01 -1.31821910E-01  1.86209516E+01
  16   16   9      Ni   28  --   7.68072053E+01  2.77575534E+01  1.08543746E-01  1.83252731E+01
  17   17   10     Ni   28  --   8.75003028E+01  2.90490309E+01 -9.57511779E-01  1.84940293E+01
  18   18   10     Ni   28  --   8.75003028E+01  2.90490309E+01 -9.57511779E-01  1.84940293E+01
  19   19   11     Ni   28  --   7.80241431E+01  3.02440567E+01 -8.34131517E-02  1.85455431E+01
  20   20   11     Ni   28  --   7.80241431E+01  3.02440567E+01 -8.34131518E-02  1.85455431E+01
  21   21   8      Ni   28  --   7.81583518E+01  2.79357324E+01 -1.31821911E-01  1.86209516E+01
  22   22   9      Ni   28  --   7.68072053E+01  2.77575534E+01  1.08543746E-01  1.83252731E+01
  23   23   12     Ni   28  --   8.91561843E+01  2.76919180E+01 -2.62633245E-02  1.85065484E+01
  24   24   12     Ni   28  --   8.91561843E+01  2.76919180E+01 -2.62633245E-02  1.85065484E+01
  25   25   13     In   49  --   1.28527019E+02  4.72858890E+01 -2.04064695E-01  1.26372475E+01
  26   26   13     In   49  --   1.28527019E+02  4.72858890E+01 -2.04064695E-01  1.26372475E+01
  27   27   14     In   49  --   1.73461316E+02  4.75793134E+01 -9.10842584E-03  1.29376984E+01
  28   28   14     In   49  --   1.73461316E+02  4.75793134E+01 -9.10842579E-03  1.29376984E+01
  29   29   15     In   49  --   1.50115842E+02  4.71799383E+01  3.44867948E-01  1.27697202E+01
  30   30   16     In   49  --   1.64122590E+02  4.78070985E+01  4.71412115E-02  1.29251919E+01
  31   31   15     In   49  --   1.50115842E+02  4.71799383E+01  3.44867948E-01  1.27697202E+01
  32   32   16     In   49  --   1.64122590E+02  4.78070985E+01  4.71412115E-02  1.29251919E+01
------------------------------------------------------------------------------------------------
  Sum                            3.25129123E+03  8.85423600E+02  6.48112120E-12  3.68000004E+02
```

critic2 took 9.7 s, reading the grids included, with 16 threads (AMD EPYC).

The basins hold 368.000 of the cell's 368 valence electrons, and fill 481.79 of its 481.79 Å³. An atom's charge is the valence count that the calculation gives it, less the electrons N in its basin. Its radius is that of a sphere of the basin's volume.

| Site | Atoms | Fractional position | Valence | N | Charge (e) | Volume (Å³) | Radius (Å) |
| --- | --- | --- | --- | --- | --- | --- | --- |
| In1 | 2 | 0.752 0.731 0.485 | 13 | 12.637 | +0.363 | 19.05 | 1.66 |
| In2 | 2 | 0.757 0.262 0.015 | 13 | 12.938 | +0.062 | 25.70 | 1.83 |
| In3 | 2 | 0.175 0.547 0.876 | 13 | 12.770 | +0.230 | 22.24 | 1.74 |
| In4 | 2 | 0.317 0.923 0.093 | 13 | 12.925 | +0.075 | 24.32 | 1.80 |
| Si1 | 2 | 0.717 0.185 0.666 | 4 | 3.518 | +0.482 | 12.22 | 1.43 |
| Si2 | 2 | 0.773 0.345 0.382 | 4 | 3.483 | +0.517 | 12.34 | 1.43 |
| Si3 | 2 | 0.737 0.946 0.576 | 4 | 3.848 | +0.152 | 14.00 | 1.50 |
| Si4 | 2 | 0.296 0.363 0.278 | 4 | 3.510 | +0.490 | 12.12 | 1.43 |
| Si5 | 2 | 0.193 0.163 0.770 | 4 | 3.460 | +0.540 | 12.27 | 1.43 |
| Si6 | 2 | 0.316 0.128 0.187 | 4 | 3.877 | +0.123 | 14.46 | 1.51 |
| Ni1 | 2 | 0.230 0.147 0.610 | 18 | 18.542 | -0.542 | 11.47 | 1.40 |
| Ni2 | 2 | 0.210 0.410 0.694 | 18 | 18.621 | -0.621 | 11.58 | 1.40 |
| Ni3 | 2 | 0.211 0.910 0.694 | 18 | 18.325 | -0.325 | 11.38 | 1.40 |
| Ni4 | 2 | 0.265 0.535 0.420 | 18 | 18.494 | -0.494 | 12.97 | 1.46 |
| Ni5 | 2 | 0.810 0.326 0.222 | 18 | 18.546 | -0.546 | 11.56 | 1.40 |
| Ni6 | 2 | 0.685 0.355 0.806 | 18 | 18.506 | -0.506 | 13.21 | 1.47 |

For an error bar the charges were found again in r²SCAN with lighter settings: 500 eV, a 6×5×1 mesh, a grid of 54×72×384 points and no rVV10.

```
* Integrated atomic properties
# Integrable properties 1 to 4
# Id   cp   ncp   Name  Z   mult     Volume            Pop             Lap          electrons
  1    1    1      Si   14  --   8.28982792E+01  1.33836766E+01  5.69517214E-02  3.54613903E+00
  2    2    1      Si   14  --   8.28982792E+01  1.33836766E+01  5.69517214E-02  3.54613903E+00
  3    3    2      Si   14  --   8.42067594E+01  1.33315101E+01 -1.17871211E-01  3.52265889E+00
  4    4    2      Si   14  --   8.42067594E+01  1.33315101E+01 -1.17871211E-01  3.52265889E+00
  5    5    3      Si   14  --   9.55501836E+01  1.39633686E+01 -2.79160376E-01  3.89041914E+00
  6    6    3      Si   14  --   9.55501836E+01  1.39633686E+01 -2.79160376E-01  3.89041914E+00
  7    7    4      Si   14  --   8.23685882E+01  1.35126824E+01  1.05318384E-02  3.54384326E+00
  8    8    4      Si   14  --   8.23685882E+01  1.35126824E+01  1.05318384E-02  3.54384326E+00
  9    9    5      Si   14  --   8.39109007E+01  1.33064297E+01 -1.53714663E-01  3.50564072E+00
  10   10   5      Si   14  --   8.39109007E+01  1.33064297E+01 -1.53714663E-01  3.50564072E+00
  11   11   6      Si   14  --   9.84132997E+01  1.44473739E+01 -4.81266368E-02  3.91145940E+00
  12   12   6      Si   14  --   9.84132997E+01  1.44473739E+01 -4.81266368E-02  3.91145940E+00
  13   13   7      Ni   28  --   7.66034513E+01  2.71583168E+01  2.71787251E-02  1.85023399E+01
  14   14   7      Ni   28  --   7.66034513E+01  2.71583168E+01  2.71787251E-02  1.85023399E+01
  15   15   8      Ni   28  --   7.72974196E+01  2.71116122E+01 -2.13339087E-02  1.85803120E+01
  16   16   9      Ni   28  --   7.62917817E+01  2.68013973E+01 -3.62502140E-02  1.82967239E+01
  17   17   10     Ni   28  --   8.72971782E+01  2.70633065E+01  2.48518203E-01  1.84772180E+01
  18   18   10     Ni   28  --   8.72971782E+01  2.70633065E+01  2.48518203E-01  1.84772180E+01
  19   19   11     Ni   28  --   7.72387374E+01  2.71536350E+01 -7.59140928E-02  1.85057629E+01
  20   20   11     Ni   28  --   7.72387374E+01  2.71536350E+01 -7.59140928E-02  1.85057629E+01
  21   21   8      Ni   28  --   7.72974196E+01  2.71116122E+01 -2.13339087E-02  1.85803120E+01
  22   22   9      Ni   28  --   7.62917817E+01  2.68013973E+01 -3.62502140E-02  1.82967239E+01
  23   23   12     Ni   28  --   8.88221220E+01  2.74670681E+01  2.91830040E-01  1.84841784E+01
  24   24   12     Ni   28  --   8.88221220E+01  2.74670681E+01  2.91830040E-01  1.84841784E+01
  25   25   13     In   49  --   1.27732334E+02  4.65381376E+01  1.56420562E-01  1.26170528E+01
  26   26   13     In   49  --   1.27732334E+02  4.65381376E+01  1.56420562E-01  1.26170528E+01
  27   27   14     In   49  --   1.73468081E+02  4.89522293E+01  4.72971966E-01  1.29390338E+01
  28   28   14     In   49  --   1.73468081E+02  4.89522293E+01  4.72971967E-01  1.29390338E+01
  29   29   15     In   49  --   1.49874670E+02  4.66453338E+01 -6.24210074E-03  1.27607201E+01
  30   30   16     In   49  --   1.63671829E+02  4.73523704E+01 -5.25789854E-01  1.29164804E+01
  31   31   15     In   49  --   1.49874670E+02  4.66453338E+01 -6.24210071E-03  1.27607201E+01
  32   32   16     In   49  --   1.63671829E+02  4.73523704E+01 -5.25789854E-01  1.29164804E+01
------------------------------------------------------------------------------------------------
  Sum                            3.25129123E+03  8.68376896E+02 -5.59585711E-12  3.67999965E+02
```

critic2 took 5.2 s, reading the grids included, with 16 threads (AMD EPYC).

The error bar is the size of the change in each element's mean. It covers the settings, but neither the functional nor the choice of how to divide space.

| Element | First run (e) | Lighter settings (e) | ± |
| --- | --- | --- | --- |
| In | +0.183 | +0.192 | 0.009 |
| Si | +0.384 | +0.347 | 0.037 |
| Ni | -0.506 | -0.474 | 0.031 |

Hirshfeld's rule divides space otherwise. It shares the density at each point among the atoms in proportion to their free, neutral densities, and usually gives smaller charges. Here it was applied to the smooth valence density of the first run.

```
* Integrated atomic properties
# Integrable properties 1 to 4
# Id   cp   ncp   Name  Z   mult     Volume            Pop             Lap          electrons
  1    1    1      Si   14  --   8.61489070E+01  1.38196896E+01  1.96299197E+00  3.90086212E+00
  2    2    1      Si   14  --   8.61489070E+01  1.38196896E+01  1.96299197E+00  3.90086212E+00
  3    3    2      Si   14  --   8.90641848E+01  1.36894506E+01  1.88969117E+00  3.92845868E+00
  4    4    2      Si   14  --   8.90641848E+01  1.36894506E+01  1.88969117E+00  3.92845868E+00
  5    5    3      Si   14  --   9.37136998E+01  1.38549803E+01  1.57856771E+00  4.00371086E+00
  6    6    3      Si   14  --   9.37136998E+01  1.38549803E+01  1.57856771E+00  4.00371086E+00
  7    7    4      Si   14  --   8.57438492E+01  1.43333869E+01  2.01132399E+00  3.90434212E+00
  8    8    4      Si   14  --   8.57438492E+01  1.43333869E+01  2.01132399E+00  3.90434212E+00
  9    9    5      Si   14  --   8.92473373E+01  1.39130285E+01  1.92581276E+00  3.93367125E+00
  10   10   5      Si   14  --   8.92473373E+01  1.39130285E+01  1.92581276E+00  3.93367125E+00
  11   11   6      Si   14  --   9.61763734E+01  1.40129170E+01  1.52011694E+00  4.00854827E+00
  12   12   6      Si   14  --   9.61763734E+01  1.40129170E+01  1.52011694E+00  4.00854827E+00
  13   13   7      Ni   28  --   7.35194349E+01  2.78168665E+01 -1.84222789E+00  1.81004467E+01
  14   14   7      Ni   28  --   7.35194349E+01  2.78168665E+01 -1.84222789E+00  1.81004467E+01
  15   15   8      Ni   28  --   7.21072067E+01  2.74764661E+01 -2.06438689E+00  1.80900218E+01
  16   16   9      Ni   28  --   7.51241735E+01  2.75786353E+01 -1.71789566E+00  1.80890054E+01
  17   17   10     Ni   28  --   8.28496254E+01  2.87572261E+01 -1.62775215E+00  1.81410679E+01
  18   18   10     Ni   28  --   8.28496254E+01  2.87572261E+01 -1.62775215E+00  1.81410679E+01
  19   19   11     Ni   28  --   7.39530316E+01  2.98654662E+01 -1.91188570E+00  1.81002652E+01
  20   20   11     Ni   28  --   7.39530316E+01  2.98654662E+01 -1.91188570E+00  1.81002652E+01
  21   21   8      Ni   28  --   7.21072067E+01  2.74764661E+01 -2.06438689E+00  1.80900218E+01
  22   22   9      Ni   28  --   7.51241735E+01  2.75786353E+01 -1.71789566E+00  1.80890054E+01
  23   23   12     Ni   28  --   8.42219033E+01  2.73778026E+01 -1.63742935E+00  1.81321667E+01
  24   24   12     Ni   28  --   8.42219033E+01  2.73778026E+01 -1.63742935E+00  1.81321667E+01
  25   25   13     In   49  --   1.32136631E+02  4.74612663E+01 -4.65667987E-02  1.28320795E+01
  26   26   13     In   49  --   1.32136631E+02  4.74612663E+01 -4.65667987E-02  1.28320795E+01
  27   27   14     In   49  --   1.76061783E+02  4.76279880E+01  2.90818464E-02  1.29863204E+01
  28   28   14     In   49  --   1.76061783E+02  4.76279880E+01  2.90818463E-02  1.29863204E+01
  29   29   15     In   49  --   1.51342728E+02  4.72910052E+01  3.82306798E-03  1.28928445E+01
  30   30   16     In   49  --   1.64234747E+02  4.78356247E+01 -7.32650099E-02  1.29561905E+01
  31   31   15     In   49  --   1.51342728E+02  4.72910052E+01  3.82306790E-03  1.28928445E+01
  32   32   16     In   49  --   1.64234747E+02  4.78356247E+01 -7.32650100E-02  1.29561905E+01
------------------------------------------------------------------------------------------------
  Sum                            3.25129123E+03  8.85423600E+02  3.68763090E-10  3.68000004E+02
```

critic2 took 29.4 s, reading the grids included, with 16 threads (AMD EPYC).

| Element | Valence | Mean N | Hirshfeld charge (e) | Bader charge (e) |
| --- | --- | --- | --- | --- |
| In | 13 | 12.917 | +0.083 | +0.183 |
| Si | 4 | 3.947 | +0.053 | +0.384 |
| Ni | 18 | 18.109 | -0.109 | -0.506 |

The nominal charges are oxidation states that were assumed with the composition, and not calculated, so they need not be this structure's. Against them the mean Bader charges are In +0.18 for +3 (6%), Si +0.38 for -4 (the opposite sign) and Ni -0.51 for +2 (the opposite sign).

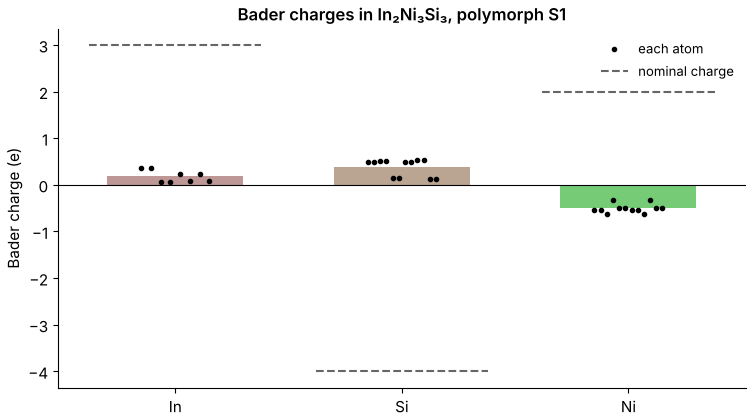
The Bader charge of each atom (dots) and each element's mean (bars), with the assumed nominal charges (dashed).

Neighbours are pairs with no third atom in the sphere that they span, and within 1.2 times either atom's nearest distance, with each distance scaled by the two covalent radii. A contact with under a fifth of the density of the densest one between the same elements is left out, as is one whose line dips twice. Along each pair's straight line the density of all electrons was interpolated, and its least value found. That lies close to the bond critical point of an unbent bond. It is low where closed shells touch, and higher where electrons are shared. Its place divides the distance into two radii.

| Pair | Distance (Å) | In the cell | Least density (e/Å³) | First radius (Å) | Second radius (Å) |
| --- | --- | --- | --- | --- | --- |
| Si3–Ni4 | 2.284 | 2 | 0.504 | 1.07 | 1.21 |
| Si6–Ni6 | 2.297 | 2 | 0.497 | 1.10 | 1.19 |
| Si1–Ni2 | 2.306 | 2 | 0.480 | 1.08 | 1.22 |
| Si3–Ni1 | 2.307 | 2 | 0.486 | 1.08 | 1.22 |
| Si2–Ni2 | 2.308 | 2 | 0.475 | 1.08 | 1.22 |
| Si1–Ni2 | 2.309 | 2 | 0.478 | 1.11 | 1.20 |
| Si4–Ni2 | 2.311 | 2 | 0.475 | 1.09 | 1.22 |
| Si5–Ni6 | 2.312 | 2 | 0.491 | 1.09 | 1.23 |
| Si5–Ni6 | 2.315 | 2 | 0.489 | 1.09 | 1.23 |
| Si4–Ni2 | 2.316 | 2 | 0.472 | 1.09 | 1.23 |
| Si3–Ni1 | 2.317 | 2 | 0.479 | 1.09 | 1.23 |
| Si6–Ni5 | 2.319 | 2 | 0.478 | 1.09 | 1.23 |
| Si5–Ni5 | 2.325 | 2 | 0.471 | 1.09 | 1.23 |
| Si5–Ni2 | 2.325 | 2 | 0.461 | 1.09 | 1.23 |
| Si6–Ni5 | 2.334 | 2 | 0.466 | 1.10 | 1.24 |
| Si2–Ni1 | 2.341 | 2 | 0.461 | 1.10 | 1.24 |
| Si2–Ni4 | 2.343 | 2 | 0.471 | 1.10 | 1.24 |
| Si2–Ni4 | 2.351 | 2 | 0.465 | 1.10 | 1.25 |
| Si4–Ni3 | 2.381 | 2 | 0.433 | 1.17 | 1.21 |
| Si1–Ni3 | 2.383 | 2 | 0.431 | 1.17 | 1.22 |
| Si1–Ni3 | 2.394 | 2 | 0.425 | 1.17 | 1.22 |
| Si4–Ni5 | 2.397 | 2 | 0.412 | 1.15 | 1.25 |
| Si4–Ni3 | 2.401 | 2 | 0.420 | 1.18 | 1.22 |
| Si4–Ni5 | 2.415 | 2 | 0.401 | 1.18 | 1.23 |
| Si1–Ni1 | 2.416 | 2 | 0.402 | 1.16 | 1.26 |
| Si2–Ni3 | 2.420 | 2 | 0.418 | 1.21 | 1.21 |
| Si1–Ni1 | 2.427 | 2 | 0.395 | 1.19 | 1.24 |
| Si2–Ni1 | 2.436 | 2 | 0.379 | 1.22 | 1.22 |
| Si5–Ni3 | 2.439 | 2 | 0.406 | 1.22 | 1.22 |
| Si5–Ni5 | 2.447 | 2 | 0.374 | 1.22 | 1.22 |
| Si3–Ni4 | 2.475 | 2 | 0.363 | 1.24 | 1.24 |
| Si6–Ni6 | 2.475 | 2 | 0.364 | 1.24 | 1.24 |
| Si4–Ni6 | 2.562 | 2 | 0.321 | 1.23 | 1.33 |
| Si1–Ni4 | 2.631 | 2 | 0.292 | 1.29 | 1.34 |
| Si2–Si3 | 2.559 | 2 | 0.390 | 1.25 | 1.31 |
| Si5–Si6 | 2.563 | 2 | 0.387 | 1.28 | 1.28 |
| Si2–Si3 | 2.576 | 2 | 0.382 | 1.26 | 1.31 |
| Si5–Si6 | 2.577 | 2 | 0.381 | 1.29 | 1.29 |
| Ni2–Ni3 | 2.377 | 2 | 0.401 | 1.19 | 1.19 |
| Ni2–Ni3 | 2.378 | 2 | 0.400 | 1.19 | 1.19 |
| Ni3–Ni5 | 2.480 | 2 | 0.340 | 1.24 | 1.24 |
| Ni1–Ni3 | 2.482 | 2 | 0.338 | 1.24 | 1.24 |
| Ni5–Ni6 | 2.503 | 2 | 0.331 | 1.25 | 1.25 |
| Ni5–Ni6 | 2.510 | 2 | 0.329 | 1.25 | 1.25 |
| Ni1–Ni4 | 2.522 | 2 | 0.322 | 1.26 | 1.26 |
| Ni1–Ni4 | 2.526 | 2 | 0.321 | 1.26 | 1.26 |
| Ni2–Ni5 | 2.629 | 2 | 0.288 | 1.34 | 1.29 |
| Ni1–Ni2 | 2.644 | 2 | 0.283 | 1.30 | 1.35 |
| In1–Si3 | 2.707 | 2 | 0.334 | 1.38 | 1.33 |
| In4–Si6 | 2.760 | 2 | 0.303 | 1.38 | 1.38 |
| In1–Si3 | 2.897 | 2 | 0.245 | 1.45 | 1.45 |
| In1–Si3 | 2.905 | 2 | 0.242 | 1.45 | 1.45 |
| In3–Si6 | 2.924 | 2 | 0.232 | 1.46 | 1.46 |
| In3–Si6 | 2.933 | 2 | 0.228 | 1.44 | 1.50 |
| In1–Ni1 | 2.613 | 2 | 0.315 | 1.33 | 1.28 |
| In3–Ni5 | 2.699 | 2 | 0.273 | 1.38 | 1.32 |
| In1–Ni4 | 2.760 | 2 | 0.249 | 1.44 | 1.32 |
| In1–Ni4 | 2.763 | 2 | 0.247 | 1.44 | 1.33 |
| In1–Ni4 | 2.796 | 2 | 0.248 | 1.45 | 1.34 |
| In3–Ni6 | 2.834 | 2 | 0.217 | 1.45 | 1.39 |
| In3–Ni6 | 2.863 | 2 | 0.208 | 1.46 | 1.40 |
| In4–Ni6 | 2.986 | 2 | 0.189 | 1.55 | 1.43 |
| In1–In1 | 2.967 | 1 | 0.226 | 1.48 | 1.48 |
| In1–In1 | 2.969 | 1 | 0.226 | 1.48 | 1.48 |
| In2–In2 | 2.979 | 1 | 0.231 | 1.49 | 1.49 |
| In3–In4 | 2.982 | 2 | 0.225 | 1.49 | 1.49 |
| In3–In4 | 3.034 | 2 | 0.206 | 1.52 | 1.52 |
| In2–In4 | 3.052 | 2 | 0.204 | 1.53 | 1.53 |
| In2–In2 | 3.058 | 1 | 0.203 | 1.53 | 1.53 |
| In2–In4 | 3.108 | 2 | 0.189 | 1.52 | 1.59 |
| In2–In3 | 3.144 | 2 | 0.178 | 1.54 | 1.60 |
| In2–In2 | 3.203 | 1 | 0.160 | 1.60 | 1.60 |
| In3–In4 | 3.244 | 2 | 0.156 | 1.62 | 1.62 |
| In1–In1 | 3.290 | 1 | 0.152 | 1.65 | 1.65 |
| In2–In2 | 3.305 | 1 | 0.132 | 1.65 | 1.65 |
| In1–In1 | 3.316 | 1 | 0.147 | 1.66 | 1.66 |
| In3–In4 | 3.321 | 2 | 0.138 | 1.66 | 1.66 |
| In2–In4 | 3.372 | 2 | 0.123 | 1.69 | 1.69 |

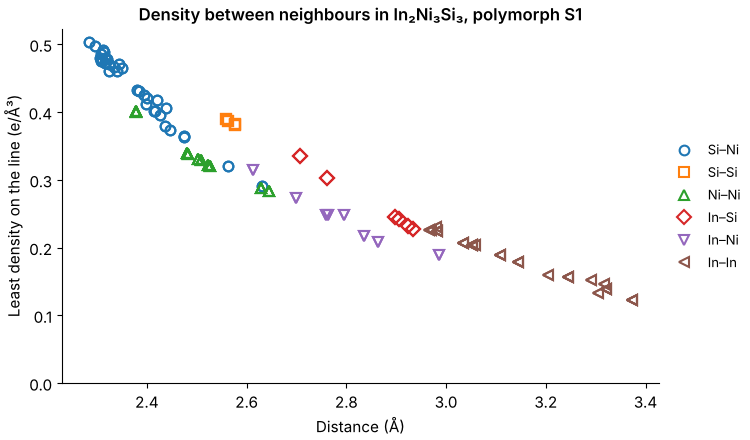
The least electron density on the straight line between each pair of neighbours, against their distance.

This is the density in e/Å³ along the densest contact of each pair of elements, against the share of the way from the first atom to the second.

| Share | Si–Ni, 2.28 Å | Si–Si, 2.56 Å | Ni–Ni, 2.38 Å | In–Si, 2.71 Å | In–Ni, 2.61 Å | In–In, 2.98 Å |
| --- | --- | --- | --- | --- | --- | --- |
| 0.15 | 11.8 | 7.27 | 24 | 20 | 21.1 | 16.5 |
| 0.20 | 3.15 | 1.74 | 9.72 | 9.39 | 10.6 | 6.46 |
| 0.25 | 1.08 | 0.67 | 3.73 | 3.65 | 4.31 | 2.3 |
| 0.30 | 0.635 | 0.481 | 1.59 | 1.48 | 1.76 | 0.932 |
| 0.35 | 0.546 | 0.436 | 0.824 | 0.728 | 0.827 | 0.479 |
| 0.40 | 0.521 | 0.41 | 0.536 | 0.459 | 0.483 | 0.312 |
| 0.45 | 0.506 | 0.395 | 0.429 | 0.362 | 0.355 | 0.247 |
| 0.50 | 0.507 | 0.39 | 0.401 | 0.335 | 0.316 | 0.231 |
| 0.55 | 0.547 | 0.399 | 0.427 | 0.342 | 0.327 | 0.247 |
| 0.60 | 0.677 | 0.418 | 0.533 | 0.367 | 0.393 | 0.312 |
| 0.65 | 1.03 | 0.448 | 0.819 | 0.404 | 0.573 | 0.479 |
| 0.70 | 1.96 | 0.494 | 1.59 | 0.452 | 1.05 | 0.932 |
| 0.75 | 4.49 | 0.68 | 3.73 | 0.578 | 2.44 | 2.3 |
| 0.80 | 11.2 | 1.74 | 9.69 | 1.31 | 6.68 | 6.46 |
| 0.85 | 26 | 7.27 | 23.9 | 5.6 | 18.7 | 16.5 |

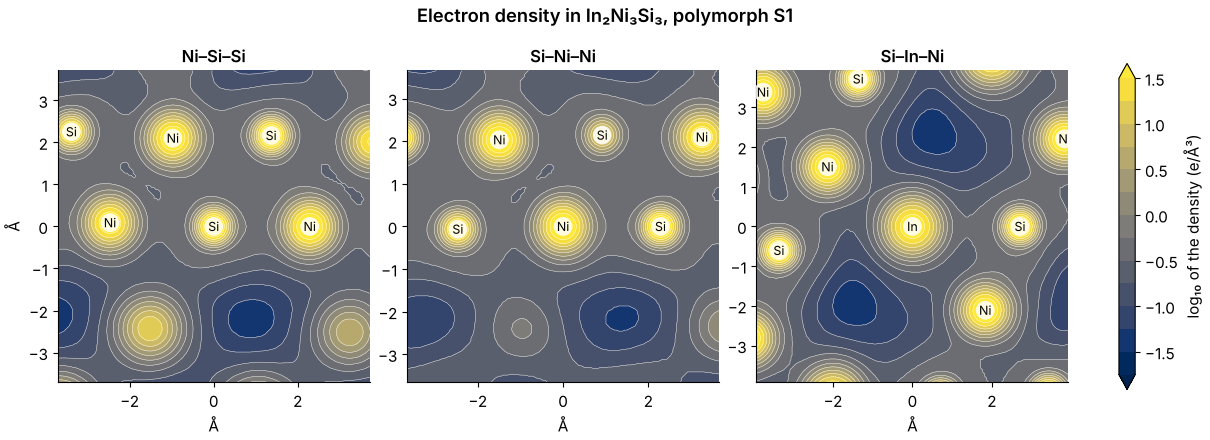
The density of all electrons in planes through Ni–Si–Si, Si–Ni–Ni and Si–In–Ni, with contours a quarter of a decade apart. Atoms within 0.35 Å of a plane are labelled.

The electron localisation function, ELF, is near 1 where electrons pair, 0.5 in a uniform gas, and near 0 between closed shells. It was found from the smooth valence orbitals on a grid of 24×28×162 points, so it is only qualitative near a nucleus, and means nothing inside the cores. These are its values along the same lines.

| Share | Si–Ni | Si–Si | Ni–Ni | In–Si | In–Ni | In–In |
| --- | --- | --- | --- | --- | --- | --- |
| 0.25 | 0.57 | 0.53 | 0.35 | 0.17 | 0.14 | 0.23 |
| 0.30 | 0.69 | 0.65 | 0.24 | 0.25 | 0.23 | 0.28 |
| 0.35 | 0.74 | 0.70 | 0.18 | 0.26 | 0.24 | 0.26 |
| 0.40 | 0.73 | 0.72 | 0.18 | 0.26 | 0.21 | 0.29 |
| 0.45 | 0.66 | 0.71 | 0.23 | 0.37 | 0.23 | 0.39 |
| 0.50 | 0.51 | 0.71 | 0.26 | 0.56 | 0.27 | 0.43 |
| 0.55 | 0.33 | 0.72 | 0.23 | 0.69 | 0.27 | 0.39 |
| 0.60 | 0.22 | 0.72 | 0.18 | 0.76 | 0.21 | 0.29 |
| 0.65 | 0.21 | 0.71 | 0.18 | 0.79 | 0.19 | 0.26 |
| 0.70 | 0.26 | 0.66 | 0.24 | 0.76 | 0.22 | 0.28 |
| 0.75 | 0.37 | 0.54 | 0.35 | 0.66 | 0.31 | 0.23 |

| Pair | Mean ELF where the density is least |
| --- | --- |
| Si–Ni | 0.55 |
| Si–Si | 0.70 |
| Ni–Ni | 0.25 |
| In–Si | 0.45 |
| In–Ni | 0.27 |
| In–In | 0.35 |

Only the outer shell of Si counts in this ELF, which raises it beside that element even where a bond is ionic. A high value there doesn't show covalent bonding.

Its maxima above 0.6 that lie over 0.45 Å from every nucleus mark bonding pairs, lone pairs, or the closed outer shell of an anion or a cation. One this close to a heavy atom can lie inside its core. In a void with almost no density the function is unreliable. Those over 0.5 Å beyond the nearest atom's covalent radius aren't listed. This is the highest beside each site.

| Nearest site | ELF | Fractional position | Distance (Å) | Next nearest | Its distance (Å) |
| --- | --- | --- | --- | --- | --- |
| Si6 | 0.81 | 0.333 0.071 0.154 | 0.94 | In4 | 1.83 |
| Si3 | 0.79 | 0.750 0.893 0.543 | 0.94 | In1 | 1.78 |
| Si2 | 0.79 | 0.208 0.643 0.648 | 0.81 | Ni2 | 1.63 |
| Si5 | 0.78 | 0.792 0.821 0.259 | 0.80 | Ni2 | 1.63 |
| Si4 | 0.74 | 0.542 0.750 0.710 | 0.88 | Ni3 | 1.51 |
| Si1 | 0.74 | 0.125 0.929 0.321 | 0.87 | Ni3 | 1.53 |

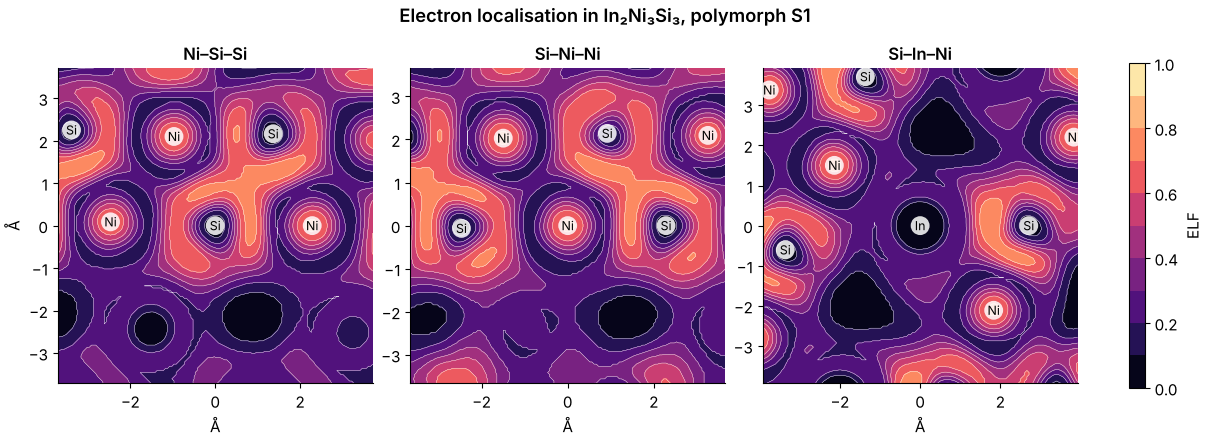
The electron localisation function of the valence electrons in planes through Ni–Si–Si, Si–Ni–Ni and Si–In–Ni. Atoms within 0.35 Å of a plane are labelled, and values inside their cores mean nothing. Any specks or ragged edges where the density is low are numerical noise.

VASP averages an electron's electrostatic energy in the smooth density over a small sphere round each nucleus. Between atoms of one element, a lower energy tends to bind the core electrons more tightly. It isn't a core level, which also feels exchange and correlation, and the true shape of the atom's own shells inside its sphere. So calculated core levels can split by more or less. These are VASP's values in eV, with the atoms in order of atomic number.

```
 average (electrostatic) potential at core
       1 -84.7205       2 -84.7205       3 -84.5879       4 -84.5879       5 -84.7358
       6 -84.7358       7 -84.6723       8 -84.6723       9 -84.4667      10 -84.4667
      11 -84.5211      12 -84.5211      13 -85.7830      14 -85.7830      15 -85.6853
      16 -85.4310      17 -85.4345      18 -85.4345      19 -85.6670      20 -85.6670
      21 -85.6853      22 -85.4310      23 -85.2884      24 -85.2884      25 -76.2314
      26 -76.2314      27 -75.9755      28 -75.9755      29 -75.9481      30 -75.9602
      31 -75.9481      32 -75.9602
```

| Site | Energy at the core (eV) | Below the element's mean (eV) | Madelung potential of the Bader charges (V) | Of the nominal charges (V) |
| --- | --- | --- | --- | --- |
| In1 | -76.231 | +0.20 | -2.55 | -159.68 |
| In2 | -75.975 | -0.05 | +5.09 | +248.94 |
| In3 | -75.948 | -0.08 | +0.15 | +137.87 |
| In4 | -75.960 | -0.07 | +3.23 | +184.25 |
| Si1 | -84.721 | +0.10 | -8.25 | -111.66 |
| Si2 | -84.588 | -0.03 | -7.67 | -125.93 |
| Si3 | -84.736 | +0.12 | -2.66 | -121.40 |
| Si4 | -84.672 | +0.05 | -8.43 | -65.43 |
| Si5 | -84.467 | -0.15 | -8.01 | -2.01 |
| Si6 | -84.521 | -0.10 | -2.45 | +71.81 |
| Ni1 | -85.783 | +0.23 | +2.49 | -182.60 |
| Ni2 | -85.685 | +0.14 | +2.68 | -153.70 |
| Ni3 | -85.431 | -0.12 | -0.12 | -152.27 |
| Ni4 | -85.434 | -0.11 | +3.20 | -174.63 |
| Ni5 | -85.667 | +0.12 | +2.31 | -47.18 |
| Ni6 | -85.288 | -0.26 | +3.11 | +4.66 |

The Madelung potentials are Ewald sums over point charges at the other nuclei. A higher one binds electrons more tightly, but it leaves out the atom's own charge and the shapes of its neighbours, so it need not follow small shifts. Their energy, E = ½ Σ qV, is -0.78 eV per atom with the Bader charges and 38.79 with the nominal ones.

## Elastic constants of In2Ni3Si3, polymorph S1

The elastic tensor says how hard the crystal is to deform in each way, and so whether it is mechanically stable, how stiff a polycrystal or a film of it would be, and how fast sound travels in it. It is found here by straining the cell a little, relaxing the atoms and reading the stress.

### The set-up

The calculations are in VASP, with the projector augmented-wave method, plane waves up to 600 eV and r²SCAN+rVV10. The cell has 32 atoms, and its k-mesh is 11×9×2, centred on Γ. Since it is treated as a metal, as this cell has no gap at rest in this functional without spin polarisation, the levels are filled by linear tetrahedra, without Blöchl's correction and ignoring SIGMA, and the strains are twice the usual ones. Both lessen the swing of the shear constants with the mesh. There is no spin polarisation or spin–orbit coupling. Every distorted cell keeps that mesh and the same Fourier grids, of which the finer is 80×96×576, so that the errors of the grids cancel between cells. VASP calculates one fixed geometry at a time, which is called a point, and a quasi-Newton optimiser outside it moves the atoms between points, with a first guess at the curvatures that it corrects as it goes. The first point of a run starts from rough orbitals in PBE.

These settings move the minimum a little, so the cell was relaxed again, from where an earlier relaxation had ended, and then the atoms alone. The points' volumes were 481.79, 482.24, 482.73, 482.67, 482.65, 482.42, 482.54, 482.24, 481.78, 481.78, 475.41, 478.68, 479.79, 482.76, 482.57, 482.57, 482.57, 482.57, 482.57, 482.57, 482.57, 482.57, 482.57, 482.57, 482.57, 482.57, 482.57, 482.57, 482.57, 482.57, 482.57, 482.57, 482.57, 482.57, 482.57, 482.57, 482.57, 482.57, 482.57 and 482.57 Å³. A soft crystal's stress depends strongly on where its atoms sit, so the limit on forces is 3 meV/Å, or 6 after eight points. A relaxation that never meets its limits ends by calculating its best geometry again. VASP's input for the last of these points was:

```
ENCUT = 600
PREC = Normal
LASPH = True
GGA_COMPAT = False
LMAXMIX = 6
LREAL = False
ISIF = 2
ALGO = Normal
EDIFF = 1.6e-06
NELM = 100
NELMIN = 14
NBANDS = 213
ISMEAR = -4
SIGMA = 0.03
NGXF = 80
NGYF = 96
NGZF = 576
NGX = 24
NGY = 30
NGZ = 180
AMIX = 0.4
AMIX_MAG = 0.6
BMIX_MAG = 0.3
AMIN = 0.1
METAGGA = R2SCAN
LUSE_VDW = True
IVDW_NL = 2
BPARAM = 11.95
CPARAM = 0.0093
```

The run was last resumed at point 39, which starts the electrons afresh. There they settled in these cycles, whose columns are the step, the energy in eV, its change, the change of the band energy, the number of evaluations, and the residuals of the orbitals and of the density:

```
DAV:   1    -0.473344552332E+03   -0.47334E+03   -0.11529E+02 84930   0.259E+02    0.324E+01
DAV:   2    -0.129510322045E+04   -0.82176E+03   -0.10235E+03 76230   0.116E+03    0.152E+02
DAV:   3    -0.502312282518E+03    0.79279E+03   -0.66699E+02 87315   0.377E+02    0.959E+01
DAV:   4    -0.438817822810E+03    0.63494E+02   -0.14044E+02 82785   0.221E+02    0.150E+01
DAV:   5    -0.441213178930E+03   -0.23954E+01   -0.27202E+01 88560   0.720E+01    0.996E+00
DAV:   6    -0.441399946122E+03   -0.18677E+00   -0.57466E+00 73230   0.811E+01    0.118E+01
DAV:   7    -0.440132890527E+03    0.12671E+01   -0.45530E+00 84585   0.605E+01    0.421E+00
DAV:   8    -0.440246198125E+03   -0.11331E+00   -0.14265E+00 85890   0.219E+01    0.327E+00
DAV:   9    -0.440204143696E+03    0.42054E-01   -0.78743E-01 66660   0.335E+01    0.367E+00
DAV:  10    -0.440118745881E+03    0.85398E-01   -0.35416E-01 74460   0.212E+01    0.157E+00
DAV:  11    -0.440150382647E+03   -0.31637E-01   -0.23737E-01 87150   0.131E+01    0.159E+00
DAV:  12    -0.440132138271E+03    0.18244E-01   -0.11262E-01 83505   0.929E+00    0.100E+00
DAV:  13    -0.440130170948E+03    0.19673E-02   -0.19727E-02 86610   0.393E+00    0.908E-01
DAV:  14    -0.440125764716E+03    0.44062E-02   -0.68085E-03 78345   0.274E+00    0.675E-01
DAV:  15    -0.440121896256E+03    0.38685E-02   -0.80584E-03 89970   0.201E+00    0.299E-01
DAV:  16    -0.440122172173E+03   -0.27592E-03   -0.64377E-03 89340   0.149E+00    0.226E-01
DAV:  17    -0.440121790901E+03    0.38127E-03   -0.14703E-03 79695   0.954E-01    0.117E-01
DAV:  18    -0.440121695776E+03    0.95125E-04   -0.31808E-04 86175   0.324E-01    0.651E-02
DAV:  19    -0.440121664849E+03    0.30927E-04   -0.72815E-05 75615   0.178E-01    0.340E-02
DAV:  20    -0.440121640314E+03    0.24534E-04   -0.29852E-05 71910   0.997E-02    0.135E-02
DAV:  21    -0.440121624540E+03    0.15775E-04   -0.87380E-06 44160   0.471E-02    0.467E-03
DAV:  22    -0.440121628637E+03   -0.40976E-05   -0.19919E-06 32595   0.422E-02    0.726E-03
DAV:  23    -0.440121624382E+03    0.42551E-05   -0.10978E-06 31995   0.334E-02    0.351E-03
DAV:  24    -0.440121621285E+03    0.30977E-05   -0.91409E-07 31875   0.226E-02    0.982E-04
DAV:  25    -0.440121621260E+03    0.24767E-07   -0.88065E-07 31770   0.180E-02
```

For each point the next listing has VASP's last cycle, its energy in eV and its stress, and then the largest force. The stress is in kbar, in the order xx, yy, zz, xy, yz, zx, and is positive in compression. Below, stresses are multiplied by −0.1, to be in GPa and positive in tension, and are put in the order xx, yy, zz, yz, xz, xy.

```
point 1
DAV:  34    -0.440092277044E+03   -0.63359E-06   -0.28266E-06 35130   0.504E-02
   1 F= -.44009228E+03 E0= -.44009228E+03  d E =0.000000E+00
  in kB      -7.64509   -17.88870   -12.37698    -0.32963    -2.51963     0.10815
  largest force 119.7 meV/Å
point 2
DAV:  17    -0.440112958087E+03    0.11737E-05   -0.28847E-06 32670   0.686E-02
   1 F= -.44011296E+03 E0= -.44011296E+03  d E =0.000000E+00
  in kB     -13.06458   -11.14275   -12.53967     0.15467     0.36996     0.10210
  largest force 27.8 meV/Å
point 3
DAV:  17    -0.440113626385E+03    0.31780E-06   -0.41097E-06 38340   0.502E-02
   1 F= -.44011363E+03 E0= -.44011363E+03  d E =0.000000E+00
  in kB     -14.31033   -13.57765   -13.78807     0.05033     0.01934    -0.14048
  largest force 25.6 meV/Å
point 4
DAV:  18    -0.440114533209E+03   -0.74691E-06   -0.39259E-06 37350   0.481E-02
   1 F= -.44011453E+03 E0= -.44011453E+03  d E =0.000000E+00
  in kB     -13.40617   -13.62787   -13.57840    -0.02043    -0.06787    -0.16710
  largest force 14.0 meV/Å
point 5
DAV:  19    -0.440113268008E+03    0.11511E-07   -0.43522E-06 38055   0.375E-02
   1 F= -.44011327E+03 E0= -.44011327E+03  d E =0.000000E+00
  in kB     -12.61032   -14.61901   -13.79853    -0.11529     0.05010    -0.16954
  largest force 17.2 meV/Å
point 6
DAV:  21    -0.440108937956E+03   -0.49526E-06   -0.24028E-06 31545   0.344E-02
   1 F= -.44010894E+03 E0= -.44010894E+03  d E =0.000000E+00
  in kB     -12.30818   -13.74803   -12.77649    -0.31012    -0.09468    -0.16418
  largest force 35.5 meV/Å
point 7
DAV:  22    -0.440114656947E+03    0.56539E-06   -0.64720E-07 28305   0.218E-02
   1 F= -.44011466E+03 E0= -.44011466E+03  d E =0.000000E+00
  in kB     -13.36680   -13.41324   -13.64519    -0.07145     0.05213    -0.12620
  largest force 27.2 meV/Å
point 8
DAV:  17    -0.440115176582E+03    0.16928E-06   -0.37828E-06 37650   0.552E-02
   1 F= -.44011518E+03 E0= -.44011518E+03  d E =0.000000E+00
  in kB     -13.03933   -12.58835   -12.86002    -0.09213    -0.06333    -0.09528
  largest force 20.0 meV/Å
point 9
DAV:  22    -0.440116025655E+03   -0.17809E-06   -0.11531E-06 30465   0.268E-02
   1 F= -.44011603E+03 E0= -.44011603E+03  d E =0.000000E+00
  in kB     -13.32133   -12.25198   -12.37118    -0.31086    -0.10103     0.11563
  largest force 28.9 meV/Å
point 10
DAV:  44    -0.440116245961E+03   -0.12810E-05   -0.44498E-06 42930   0.679E-02
   1 F= -.44011625E+03 E0= -.44011625E+03  d E =0.000000E+00
  in kB     -28.80593   -27.61745   -27.81364    -0.31084    -0.09304     0.12728
  largest force 29.8 meV/Å
point 11
DAV:  19    -0.440083539198E+03   -0.15705E-05   -0.86611E-06 50745   0.696E-02
   1 F= -.44008354E+03 E0= -.44008354E+03  d E =0.000000E+00
  in kB       2.35317     2.66396     2.68606     0.13385     0.18180    -0.45883
  largest force 23.5 meV/Å
point 12
DAV:  19    -0.440110437100E+03   -0.43276E-06   -0.14385E-06 31770   0.240E-02
   1 F= -.44011044E+03 E0= -.44011044E+03  d E =0.000000E+00
  in kB      -4.30706    -4.47971    -4.97908    -0.05774     0.12582    -0.15063
  largest force 14.4 meV/Å
point 13
DAV:  16    -0.440115750577E+03   -0.90273E-06   -0.15550E-06 32760   0.395E-02
   1 F= -.44011575E+03 E0= -.44011575E+03  d E =0.000000E+00
  in kB      -7.88723    -7.93471    -7.94778     0.04110     0.05453    -0.10447
  largest force 9.4 meV/Å
point 14
DAV:  18    -0.440119948786E+03   -0.12400E-05   -0.14079E-05 62535   0.101E-01
   1 F= -.44011995E+03 E0= -.44011995E+03  d E =0.000000E+00
  in kB     -14.23258   -14.39513   -14.18050    -0.01731     0.12481    -0.09945
  largest force 21.9 meV/Å
point 15
DAV:  17    -0.440120857061E+03    0.84206E-06   -0.15486E-05 52230   0.862E-02
   1 F= -.44012086E+03 E0= -.44012086E+03  d E =0.000000E+00
  in kB     -13.29610   -13.13789   -13.40570    -0.09666    -0.04367    -0.05945
  largest force 9.8 meV/Å
point 16
DAV:   5    -0.440120856713E+03    0.10738E-05   -0.60910E-06 36240   0.927E-02
   1 F= -.44012086E+03 E0= -.44012086E+03  d E =0.000000E+00
  in kB     -13.96861   -13.81414   -14.10543    -0.09117    -0.04546    -0.03165
  largest force 17.6 meV/Å
point 17
DAV:  17    -0.440120920313E+03   -0.90396E-07   -0.75925E-06 38535   0.492E-02
   1 F= -.44012092E+03 E0= -.44012092E+03  d E =0.000000E+00
  in kB     -13.71195   -13.42529   -13.15277    -0.19413    -0.18430    -0.23491
  largest force 13.6 meV/Å
point 18
DAV:  58    -0.440120920169E+03   -0.10027E-05   -0.13919E-06 30915   0.318E-02
   1 F= -.44012092E+03 E0= -.44012092E+03  d E =0.000000E+00
  in kB     -13.69425   -13.43460   -13.13750    -0.19849    -0.18842    -0.23472
  largest force 13.6 meV/Å
point 19
DAV:  19    -0.440121376051E+03   -0.85853E-06   -0.66615E-06 44730   0.790E-02
   1 F= -.44012138E+03 E0= -.44012138E+03  d E =0.000000E+00
  in kB     -14.33655   -13.82158   -14.42612    -0.38023     0.11299    -0.64207
  largest force 24.1 meV/Å
point 20
DAV:  18    -0.440121248103E+03    0.22554E-06   -0.29771E-06 30795   0.557E-02
   1 F= -.44012125E+03 E0= -.44012125E+03  d E =0.000000E+00
  in kB     -14.25968   -13.84541   -14.23554    -0.35516    -0.19735    -0.52039
  largest force 6.5 meV/Å
point 21
DAV:  20    -0.440121515046E+03   -0.71312E-06   -0.11523E-06 31110   0.138E-02
   1 F= -.44012152E+03 E0= -.44012152E+03  d E =0.000000E+00
  in kB     -16.08654   -15.63678   -16.10634    -0.36566     0.05160    -0.63465
  largest force 16.2 meV/Å
point 22
DAV:  15    -0.440121426367E+03    0.21992E-06   -0.37800E-06 33660   0.760E-02
   1 F= -.44012143E+03 E0= -.44012143E+03  d E =0.000000E+00
  in kB     -13.80621   -13.46044   -13.77840    -0.37209    -0.10706    -0.63305
  largest force 20.9 meV/Å
point 23
DAV:  14    -0.440121583841E+03   -0.62141E-06   -0.15015E-06 29070   0.490E-02
   1 F= -.44012158E+03 E0= -.44012158E+03  d E =0.000000E+00
  in kB     -14.10271   -13.68204   -13.98816    -0.44295    -0.08269    -0.77650
  largest force 10.2 meV/Å
point 24
DAV:  14    -0.440121621854E+03    0.78350E-06   -0.13785E-06 29700   0.501E-02
   1 F= -.44012162E+03 E0= -.44012162E+03  d E =0.000000E+00
  in kB     -14.17834   -13.73291   -13.96861    -0.44425    -0.06222    -0.75083
  largest force 8.5 meV/Å
point 25
DAV:  14    -0.440121558449E+03   -0.11909E-05   -0.88456E-06 49320   0.139E-01
   1 F= -.44012156E+03 E0= -.44012156E+03  d E =0.000000E+00
  in kB     -13.76272   -13.34428   -13.38312    -0.53078    -0.05914    -0.98261
  largest force 26.6 meV/Å
point 26
DAV:  25    -0.440121621264E+03    0.41473E-08   -0.88065E-07 31770   0.180E-02
   1 F= -.44012162E+03 E0= -.44012162E+03  d E =0.000000E+00
  in kB     -14.01418   -13.57536   -13.82242    -0.44409    -0.05664    -0.75070
  largest force 6.9 meV/Å
point 27
DAV:  17    -0.440121611696E+03    0.12892E-05   -0.10243E-05 43950   0.561E-02
   1 F= -.44012161E+03 E0= -.44012161E+03  d E =0.000000E+00
  in kB     -14.72353   -14.20450   -14.73766    -0.55671    -0.10389    -1.04940
  largest force 37.7 meV/Å
point 28
DAV:  17    -0.440121617296E+03    0.51921E-06   -0.14273E-06 29565   0.362E-02
   1 F= -.44012162E+03 E0= -.44012162E+03  d E =0.000000E+00
  in kB     -14.17549   -13.72694   -14.12373    -0.45867    -0.10903    -0.76240
  largest force 10.9 meV/Å
point 29
DAV:  16    -0.440121368942E+03    0.11041E-05   -0.21204E-06 29835   0.435E-02
   1 F= -.44012137E+03 E0= -.44012137E+03  d E =0.000000E+00
  in kB     -14.05960   -13.64688   -14.09112    -0.42902    -0.13631    -0.67872
  largest force 8.7 meV/Å
point 30
DAV:  14    -0.440121550418E+03   -0.15306E-05   -0.48553E-06 37230   0.132E-01
   1 F= -.44012155E+03 E0= -.44012155E+03  d E =0.000000E+00
  in kB     -13.70164   -13.28817   -13.59344    -0.42181    -0.09539    -0.71388
  largest force 25.9 meV/Å
point 31
DAV:  14    -0.440121283448E+03    0.96671E-06   -0.47787E-06 36615   0.824E-02
   1 F= -.44012128E+03 E0= -.44012128E+03  d E =0.000000E+00
  in kB     -13.70571   -13.36967   -13.59764    -0.37527    -0.12699    -0.59975
  largest force 14.4 meV/Å
point 32
DAV:  14    -0.440121477308E+03    0.52818E-06   -0.40638E-06 35010   0.101E-01
   1 F= -.44012148E+03 E0= -.44012148E+03  d E =0.000000E+00
  in kB     -13.87623   -13.47265   -13.87064    -0.46186    -0.11223    -0.74471
  largest force 15.4 meV/Å
point 33
DAV:  14    -0.440121450096E+03    0.28078E-06   -0.23897E-06 28440   0.714E-02
   1 F= -.44012145E+03 E0= -.44012145E+03  d E =0.000000E+00
  in kB     -13.98771   -13.60411   -13.94361    -0.38873    -0.11946    -0.64025
  largest force 17.6 meV/Å
point 34
DAV:  15    -0.440121467220E+03    0.11529E-05   -0.22568E-06 28845   0.702E-02
   1 F= -.44012147E+03 E0= -.44012147E+03  d E =0.000000E+00
  in kB     -13.79876   -13.40505   -13.75516    -0.45815    -0.17581    -0.72326
  largest force 10.8 meV/Å
point 35
DAV:  14    -0.440121526449E+03   -0.76578E-06   -0.19545E-06 29805   0.586E-02
   1 F= -.44012153E+03 E0= -.44012153E+03  d E =0.000000E+00
  in kB     -14.46618   -14.02614   -14.45586    -0.42256    -0.12183    -0.68352
  largest force 12.0 meV/Å
point 36
DAV:  15    -0.440121444147E+03    0.17752E-06   -0.38681E-06 34185   0.749E-02
   1 F= -.44012144E+03 E0= -.44012144E+03  d E =0.000000E+00
  in kB     -13.99557   -13.60029   -13.95880    -0.43568    -0.24805    -0.68801
  largest force 14.5 meV/Å
point 37
DAV:  16    -0.440121621942E+03    0.61656E-07   -0.17547E-06 29445   0.391E-02
   1 F= -.44012162E+03 E0= -.44012162E+03  d E =0.000000E+00
  in kB     -13.81078   -13.38060   -13.61521    -0.44470    -0.06559    -0.75030
  largest force 6.2 meV/Å
point 38
DAV:  14    -0.440121621613E+03   -0.11649E-06   -0.59360E-07 27000   0.140E-02
   1 F= -.44012162E+03 E0= -.44012162E+03  d E =0.000000E+00
  in kB     -14.06329   -13.62943   -13.86713    -0.44483    -0.06480    -0.75085
  largest force 17.9 meV/Å
point 39
DAV:  25    -0.440121621260E+03    0.24767E-07   -0.88065E-07 31770   0.180E-02
   1 F= -.44012162E+03 E0= -.44012162E+03  d E =0.000000E+00
  in kB     -14.01418   -13.57536   -13.82242    -0.44409    -0.05664    -0.75071
  largest force 6.9 meV/Å
point 40
DAV:  14    -0.440121621043E+03   -0.10249E-06   -0.33389E-07 28035   0.106E-02
   1 F= -.44012162E+03 E0= -.44012162E+03  d E =0.000000E+00
  in kB     -14.05661   -13.61769   -13.86350    -0.44407    -0.06064    -0.75074
  largest force 14.8 meV/Å
```

The last point's cell, and its atoms' positions in Å and forces in eV/Å, follow. The atoms are in the order 12 Si, 12 Ni and 8 In.

```
  volume of cell :      482.57
      direct lattice vectors                 reciprocal lattice vectors
     3.770284000 -0.007841900 -0.047046600     0.265180108 -0.000852750 -0.004017139
     0.015112300  4.740646600 -0.008738300     0.000322648  0.210923517 -0.009300666
     0.412710400  1.189553700 26.991400300     0.000462319  0.000066799  0.037038824

 POSITION                                       TOTAL-FORCE (eV/Angst)
 -----------------------------------------------------------------------------------
      3.10202      1.62124     17.96202         0.001880     -0.000943     -0.000026
      1.09608      4.30112      8.97360        -0.001880      0.000943      0.000026
      2.99386      2.09547     10.26681        -0.000605      0.000625     -0.001606
      1.20424      3.82689     16.66881         0.000605     -0.000625      0.001606
      3.08025      5.16855     15.51363         0.000386      0.000055      0.000166
      1.11785      0.75381     11.42199        -0.000386     -0.000055     -0.000166
      1.06914      2.04686      7.48595        -0.002211      0.000837     -0.000856
      3.12897      3.87550     19.44967         0.002211     -0.000837      0.000856
      1.25625      1.66465     20.78651         0.001053     -0.000813      0.002334
      2.94186      4.25771      6.14910        -0.001053      0.000813     -0.002334
      1.03275      0.85224      5.03133        -0.001485      0.001099     -0.001143
      3.16536      5.07012     21.90429         0.001485     -0.001099      0.001143
      1.19508      1.41834     16.46977         0.000767     -0.001012     -0.001559
      3.00303      4.50402     10.46585        -0.000767      0.001012      0.001559
      1.23013      2.74943     18.72362         0.000169     -0.000072     -0.000290
      1.23837      5.11909     18.71084         0.001215      0.003238     -0.001662
      1.12521      3.03919     11.33012         0.000795      0.003118      0.002620
      3.07290      2.88316     15.60550        -0.000795     -0.003118     -0.002620
      2.93267      1.83221      5.97146        -0.001168     -0.003593     -0.001226
      1.26544      4.09015     20.96416         0.001168      0.003593      0.001226
      2.96797      3.17293      8.21200        -0.000169      0.000072      0.000290
      2.95973      0.80327      8.22477        -0.001215     -0.003238      0.001662
      3.15692      2.62045     21.70363         0.002053     -0.000265      0.014611
      1.04119      3.30191      5.23199        -0.002053      0.000265     -0.014611
      3.03724      4.03243     13.05240        -0.000331     -0.000340     -0.000729
      1.16087      1.88993     13.88322         0.000331      0.000340      0.000729
      2.84212      1.26932      0.42785        -0.000915      0.000126     -0.000393
      1.35599      4.65303     26.50777         0.000915     -0.000126      0.000393
      1.29612      3.56776     23.59979         0.001823      0.000776      0.001392
      1.00831      4.52551      2.46823        -0.000756     -0.001241      0.000189
      2.90198      2.35459      3.33582        -0.001823     -0.000776     -0.001392
      3.18980      1.39685     24.46739         0.000756      0.001241     -0.000189
 -----------------------------------------------------------------------------------
    total drift:                               -0.000000      0.000000      0.000000
```

This is the unstrained structure of polymorph S1. Reduced by its symmetry, with the conventional cell in Å and degrees and one atom of each site, it is:

```
P-1; a 3.771, b 4.741, c 27.021, α 87.6, β 89.8, γ 89.9
In 2i 0.750 0.730 0.485
In 2i 0.751 0.265 0.017
In 2i 0.246 0.533 0.875
In 2i 0.254 0.932 0.092
Si 2i 0.749 0.176 0.667
Si 2i 0.751 0.347 0.382
Si 2i 0.750 0.947 0.576
Si 2i 0.252 0.362 0.278
Si 2i 0.248 0.158 0.771
Si 2i 0.253 0.133 0.187
Ni 2i 0.250 0.146 0.611
Ni 2i 0.249 0.406 0.694
Ni 2i 0.249 0.906 0.694
Ni 2i 0.250 0.536 0.420
Ni 2i 0.752 0.332 0.223
Ni 2i 0.748 0.352 0.806
In has 0 to 3 Si at 2.71–3.40 Å; Ni has 5 or 6 Si at 2.29–2.67 Å; Si–Si contacts of 2.58 Å.
```

Tensors and directions refer to the frame that has y along b. In it the conventional cell's vectors, in Å, are:

```
a = 3.7703 -0.0078 -0.0470
b = 0.0151 4.7406 -0.0087
c = 0.4127 1.1896 26.9914
```

### The strained cells

Hooke's law in Voigt's notation is σ = C ε, where the indices 1 to 6 stand for xx, yy, zz, yz, xz and xy, and a shear is the engineering strain, twice the tensor's entry. The symmetry of this cell leaves 21 independent constants. Each strain gives six stresses, and 6 strains fix them all. Each is taken with both signs, and half the difference of the two stresses is used, which cancels the stress at rest and the term of second order. In each run the first point has the atoms carried along by the strain, and the later ones relax them at a fixed cell. The last geometry is calculated again, from its own orbitals, since the stress settles later than the energy. The forces' change between such repeats is their noise, and can take them a little over the limit.

Strain 1 is ε₄ = 3%.

```
point 1
DAV:  56    -0.440039014559E+03    0.12585E-05   -0.30562E-06 33990   0.334E-02
   1 F= -.44003901E+03 E0= -.44003901E+03  d E =0.000000E+00
  in kB      -0.36224    -2.57506    -1.20855    -0.27427   -18.32144    -0.73365
  largest force 110.1 meV/Å
point 2
DAV:  22    -0.440070673854E+03   -0.15472E-05   -0.35764E-06 35355   0.313E-02
   1 F= -.44007067E+03 E0= -.44007067E+03  d E =0.000000E+00
  in kB     -12.42510   -14.18010   -15.53086    -0.36073   -10.61888    -1.08279
  largest force 46.8 meV/Å
point 3
DAV:  18    -0.440071654142E+03    0.27343E-06   -0.14115E-05 53490   0.342E-02
   1 F= -.44007165E+03 E0= -.44007165E+03  d E =0.000000E+00
  in kB     -12.62343   -14.67997   -15.31213    -0.24610   -11.41803    -0.76729
  largest force 11.0 meV/Å
point 4
DAV:  17    -0.440071461356E+03    0.12170E-05   -0.40902E-06 35595   0.447E-02
   1 F= -.44007146E+03 E0= -.44007146E+03  d E =0.000000E+00
  in kB     -11.78500   -13.86639   -14.19379    -0.04560   -11.32247    -0.32133
  largest force 23.7 meV/Å
point 5
DAV:  20    -0.440071832785E+03    0.76905E-06   -0.21771E-06 27945   0.235E-02
   1 F= -.44007183E+03 E0= -.44007183E+03  d E =0.000000E+00
  in kB     -12.23144   -14.18848   -14.75458    -0.18364   -11.37564    -0.68470
  largest force 16.7 meV/Å
point 6
DAV:  14    -0.440071980172E+03    0.11870E-05   -0.81050E-06 44550   0.116E-01
   1 F= -.44007198E+03 E0= -.44007198E+03  d E =0.000000E+00
  in kB     -12.26532   -14.04813   -14.54888    -0.19105   -11.28674    -0.75693
  largest force 28.5 meV/Å
point 7
DAV:  16    -0.440071971705E+03    0.14317E-05   -0.19521E-06 29505   0.371E-02
   1 F= -.44007197E+03 E0= -.44007197E+03  d E =0.000000E+00
  in kB     -12.44122   -14.32094   -15.02135    -0.21311   -11.31810    -0.71963
  largest force 11.2 meV/Å
point 8
DAV:  57    -0.440071970631E+03    0.85171E-06   -0.77388E-07 27045   0.239E-02
   1 F= -.44007197E+03 E0= -.44007197E+03  d E =0.000000E+00
  in kB     -12.20113   -14.08969   -14.80940    -0.21326   -11.31982    -0.71988
  largest force 10.9 meV/Å
point 9
DAV:  20    -0.440072594651E+03    0.65533E-06   -0.55968E-06 36645   0.428E-02
   1 F= -.44007259E+03 E0= -.44007259E+03  d E =0.000000E+00
  in kB     -12.57551   -14.55282   -15.26598    -0.30109   -10.61329    -1.05127
  largest force 15.6 meV/Å
point 10
DAV:  24    -0.440048319079E+03    0.25757E-06   -0.13926E-06 33420   0.425E-02
   1 F= -.44004832E+03 E0= -.44004832E+03  d E =0.000000E+00
  in kB     -11.43266   -13.69931   -14.25508    -0.82478    -5.73582    -2.39608
  largest force 75.8 meV/Å
point 11
DAV:  25    -0.440072233772E+03   -0.41453E-06   -0.11578E-06 31500   0.217E-02
   1 F= -.44007223E+03 E0= -.44007223E+03  d E =0.000000E+00
  in kB     -11.87703   -13.84505   -14.53821    -0.39235    -9.76788    -1.23293
  largest force 14.9 meV/Å
point 12
DAV:  24    -0.440072651470E+03    0.75529E-06   -0.11810E-06 27150   0.190E-02
   1 F= -.44007265E+03 E0= -.44007265E+03  d E =0.000000E+00
  in kB     -12.62304   -14.61973   -15.36052    -0.32332   -10.41316    -1.05566
  largest force 14.5 meV/Å
point 13
DAV:  26    -0.440072653507E+03    0.33986E-06   -0.21224E-06 34305   0.335E-02
   1 F= -.44007265E+03 E0= -.44007265E+03  d E =0.000000E+00
  in kB     -12.12064   -14.12494   -14.86722    -0.32176   -10.40628    -1.05585
  largest force 9.7 meV/Å
point 14
DAV:  17    -0.440072721890E+03    0.74528E-06   -0.10602E-06 30060   0.344E-02
   1 F= -.44007272E+03 E0= -.44007272E+03  d E =0.000000E+00
  in kB     -12.48689   -14.49572   -15.19778    -0.24933   -10.47420    -0.79194
  largest force 8.1 meV/Å
point 15
DAV:  27    -0.440047142785E+03    0.39155E-06   -0.45933E-06 42420   0.229E-02
   1 F= -.44004714E+03 E0= -.44004714E+03  d E =0.000000E+00
  in kB     -10.57906   -12.90379   -12.07113     1.06364   -11.68107     3.40843
  largest force 123.9 meV/Å
point 16
DAV:  25    -0.440072197883E+03    0.15691E-05   -0.60286E-06 40620   0.355E-02
   1 F= -.44007220E+03 E0= -.44007220E+03  d E =0.000000E+00
  in kB     -12.03076   -14.14558   -14.77266    -0.08805   -10.59027    -0.31647
  largest force 15.4 meV/Å
point 17
DAV:  19    -0.440072646962E+03   -0.14552E-05   -0.31847E-06 31305   0.373E-02
   1 F= -.44007265E+03 E0= -.44007265E+03  d E =0.000000E+00
  in kB     -12.24640   -14.30244   -14.96764    -0.20768   -10.50521    -0.68921
  largest force 20.5 meV/Å
point 18
DAV:  15    -0.440072674114E+03   -0.28267E-06   -0.22248E-06 29280   0.761E-02
   1 F= -.44007267E+03 E0= -.44007267E+03  d E =0.000000E+00
  in kB     -12.13306   -14.19583   -14.79998    -0.27167   -10.48285    -0.87121
  largest force 12.2 meV/Å
point 19
DAV:  14    -0.440072552177E+03   -0.10833E-05   -0.15188E-05 48195   0.928E-02
   1 F= -.44007255E+03 E0= -.44007255E+03  d E =0.000000E+00
  in kB     -12.38889   -14.37005   -15.01213    -0.26868   -10.50463    -0.83159
  largest force 17.7 meV/Å
point 20
DAV:  14    -0.440072760680E+03   -0.90632E-06   -0.78086E-06 41445   0.792E-02
   1 F= -.44007276E+03 E0= -.44007276E+03  d E =0.000000E+00
  in kB     -12.25510   -14.28191   -14.86676    -0.26449   -10.48309    -0.88085
  largest force 8.0 meV/Å
point 21
DAV:  14    -0.440072760799E+03   -0.58193E-07   -0.65719E-07 26955   0.142E-02
   1 F= -.44007276E+03 E0= -.44007276E+03  d E =0.000000E+00
  in kB     -12.46606   -14.48188   -15.09176    -0.26786   -10.47749    -0.87885
  largest force 13.9 meV/Å
point 22
DAV:  14    -0.440072760979E+03   -0.13417E-07   -0.23869E-07 26865   0.822E-03
   1 F= -.44007276E+03 E0= -.44007276E+03  d E =0.000000E+00
  in kB     -12.41098   -14.42750   -15.03624    -0.26778   -10.47760    -0.87870
  largest force 7.9 meV/Å
```

The last point's cell, positions and forces are:

```
  volume of cell :      482.46
      direct lattice vectors                 reciprocal lattice vectors
     3.770284000 -0.008547600 -0.047164200     0.265180109 -0.000792671 -0.004005249
     0.015112300  4.740515500  0.062371400     0.000322649  0.211110528 -0.012467324
     0.412710400  1.594424700 27.009243600     0.000462319 -0.000488894  0.037046158

 POSITION                                       TOTAL-FORCE (eV/Angst)
 -----------------------------------------------------------------------------------
      3.10188      1.85018     17.97938         0.003396     -0.000196     -0.000269
      1.09622      4.47621      9.04507        -0.003396      0.000196      0.000269
      2.99388      2.27963     10.29994        -0.000834      0.000228      0.000000
      1.20423      4.04677     16.72451         0.000834     -0.000228     -0.000000
      3.07994      5.39160     15.59159         0.000843      0.000090     -0.000182
      1.11816      0.93480     11.43286        -0.000843     -0.000090      0.000182
      1.06893      2.24021      7.51425        -0.003767      0.000107      0.000200
      3.12918      4.08618     19.51020         0.003767     -0.000107     -0.000200
      1.25705      1.88377     20.81646         0.001908     -0.000051      0.000422
      2.94106      4.44262      6.20799        -0.001908      0.000051     -0.000422
      1.03158      1.04924      5.05598        -0.001639      0.000368      0.000301
      3.16653      5.27715     21.96847         0.001639     -0.000368     -0.000301
      1.19492      1.63815     16.48407        -0.001077      0.000858     -0.000179
      3.00318      4.68824     10.54038         0.001077     -0.000858      0.000179
      1.23030      2.96920     18.76503        -0.002289     -0.000720     -0.002971
      1.23828      5.33944     18.78748        -0.001543      0.000945     -0.001322
      1.12502      3.21945     11.37415         0.000668     -0.001146      0.002074
      3.07309      3.10694     15.65030        -0.000668      0.001146     -0.002074
      2.93167      2.02261      5.99657         0.000625     -0.000259     -0.007905
      1.26644      4.30378     21.02788        -0.000625      0.000259      0.007905
      2.96781      3.35720      8.25942         0.002289      0.000720      0.002971
      2.95983      0.98695      8.23697         0.001543     -0.000945      0.001322
      3.15798      2.82586     21.75898        -0.000574      0.001546      0.003404
      1.04013      3.50054      5.26547         0.000574     -0.001546     -0.003404
      3.03775      4.23654     13.12144        -0.000301      0.000072      0.000149
      1.16035      2.08985     13.90301         0.000301     -0.000072     -0.000149
      2.84071      1.25959      0.42172         0.000438      0.000069      0.000376
      1.35740      5.06681     26.60273        -0.000438     -0.000069     -0.000376
      1.30100      3.84502     23.68023        -0.000871      0.000117     -0.000652
      1.00348      4.66617      2.56892         0.001310     -0.000571     -0.000242
      2.89711      2.48138      3.34422         0.000871     -0.000117      0.000652
      3.19463      1.66022     24.45553        -0.001310      0.000571      0.000242
 -----------------------------------------------------------------------------------
    total drift:                                0.000000      0.000000      0.000000
```

Strain 1 reversed is ε₄ = −3%.

```
point 1
DAV:  55    -0.440039774914E+03    0.81869E-06   -0.35273E-06 33765   0.507E-02
   1 F= -.44003977E+03 E0= -.44003977E+03  d E =0.000000E+00
  in kB     -13.26404    -9.63488    -9.66061    -0.59013    18.11006    -0.76457
  largest force 112.3 meV/Å
point 2
DAV:  22    -0.440071197869E+03    0.15986E-05   -0.23771E-06 34275   0.327E-02
   1 F= -.44007120E+03 E0= -.44007120E+03  d E =0.000000E+00
  in kB     -14.22001   -11.30217    -9.01159    -0.69437    11.13070    -0.87305
  largest force 23.3 meV/Å
point 3
DAV:  22    -0.440072267008E+03   -0.14000E-05   -0.12499E-05 56790   0.381E-02
   1 F= -.44007227E+03 E0= -.44007227E+03  d E =0.000000E+00
  in kB     -14.75112   -11.97555    -9.39125    -0.62138    10.61788    -0.65236
  largest force 12.7 meV/Å
point 4
DAV:  13    -0.440072475416E+03   -0.11840E-05   -0.35640E-06 44640   0.522E-02
   1 F= -.44007248E+03 E0= -.44007248E+03  d E =0.000000E+00
  in kB     -14.52573   -11.69441    -9.10119    -0.65366    10.81671    -0.68554
  largest force 24.6 meV/Å
point 5
DAV:  19    -0.440072108865E+03   -0.19718E-07   -0.84022E-06 39480   0.837E-02
   1 F= -.44007211E+03 E0= -.44007211E+03  d E =0.000000E+00
  in kB     -15.33544   -12.22672   -10.02249    -0.67330    11.56897    -0.68530
  largest force 23.3 meV/Å
point 6
DAV:  16    -0.440072590341E+03   -0.37154E-06   -0.90482E-06 41715   0.862E-02
   1 F= -.44007259E+03 E0= -.44007259E+03  d E =0.000000E+00
  in kB     -14.38847   -11.51490    -8.98592    -0.66001    10.84965    -0.68036
  largest force 8.2 meV/Å
point 7
DAV:  16    -0.440072638124E+03    0.13363E-05   -0.23858E-06 31905   0.428E-02
   1 F= -.44007264E+03 E0= -.44007264E+03  d E =0.000000E+00
  in kB     -15.26235   -12.22826    -9.96656    -0.66937    11.15426    -0.75582
  largest force 6.2 meV/Å
point 8
DAV:  14    -0.440072664373E+03   -0.26608E-06   -0.56546E-06 38460   0.755E-02
   1 F= -.44007266E+03 E0= -.44007266E+03  d E =0.000000E+00
  in kB     -15.17213   -12.13136    -9.80828    -0.69825    11.11412    -0.86728
  largest force 13.8 meV/Å
point 9
DAV:  46    -0.440072637907E+03   -0.26842E-06   -0.15887E-06 31665   0.288E-02
   1 F= -.44007264E+03 E0= -.44007264E+03  d E =0.000000E+00
  in kB     -13.38851   -10.39905    -8.10294    -0.66934    11.16451    -0.75676
  largest force 8.0 meV/Å
point 10
DAV:  16    -0.440072579135E+03    0.78982E-06   -0.35423E-06 34500   0.484E-02
   1 F= -.44007258E+03 E0= -.44007258E+03  d E =0.000000E+00
  in kB     -14.89250   -11.99148    -9.38910    -0.69907    10.91435    -0.81493
  largest force 22.0 meV/Å
point 11
DAV:  17    -0.440072698348E+03   -0.14779E-06   -0.79294E-06 40110   0.250E-02
   1 F= -.44007270E+03 E0= -.44007270E+03  d E =0.000000E+00
  in kB     -15.55349   -12.53890   -10.17317    -0.68182    11.13637    -0.78553
  largest force 7.2 meV/Å
point 12
DAV:  15    -0.440072706030E+03    0.57645E-06   -0.12170E-06 27135   0.676E-02
   1 F= -.44007271E+03 E0= -.44007271E+03  d E =0.000000E+00
  in kB     -15.10398   -12.08412    -9.75692    -0.68566    11.07282    -0.80905
  largest force 7.1 meV/Å
point 13
DAV:  15    -0.440072611602E+03    0.10594E-05   -0.34240E-06 33645   0.529E-02
   1 F= -.44007261E+03 E0= -.44007261E+03  d E =0.000000E+00
  in kB     -15.31450   -12.26630   -10.08493    -0.66207    11.12344    -0.80587
  largest force 17.4 meV/Å
point 14
DAV:  14    -0.440072710258E+03   -0.13878E-05   -0.59891E-06 38640   0.954E-02
   1 F= -.44007271E+03 E0= -.44007271E+03  d E =0.000000E+00
  in kB     -15.07303   -12.03176    -9.74367    -0.67554    11.10706    -0.80641
  largest force 18.5 meV/Å
point 15
DAV:  15    -0.440072672759E+03   -0.65017E-06   -0.14829E-06 27090   0.411E-02
   1 F= -.44007267E+03 E0= -.44007267E+03  d E =0.000000E+00
  in kB     -15.20698   -12.14001    -9.97744    -0.66249    11.13700    -0.79847
  largest force 12.5 meV/Å
point 16
DAV:  95    -0.440072706142E+03   -0.38973E-06   -0.75971E-07 27000   0.256E-02
   1 F= -.44007271E+03 E0= -.44007271E+03  d E =0.000000E+00
  in kB     -15.28503   -12.25033    -9.93659    -0.68571    11.07684    -0.80753
  largest force 3.6 meV/Å
point 17
DAV:  14    -0.440072706541E+03   -0.82990E-07   -0.40913E-07 27045   0.121E-02
   1 F= -.44007271E+03 E0= -.44007271E+03  d E =0.000000E+00
  in kB     -15.25493   -12.23027    -9.90544    -0.68551    11.07284    -0.80868
  largest force 7.8 meV/Å
```

The last point's cell, positions and forces are:

```
  volume of cell :      482.46
      direct lattice vectors                 reciprocal lattice vectors
     3.770284000 -0.007136200 -0.046929000     0.265180108 -0.000913212 -0.004030837
     0.015112300  4.740777700 -0.079848000     0.000322648  0.210831443 -0.006138195
     0.412710400  0.784682700 26.973557000     0.000462319  0.000622521  0.037048162

 POSITION                                       TOTAL-FORCE (eV/Angst)
 -----------------------------------------------------------------------------------
      3.10422      1.39068     17.94328        -0.000006     -0.000070      0.000350
      1.09388      4.12764      8.90350         0.000006      0.000070     -0.000350
      2.99286      1.91186     10.23428        -0.000008     -0.000129      0.000294
      1.20525      3.60647     16.61250         0.000008      0.000129     -0.000294
      3.08151      4.94397     15.43536        -0.000014     -0.000308      0.000341
      1.11660      0.57435     11.41142         0.000014      0.000308     -0.000341
      1.06684      1.85666      7.46089        -0.000010     -0.000051     -0.000344
      3.13127      3.66167     19.38589         0.000010      0.000051      0.000344
      1.25903      1.44093     20.75577         0.000044     -0.000134     -0.000477
      2.93907      4.07740      6.09101        -0.000044      0.000134      0.000477
      1.03014      0.66280      5.01420         0.000027      0.000350     -0.000630
      3.16797      4.85553     21.83258        -0.000027     -0.000350      0.000630
      1.19620      1.19895     16.45347         0.001022      0.000368     -0.003742
      3.00190      4.31938     10.39331        -0.001022     -0.000368      0.003742
      1.23231      2.52710     18.68175        -0.000566     -0.000644      0.007719
      1.24051      4.89645     18.63194         0.000831     -0.002105      0.003556
      1.12444      2.86037     11.28058         0.000108     -0.001756     -0.003131
      3.07366      2.65795     15.56620        -0.000108      0.001756      0.003131
      2.93028      1.64715      5.94974        -0.000710     -0.001790      0.002513
      1.26783      3.87118     20.89704         0.000710      0.001790     -0.002513
      2.96580      2.99122      8.16503         0.000566      0.000644     -0.007719
      2.95760      0.62188      8.21484        -0.000831      0.002105     -0.003556
      3.15933      2.40733     21.64873        -0.000291     -0.002560     -0.003756
      1.03878      3.11099      5.19805         0.000291      0.002560      0.003756
      3.03623      3.82824     12.98366         0.000470     -0.000983      0.002228
      1.16188      1.69009     13.86312        -0.000470      0.000983     -0.002228
      2.84148      1.27583      0.42535        -0.000059      0.000148     -0.000742
      1.35663      4.24250     26.42143         0.000059     -0.000148      0.000742
      1.29827      3.28615     23.52254         0.000350      0.000659      0.000729
      1.00631      4.40144      2.37751        -0.000257      0.000264     -0.001341
      2.89984      2.23217      3.32424        -0.000350     -0.000659     -0.000729
      3.19179      1.11689     24.46927         0.000257     -0.000264      0.001341
 -----------------------------------------------------------------------------------
    total drift:                                0.000000      0.000000      0.000000
```

Strain 2 is ε₅ = 3%.

```
point 1
DAV:  22    -0.440035136326E+03   -0.14013E-06   -0.12299E-06 32985   0.318E-02
   1 F= -.44003514E+03 E0= -.44003514E+03  d E =0.000000E+00
  in kB     -11.93394   -13.31417   -12.92650    -1.08949     0.07066   -18.28224
  largest force 211.8 meV/Å
point 2
DAV:  25    -0.440093119945E+03   -0.14778E-05   -0.87109E-06 47070   0.279E-02
   1 F= -.44009312E+03 E0= -.44009312E+03  d E =0.000000E+00
  in kB     -13.77212   -14.28263   -14.09162     1.73537    -0.12988    -7.94576
  largest force 48.3 meV/Å
point 3
DAV:  24    -0.440107778781E+03   -0.65577E-06   -0.34412E-06 36210   0.707E-02
   1 F= -.44010778E+03 E0= -.44010778E+03  d E =0.000000E+00
  in kB     -14.65312   -15.04082   -12.81014     3.42074    -0.84295     0.06756
  largest force 64.6 meV/Å
point 4
DAV:  15    -0.440109865433E+03    0.10443E-05   -0.31359E-06 30720   0.886E-02
   1 F= -.44010987E+03 E0= -.44010987E+03  d E =0.000000E+00
  in kB     -14.38794   -14.74685   -11.97250     3.22540    -1.02640    -0.20133
  largest force 28.3 meV/Å
point 5
DAV:  15    -0.440110236935E+03    0.13853E-05   -0.51086E-06 31140   0.717E-02
   1 F= -.44011024E+03 E0= -.44011024E+03  d E =0.000000E+00
  in kB     -14.14935   -14.55022   -11.70975     2.90427    -1.04002    -1.24516
  largest force 18.2 meV/Å
point 6
DAV:  14    -0.440110357267E+03    0.22764E-06   -0.15389E-06 28530   0.563E-02
   1 F= -.44011036E+03 E0= -.44011036E+03  d E =0.000000E+00
  in kB     -14.25341   -14.69911   -11.84729     2.88449    -1.02070    -1.07127
  largest force 14.2 meV/Å
point 7
DAV:  17    -0.440110259424E+03    0.87879E-06   -0.25381E-06 30705   0.316E-02
   1 F= -.44011026E+03 E0= -.44011026E+03  d E =0.000000E+00
  in kB     -14.23157   -14.60914   -12.01153     2.90956    -0.89532    -0.93289
  largest force 18.1 meV/Å
point 8
DAV:  16    -0.440110422227E+03    0.10597E-05   -0.23211E-06 31725   0.539E-02
   1 F= -.44011042E+03 E0= -.44011042E+03  d E =0.000000E+00
  in kB     -14.08412   -14.50420   -11.69689     2.88949    -1.01482    -0.95036
  largest force 8.7 meV/Å
point 9
DAV:  14    -0.440110391989E+03   -0.27228E-06   -0.22335E-06 29280   0.731E-02
   1 F= -.44011039E+03 E0= -.44011039E+03  d E =0.000000E+00
  in kB     -14.07425   -14.52017   -11.65865     2.94554    -1.03175    -0.80382
  largest force 11.6 meV/Å
point 10
DAV:  15    -0.440110377503E+03    0.52880E-06   -0.17497E-06 29565   0.525E-02
   1 F= -.44011038E+03 E0= -.44011038E+03  d E =0.000000E+00
  in kB     -14.51065   -14.89413   -12.12860     2.92470    -0.99056    -1.03577
  largest force 9.5 meV/Å
point 11
DAV:  14    -0.440110410729E+03   -0.49784E-06   -0.44029E-06 30915   0.699E-02
   1 F= -.44011041E+03 E0= -.44011041E+03  d E =0.000000E+00
  in kB     -14.14486   -14.55614   -11.75180     2.93294    -0.97582    -0.90277
  largest force 10.9 meV/Å
point 12
DAV:  22    -0.440110417781E+03   -0.13592E-05   -0.37242E-06 38625   0.441E-02
   1 F= -.44011042E+03 E0= -.44011042E+03  d E =0.000000E+00
  in kB     -14.48191   -14.86817   -12.06881     2.89599    -1.02742    -0.95721
  largest force 3.1 meV/Å
point 13
DAV:  14    -0.440110420724E+03   -0.12413E-06   -0.31917E-07 30375   0.153E-02
   1 F= -.44011042E+03 E0= -.44011042E+03  d E =0.000000E+00
  in kB     -14.35558   -14.76453   -11.95455     2.89250    -1.02030    -0.95674
  largest force 6.5 meV/Å
point 14
DAV:  14    -0.440110421139E+03   -0.44907E-07   -0.18571E-07 27045   0.903E-03
   1 F= -.44011042E+03 E0= -.44011042E+03  d E =0.000000E+00
  in kB     -14.35672   -14.77263   -11.95954     2.89278    -1.01989    -0.95661
  largest force 5.8 meV/Å
```

The last point's cell, positions and forces are:

```
  volume of cell :      482.46
      direct lattice vectors                 reciprocal lattice vectors
     3.769578300 -0.007841900  0.009507700     0.265300058 -0.000852748 -0.007996640
     0.014981200  4.740646600 -0.008511600     0.000462263  0.210923517 -0.009307600
     0.817581400  1.189553700 26.997591000    -0.000093285  0.000066799  0.037040224

 POSITION                                       TOTAL-FORCE (eV/Angst)
 -----------------------------------------------------------------------------------
      3.23560      1.62360     18.00509         0.001622      0.000055      0.000025
      1.36655      4.29875      8.99349        -0.001622     -0.000055     -0.000025
      3.24451      2.09250     10.31468        -0.001819      0.000113     -0.000178
      1.35763      3.82986     16.68391         0.001819     -0.000113      0.000178
      3.24997      5.17096     15.55718        -0.000498     -0.000155     -0.000220
      1.35217      0.75140     11.44141         0.000498      0.000155      0.000220
      1.36320      2.04458      7.50831        -0.002726      0.000162     -0.000204
      3.23894      3.87778     19.49028         0.002726     -0.000162      0.000204
      1.34277      1.67133     20.80440        -0.001004     -0.000393      0.000005
      3.25937      4.25103      6.19419         0.001004      0.000393     -0.000005
      1.36385      0.84880      5.06029        -0.000600      0.000345     -0.000315
      3.23829      5.07356     21.93830         0.000600     -0.000345      0.000315
      1.35102      1.42150     16.48533         0.002843      0.000468     -0.005071
      3.25112      4.50086     10.51325        -0.002843     -0.000468      0.005071
      1.35266      2.75160     18.73804        -0.000283     -0.000690      0.001163
      1.36245      5.12191     18.72331         0.001331     -0.000841      0.003918
      1.35996      3.03707     11.34752         0.001549     -0.000029      0.002365
      3.24218      2.88529     15.65106        -0.001549      0.000029     -0.002365
      3.25367      1.83090      6.02806         0.001428      0.000520     -0.005226
      1.34847      4.09146     20.97053        -0.001428     -0.000520      0.005226
      3.24948      3.17075      8.26054         0.000283      0.000690     -0.001163
      3.23969      0.80045      8.27528        -0.001331      0.000841     -0.003918
      3.22573      2.62517     21.75892        -0.002970     -0.001033      0.004192
      1.37641      3.29719      5.23967         0.002970      0.001033     -0.004192
      3.24556      4.03149     13.09911        -0.001292      0.000029     -0.000886
      1.35659      1.89086     13.89948         0.001292     -0.000029      0.000886
      2.87647      1.24716      0.42386        -0.000939      0.000375     -0.001513
      1.72567      4.67520     26.57473         0.000939     -0.000375      0.001513
      1.35857      3.62574     23.63279         0.000616      0.000186     -0.000964
      1.30594      4.49104      2.51993         0.000938     -0.000787      0.001672
      3.24357      2.29662      3.36579        -0.000616     -0.000186      0.000964
      3.29620      1.43132     24.47866        -0.000938      0.000787     -0.001672
 -----------------------------------------------------------------------------------
    total drift:                                0.000000     -0.000000      0.000000
```

Strain 2 reversed is ε₅ = −3%.

```
point 1
DAV:  30    -0.440047267640E+03    0.23722E-05   -0.78709E-06 31455   0.683E-02
   1 F= -.44004727E+03 E0= -.44004727E+03  d E =0.000000E+00
  in kB     -12.69379   -13.57522   -13.15476    -0.09910     0.07307    16.96187
  largest force 205.3 meV/Å
point 2
DAV:  37    -0.440099574864E+03    0.13805E-06   -0.12953E-06 31800   0.234E-02
   1 F= -.44009957E+03 E0= -.44009957E+03  d E =0.000000E+00
  in kB     -16.84655   -16.38881   -16.13015    -3.17347    -0.06601     6.90839
  largest force 22.7 meV/Å
point 3
DAV:  20    -0.440106162477E+03    0.12320E-05   -0.11987E-06 30555   0.312E-02
   1 F= -.44010616E+03 E0= -.44010616E+03  d E =0.000000E+00
  in kB     -14.97150   -14.26708   -12.89610    -3.65302    -0.20077     4.47645
  largest force 17.8 meV/Å
point 4
DAV:  24    -0.440105131289E+03   -0.35198E-06   -0.18986E-06 32010   0.367E-02
   1 F= -.44010513E+03 E0= -.44010513E+03  d E =0.000000E+00
  in kB     -14.65512   -13.71222    -9.76875    -5.02197    -1.01198    -1.71262
  largest force 24.2 meV/Å
point 5
DAV:  25    -0.440108870489E+03    0.98429E-07   -0.14560E-06 30420   0.231E-02
   1 F= -.44010887E+03 E0= -.44010887E+03  d E =0.000000E+00
  in kB     -15.39482   -14.67516   -12.66471    -4.10623    -0.42044     2.56877
  largest force 13.7 meV/Å
point 6
DAV:  17    -0.440108700520E+03    0.13046E-05   -0.18100E-06 30420   0.380E-02
   1 F= -.44010870E+03 E0= -.44010870E+03  d E =0.000000E+00
  in kB     -15.09036   -14.34242   -12.53770    -4.07014    -0.47002     2.78391
  largest force 9.1 meV/Å
point 7
DAV:  16    -0.440108863848E+03    0.11342E-05   -0.35297E-06 32970   0.664E-02
   1 F= -.44010886E+03 E0= -.44010886E+03  d E =0.000000E+00
  in kB     -14.92817   -14.20105   -12.25257    -4.08577    -0.43014     2.58537
  largest force 4.4 meV/Å
point 8
DAV:  18    -0.440108750445E+03    0.74778E-06   -0.48709E-06 33960   0.354E-02
   1 F= -.44010875E+03 E0= -.44010875E+03  d E =0.000000E+00
  in kB     -15.00952   -14.27781   -12.47908    -4.09172    -0.51682     2.69975
  largest force 16.7 meV/Å
point 9
DAV:  14    -0.440108821685E+03    0.73954E-06   -0.15799E-06 27165   0.711E-02
   1 F= -.44010882E+03 E0= -.44010882E+03  d E =0.000000E+00
  in kB     -15.38973   -14.65464   -12.84778    -4.09356    -0.49680     2.61234
  largest force 9.8 meV/Å
point 10
DAV:  18    -0.440108540854E+03   -0.95606E-08   -0.13596E-06 29025   0.209E-02
   1 F= -.44010854E+03 E0= -.44010854E+03  d E =0.000000E+00
  in kB     -14.73554   -13.99973   -12.45293    -4.09810    -0.56152     2.67253
  largest force 26.4 meV/Å
point 11
DAV:  14    -0.440108681321E+03   -0.53228E-06   -0.84441E-07 27000   0.325E-02
   1 F= -.44010868E+03 E0= -.44010868E+03  d E =0.000000E+00
  in kB     -15.30302   -14.57329   -12.90072    -4.09351    -0.55416     2.66474
  largest force 7.5 meV/Å
point 12
DAV:  14    -0.440108710597E+03    0.32247E-07   -0.70740E-07 27000   0.239E-02
   1 F= -.44010871E+03 E0= -.44010871E+03  d E =0.000000E+00
  in kB     -15.39859   -14.65867   -12.99358    -4.08868    -0.54085     2.65375
  largest force 15.0 meV/Å
point 13
DAV:  14    -0.440108790060E+03   -0.12142E-05   -0.13223E-06 27900   0.468E-02
   1 F= -.44010879E+03 E0= -.44010879E+03  d E =0.000000E+00
  in kB     -15.28341   -14.54805   -12.80246    -4.07003    -0.52583     2.63149
  largest force 5.4 meV/Å
point 14
DAV:  40    -0.440108793426E+03    0.30536E-06   -0.11072E-05 50070   0.613E-02
   1 F= -.44010879E+03 E0= -.44010879E+03  d E =0.000000E+00
  in kB     -15.09693   -14.33408   -12.61796    -4.07296    -0.51128     2.63348
  largest force 7.3 meV/Å
point 15
DAV:  17    -0.440108923681E+03    0.31892E-06   -0.31341E-06 32610   0.461E-02
   1 F= -.44010892E+03 E0= -.44010892E+03  d E =0.000000E+00
  in kB     -14.74378   -13.97804   -12.05931    -4.16198    -0.33165     2.26645
  largest force 9.0 meV/Å
point 16
DAV:  17    -0.440109167464E+03   -0.19066E-06   -0.46883E-06 36210   0.345E-02
   1 F= -.44010917E+03 E0= -.44010917E+03  d E =0.000000E+00
  in kB     -14.96732   -14.17368   -11.93411    -4.28967    -0.44224     1.73894
  largest force 11.9 meV/Å
point 17
DAV:  17    -0.440109164798E+03    0.55587E-06   -0.12600E-06 28935   0.259E-02
   1 F= -.44010916E+03 E0= -.44010916E+03  d E =0.000000E+00
  in kB     -15.32652   -14.54493   -12.43752    -4.19527    -0.49472     1.89576
  largest force 6.9 meV/Å
point 18
DAV:  15    -0.440109228325E+03    0.75444E-06   -0.39198E-06 32640   0.586E-02
   1 F= -.44010923E+03 E0= -.44010923E+03  d E =0.000000E+00
  in kB     -15.21376   -14.38810   -12.23136    -4.20214    -0.49793     1.65095
  largest force 9.5 meV/Å
point 19
DAV:  16    -0.440109251831E+03    0.14013E-05   -0.24985E-06 33570   0.449E-02
   1 F= -.44010925E+03 E0= -.44010925E+03  d E =0.000000E+00
  in kB     -15.32077   -14.42389   -12.30265    -4.19581    -0.50212     1.57812
  largest force 12.1 meV/Å
point 20
DAV:  22    -0.440080313641E+03    0.88367E-06   -0.14471E-06 32895   0.356E-02
   1 F= -.44008031E+03 E0= -.44008031E+03  d E =0.000000E+00
  in kB     -15.17109   -14.79477   -13.07586    -4.06760    -0.63168    -0.22608
  largest force 154.4 meV/Å
point 21
DAV:  22    -0.440109168819E+03   -0.90222E-07   -0.49806E-06 39735   0.446E-02
   1 F= -.44010917E+03 E0= -.44010917E+03  d E =0.000000E+00
  in kB     -14.90605   -14.08105   -11.97973    -4.19433    -0.49769     1.89585
  largest force 9.6 meV/Å
point 22
DAV:  14    -0.440109163717E+03   -0.60449E-07   -0.40539E-07 27000   0.132E-02
   1 F= -.44010916E+03 E0= -.44010916E+03  d E =0.000000E+00
  in kB     -15.21215   -14.41973   -12.31011    -4.19270    -0.49467     1.89421
  largest force 5.4 meV/Å
point 23
DAV:  14    -0.440109163596E+03   -0.50641E-07   -0.24175E-07 27000   0.892E-03
   1 F= -.44010916E+03 E0= -.44010916E+03  d E =0.000000E+00
  in kB     -15.21276   -14.42425   -12.31528    -4.19250    -0.49439     1.89403
  largest force 4.9 meV/Å
```

The last point's cell, positions and forces are:

```
  volume of cell :      482.46
      direct lattice vectors                 reciprocal lattice vectors
     3.770989700 -0.007841900 -0.103600900     0.265179517 -0.000852751 -0.000039446
     0.015243400  4.740646600 -0.008965000     0.000183180  0.210923517 -0.009297919
     0.007839400  1.189553700 26.985209600     0.001018131  0.000066799  0.037054096

 POSITION                                       TOTAL-FORCE (eV/Angst)
 -----------------------------------------------------------------------------------
      2.94350      1.62265     17.91269        -0.000430      0.000014     -0.000044
      0.85058      4.29971      8.95995         0.000430     -0.000014      0.000044
      2.75818      2.09403     10.22481        -0.000357      0.000028     -0.000050
      1.03590      3.82833     16.64783         0.000357     -0.000028      0.000050
      2.89682      5.16962     15.46567         0.000251     -0.000126     -0.000222
      0.89725      0.75273     11.40698        -0.000251      0.000126      0.000222
      0.80563      2.04585      7.47597         0.000525     -0.000001     -0.000010
      2.98845      3.87651     19.39667        -0.000525      0.000001      0.000010
      1.12858      1.66848     20.76612         0.000707     -0.000060     -0.000356
      2.66549      4.25387      6.10652        -0.000707      0.000060      0.000356
      0.74197      0.85102      5.02748        -0.000575      0.000345     -0.000170
      3.05211      5.07134     21.84517         0.000575     -0.000345      0.000170
      1.02391      1.41991     16.44935         0.001297      0.000644      0.000633
      2.77017      4.50245     10.42330        -0.001297     -0.000644     -0.000633
      1.08040      2.75043     18.70181         0.001194     -0.000772      0.004709
      1.08566      5.12063     18.68758         0.004263      0.000836     -0.000415
      0.90354      3.03876     11.31282         0.000294     -0.000139     -0.004933
      2.89053      2.88360     15.55982        -0.000294      0.000139      0.004933
      2.65250      1.83206      5.93667        -0.003924      0.000097      0.001044
      1.14158      4.09030     20.93597         0.003924     -0.000097     -0.001044
      2.71367      3.17193      8.17083        -0.001194      0.000772     -0.004709
      2.70841      0.80173      8.18506        -0.004263     -0.000836      0.000415
      3.04405      2.62270     21.65990        -0.002124     -0.000037      0.003624
      0.75002      3.29965      5.21274         0.002124      0.000037     -0.003624
      2.83477      4.03155     13.00745        -0.000147     -0.000156      0.000049
      0.95930      1.89081     13.86519         0.000147      0.000156     -0.000049
      2.80409      1.25466      0.35612         0.000210      0.000437     -0.000862
      0.98998      4.66769     26.51652        -0.000210     -0.000437      0.000862
      1.19599      3.60677     23.58590         0.000097      0.000047     -0.000372
      0.74887      4.50133      2.48148        -0.000180     -0.000205     -0.000351
      2.59808      2.31559      3.28674        -0.000097     -0.000047      0.000372
      3.04521      1.42103     24.39116         0.000180      0.000205      0.000351
 -----------------------------------------------------------------------------------
    total drift:                                0.000000      0.000000      0.000000
```

Strain 3 is ε₆ = 3%.

```
point 1
DAV:  48    -0.440004402051E+03    0.81297E-06   -0.12696E-05 54750   0.858E-02
   1 F= -.44000440E+03 E0= -.44000440E+03  d E =0.000000E+00
  in kB     -12.10079   -12.46075   -13.68746   -25.61347    -0.07043    -1.36006
  largest force 111.0 meV/Å
point 2
DAV:  20    -0.440023803203E+03    0.14005E-05   -0.16184E-06 32145   0.322E-02
   1 F= -.44002380E+03 E0= -.44002380E+03  d E =0.000000E+00
  in kB     -11.89886   -12.73067   -14.23966   -21.58820    -0.19824     1.81777
  largest force 17.5 meV/Å
point 3
DAV:  20    -0.440025398720E+03   -0.13674E-05   -0.33587E-06 35850   0.641E-02
   1 F= -.44002540E+03 E0= -.44002540E+03  d E =0.000000E+00
  in kB     -11.93317   -12.89410   -14.08926   -20.88828    -0.12013     3.10618
  largest force 21.2 meV/Å
point 4
DAV:  26    -0.440002797585E+03    0.28577E-06   -0.11427E-06 31500   0.203E-02
   1 F= -.44000280E+03 E0= -.44000280E+03  d E =0.000000E+00
  in kB     -10.58236   -13.16114   -13.16527   -18.17072    -0.19831     9.56597
  largest force 70.0 meV/Å
point 5
DAV:  22    -0.440024737231E+03   -0.85961E-06   -0.23482E-06 34710   0.390E-02
   1 F= -.44002474E+03 E0= -.44002474E+03  d E =0.000000E+00
  in kB     -10.27636   -11.54156   -12.66157   -20.50929    -0.12402     4.40149
  largest force 11.2 meV/Å
point 6
DAV:  17    -0.440025629138E+03    0.65593E-06   -0.10797E-05 52815   0.705E-02
   1 F= -.44002563E+03 E0= -.44002563E+03  d E =0.000000E+00
  in kB     -12.29785   -13.29613   -14.46544   -20.92448    -0.12938     3.40398
  largest force 13.3 meV/Å
point 7
DAV:  17    -0.440025691686E+03    0.38945E-06   -0.10659E-06 27000   0.220E-02
   1 F= -.44002569E+03 E0= -.44002569E+03  d E =0.000000E+00
  in kB     -11.83638   -12.78825   -14.08192   -21.01881    -0.18006     3.52348
  largest force 5.8 meV/Å
point 8
DAV:  43    -0.440025779333E+03   -0.15419E-06   -0.29660E-06 37410   0.398E-02
   1 F= -.44002578E+03 E0= -.44002578E+03  d E =0.000000E+00
  in kB      -8.15540    -9.05175   -10.20947   -21.03196    -0.15512     3.51274
  largest force 17.7 meV/Å
point 9
DAV:  17    -0.440025486406E+03    0.15282E-05   -0.12466E-06 29070   0.358E-02
   1 F= -.44002549E+03 E0= -.44002549E+03  d E =0.000000E+00
  in kB     -12.10775   -13.16572   -14.19760   -21.06126    -0.06534     3.40421
  largest force 14.7 meV/Å
point 10
DAV:  15    -0.440025671033E+03    0.10464E-05   -0.16609E-06 28605   0.771E-02
   1 F= -.44002567E+03 E0= -.44002567E+03  d E =0.000000E+00
  in kB     -11.90768   -12.90462   -14.08571   -21.05990    -0.17191     3.45405
  largest force 12.0 meV/Å
point 11
DAV:  14    -0.440025671037E+03   -0.17927E-06   -0.14927E-06 27000   0.351E-02
   1 F= -.44002567E+03 E0= -.44002567E+03  d E =0.000000E+00
  in kB     -11.84254   -12.84527   -14.02886   -21.05402    -0.15031     3.47261
  largest force 11.1 meV/Å
point 12
DAV:  14    -0.440025686908E+03   -0.21743E-06   -0.17611E-06 28020   0.519E-02
   1 F= -.44002569E+03 E0= -.44002569E+03  d E =0.000000E+00
  in kB     -11.86897   -12.82881   -13.99874   -21.07692    -0.19045     3.42981
  largest force 8.8 meV/Å
point 13
DAV:  14    -0.440025598156E+03   -0.20608E-06   -0.56956E-06 35340   0.711E-02
   1 F= -.44002560E+03 E0= -.44002560E+03  d E =0.000000E+00
  in kB     -12.02496   -13.04366   -14.20561   -21.01777    -0.11846     3.55396
  largest force 15.9 meV/Å
point 14
DAV:  53    -0.440025687580E+03    0.49590E-06   -0.68293E-06 44115   0.433E-02
   1 F= -.44002569E+03 E0= -.44002569E+03  d E =0.000000E+00
  in kB     -10.83487   -11.77587   -12.95489   -21.07116    -0.17831     3.43279
  largest force 6.2 meV/Å
point 15
DAV:  14    -0.440025686170E+03    0.52358E-06   -0.25347E-06 30195   0.550E-02
   1 F= -.44002569E+03 E0= -.44002569E+03  d E =0.000000E+00
  in kB     -11.97192   -12.91296   -14.22912   -21.03119    -0.18162     3.48414
  largest force 8.2 meV/Å
point 16
DAV:  14    -0.440025688954E+03   -0.18903E-06   -0.20421E-06 27045   0.591E-02
   1 F= -.44002569E+03 E0= -.44002569E+03  d E =0.000000E+00
  in kB     -11.89033   -12.78980   -14.04726   -21.07627    -0.15733     3.39829
  largest force 10.7 meV/Å
point 17
DAV:  14    -0.440025687906E+03   -0.10748E-06   -0.46831E-06 35190   0.800E-02
   1 F= -.44002569E+03 E0= -.44002569E+03  d E =0.000000E+00
  in kB     -11.88557   -12.82476   -14.04916   -21.04243    -0.15676     3.54525
  largest force 16.2 meV/Å
point 18
DAV:  22    -0.440025643725E+03   -0.82095E-06   -0.61878E-06 40815   0.725E-02
   1 F= -.44002564E+03 E0= -.44002564E+03  d E =0.000000E+00
  in kB     -12.15496   -13.03581   -14.47153   -21.04316    -0.20444     3.45807
  largest force 4.9 meV/Å
point 19
DAV:  14    -0.440025644246E+03   -0.11647E-06   -0.25218E-07 27000   0.922E-03
   1 F= -.44002564E+03 E0= -.44002564E+03  d E =0.000000E+00
  in kB     -12.17159   -13.06203   -14.50453   -21.04173    -0.20630     3.45820
  largest force 8.3 meV/Å
```

The last point's cell, positions and forces are:

```
  volume of cell :      482.46
      direct lattice vectors                 reciprocal lattice vectors
     3.770166400  0.048712400 -0.047046600     0.265252580 -0.004831538 -0.004017139
     0.086222000  4.740873300 -0.008738300    -0.002841846  0.210966144 -0.009300667
     0.430553700  1.195744400 26.991400300     0.000461421  0.000059878  0.037038824

 POSITION                                       TOTAL-FORCE (eV/Angst)
 -----------------------------------------------------------------------------------
      3.09601      1.66947     17.96258         0.000524      0.000115      0.000020
      1.19093      4.31586      8.97304        -0.000524     -0.000115     -0.000020
      3.03459      2.14105     10.26148        -0.000159      0.000302     -0.000657
      1.25235      3.84428     16.67413         0.000159     -0.000302      0.000657
      3.17487      5.21513     15.51288         0.000058      0.000695     -0.000305
      1.11207      0.77020     11.42274        -0.000058     -0.000695      0.000305
      1.15554      2.06523      7.47743        -0.000282      0.000006     -0.000004
      3.13140      3.92010     19.45818         0.000282     -0.000006      0.000004
      1.21055      1.68296     20.79080        -0.000331      0.000254      0.000038
      3.07639      4.30237      6.14481         0.000331     -0.000254     -0.000038
      1.14343      0.87001      5.02155        -0.000116     -0.000081      0.000020
      3.14351      5.11532     21.91406         0.000116      0.000081     -0.000020
      1.22760      1.43628     16.47213        -0.001264     -0.003082      0.003027
      3.05934      4.54905     10.46349         0.001264      0.003082     -0.003027
      1.22928      2.76779     18.72843        -0.000660     -0.003309     -0.002347
      1.27197      5.13763     18.71502        -0.001968     -0.002259      0.003912
      1.17894      3.05703     11.32741         0.001398     -0.002227      0.001491
      3.10801      2.92830     15.60820        -0.001398      0.002227     -0.001491
      3.05586      1.87697      5.96537         0.002693      0.002006      0.007406
      1.23109      4.10836     20.97025        -0.002693     -0.002006     -0.007406
      3.05766      3.21754      8.20718         0.000660      0.003309      0.002347
      3.01497      0.84770      8.22060         0.001968      0.002259     -0.003912
      3.12017      2.66668     21.71197        -0.003816     -0.003179     -0.006605
      1.16677      3.31865      5.22364         0.003816      0.003179      0.006605
      3.07887      4.07603     13.05227         0.000563      0.000466     -0.000211
      1.20807      1.90930     13.88335        -0.000563     -0.000466      0.000211
      2.87997      1.31399      0.42864        -0.000789      0.000937     -0.000304
      1.40697      4.67134     26.50698         0.000789     -0.000937      0.000304
      1.24947      3.58218     23.60787         0.002772     -0.000598     -0.003907
      1.14223      4.54246      2.45915        -0.001934     -0.000791      0.002831
      3.03747      2.40315      3.32774        -0.002772      0.000598      0.003907
      3.14471      1.44287     24.47646         0.001934      0.000791     -0.002831
 -----------------------------------------------------------------------------------
    total drift:                               -0.000000      0.000000      0.000000
```

Strain 3 reversed is ε₆ = −3%.

```
point 1
DAV:  58    -0.440015014644E+03   -0.33584E-06   -0.13079E-05 55200   0.719E-02
   1 F= -.44001501E+03 E0= -.44001501E+03  d E =0.000000E+00
  in kB     -14.84938   -15.05141   -16.23748    24.40307    -0.31420     0.04544
  largest force 110.9 meV/Å
point 2
DAV:  22    -0.440032857561E+03    0.70932E-06   -0.93809E-07 30645   0.207E-02
   1 F= -.44003286E+03 E0= -.44003286E+03  d E =0.000000E+00
  in kB     -12.47793   -12.81679   -14.48050    20.25447    -0.43010    -3.47240
  largest force 19.4 meV/Å
point 3
DAV:  18    -0.440033438085E+03    0.89587E-06   -0.11641E-05 51135   0.104E-01
   1 F= -.44003344E+03 E0= -.44003344E+03  d E =0.000000E+00
  in kB     -12.47912   -13.11043   -14.16524    19.86196    -0.44154    -4.19691
  largest force 15.2 meV/Å
point 4
DAV:  54    -0.440033442010E+03   -0.76729E-06   -0.22408E-06 30285   0.245E-02
   1 F= -.44003344E+03 E0= -.44003344E+03  d E =0.000000E+00
  in kB     -11.46124   -12.08822   -13.17746    19.85810    -0.43497    -4.20276
  largest force 16.7 meV/Å
point 5
DAV:  14    -0.440033460249E+03    0.11308E-05   -0.12967E-06 31755   0.333E-02
   1 F= -.44003346E+03 E0= -.44003346E+03  d E =0.000000E+00
  in kB     -11.04833   -11.67190   -13.02247    20.06170    -0.28722    -4.00678
  largest force 19.5 meV/Å
point 6
DAV:  16    -0.440033350211E+03    0.15908E-05   -0.16922E-06 29265   0.467E-02
   1 F= -.44003335E+03 E0= -.44003335E+03  d E =0.000000E+00
  in kB     -12.19868   -12.74241   -14.18955    20.15304    -0.37059    -3.96501
  largest force 10.4 meV/Å
point 7
DAV:  17    -0.440033505773E+03    0.19917E-06   -0.19405E-06 28380   0.322E-02
   1 F= -.44003351E+03 E0= -.44003351E+03  d E =0.000000E+00
  in kB     -12.05016   -12.63049   -13.92200    20.05340    -0.32005    -4.02088
  largest force 8.8 meV/Å
point 8
DAV:  16    -0.440033461307E+03    0.59186E-06   -0.18136E-06 30375   0.355E-02
   1 F= -.44003346E+03 E0= -.44003346E+03  d E =0.000000E+00
  in kB     -12.31967   -12.89197   -14.14491    20.11036    -0.42503    -4.00601
  largest force 11.6 meV/Å
point 9
DAV:  14    -0.440033509057E+03   -0.74119E-06   -0.32157E-07 27990   0.153E-02
   1 F= -.44003351E+03 E0= -.44003351E+03  d E =0.000000E+00
  in kB     -12.56157   -13.11119   -14.28121    20.11674    -0.38787    -4.01475
  largest force 7.8 meV/Å
point 10
DAV:  14    -0.440032538848E+03    0.13552E-05   -0.11268E-05 53745   0.160E-01
   1 F= -.44003254E+03 E0= -.44003254E+03  d E =0.000000E+00
  in kB     -12.80150   -13.34843   -13.99277    20.12758    -0.20977    -4.04906
  largest force 65.8 meV/Å
point 11
DAV:  17    -0.440033528168E+03    0.12620E-05   -0.81233E-06 43545   0.599E-02
   1 F= -.44003353E+03 E0= -.44003353E+03  d E =0.000000E+00
  in kB     -11.88456   -12.42132   -13.52623    20.07431    -0.34878    -4.07219
  largest force 18.3 meV/Å
point 12
DAV:  15    -0.440033192630E+03    0.25204E-07   -0.17815E-06 28860   0.750E-02
   1 F= -.44003319E+03 E0= -.44003319E+03  d E =0.000000E+00
  in kB     -12.00442   -12.52609   -13.40107    20.05145    -0.25384    -4.11271
  largest force 29.6 meV/Å
point 13
DAV:  17    -0.440033455605E+03    0.10028E-06   -0.10597E-06 28440   0.214E-02
   1 F= -.44003346E+03 E0= -.44003346E+03  d E =0.000000E+00
  in kB     -12.18875   -12.69059   -13.79946    20.14250    -0.29876    -3.96379
  largest force 11.8 meV/Å
point 14
DAV:  14    -0.440033479243E+03   -0.43870E-06   -0.24301E-06 27315   0.553E-02
   1 F= -.44003348E+03 E0= -.44003348E+03  d E =0.000000E+00
  in kB     -12.28836   -12.86034   -13.83717    20.05459    -0.30791    -4.09145
  largest force 19.4 meV/Å
point 15
DAV:  15    -0.440033524295E+03    0.54475E-06   -0.18200E-06 28500   0.731E-02
   1 F= -.44003352E+03 E0= -.44003352E+03  d E =0.000000E+00
  in kB     -12.11370   -12.68766   -13.75958    20.12212    -0.34941    -3.91609
  largest force 7.4 meV/Å
point 16
DAV:  14    -0.440033514343E+03    0.26378E-06   -0.34058E-06 29385   0.807E-02
   1 F= -.44003351E+03 E0= -.44003351E+03  d E =0.000000E+00
  in kB     -12.07196   -12.63497   -13.73308    20.12497    -0.39246    -3.95830
  largest force 8.9 meV/Å
point 17
DAV:  14    -0.440033491623E+03   -0.54526E-07   -0.16861E-06 28665   0.723E-02
   1 F= -.44003349E+03 E0= -.44003349E+03  d E =0.000000E+00
  in kB     -11.99207   -12.55746   -13.66151    20.13273    -0.40999    -3.87531
  largest force 5.5 meV/Å
point 18
DAV:  14    -0.440033493931E+03   -0.91677E-07   -0.43953E-07 27000   0.121E-02
   1 F= -.44003349E+03 E0= -.44003349E+03  d E =0.000000E+00
  in kB     -12.18204   -12.74907   -13.85646    20.13430    -0.40868    -3.87371
  largest force 12.7 meV/Å
point 19
DAV:  59    -0.440033542250E+03   -0.85054E-06   -0.24502E-06 31755   0.401E-02
   1 F= -.44003354E+03 E0= -.44003354E+03  d E =0.000000E+00
  in kB      -8.20282    -8.78111    -9.95248    20.12965    -0.40044    -3.87471
  largest force 9.0 meV/Å
point 20
DAV:  14    -0.440033358415E+03   -0.15784E-05   -0.23036E-06 31965   0.869E-02
   1 F= -.44003336E+03 E0= -.44003336E+03  d E =0.000000E+00
  in kB     -11.14299   -11.66668   -13.00923    20.15890    -0.27490    -3.87142
  largest force 26.3 meV/Å
point 21
DAV:  16    -0.440033493553E+03    0.81630E-06   -0.21632E-06 31215   0.542E-02
   1 F= -.44003349E+03 E0= -.44003349E+03  d E =0.000000E+00
  in kB     -12.01802   -12.57360   -13.70011    20.13605    -0.40102    -3.87507
  largest force 6.0 meV/Å
point 22
DAV:  14    -0.440033494008E+03   -0.87224E-07   -0.38286E-07 27000   0.110E-02
   1 F= -.44003349E+03 E0= -.44003349E+03  d E =0.000000E+00
  in kB     -12.19887   -12.76788   -13.87611    20.13477    -0.40758    -3.87381
  largest force 7.2 meV/Å
point 23
DAV:  14    -0.440033494225E+03   -0.92419E-07   -0.23798E-07 26955   0.933E-03
   1 F= -.44003349E+03 E0= -.44003349E+03  d E =0.000000E+00
  in kB     -12.18460   -12.75358   -13.86261    20.13494    -0.40814    -3.87371
  largest force 9.2 meV/Å
```

The last point's cell, positions and forces are:

```
  volume of cell :      482.46
      direct lattice vectors                 reciprocal lattice vectors
     3.770401600 -0.064396200 -0.047046600     0.265226995  0.003125655 -0.004017139
    -0.055997400  4.740419900 -0.008738300     0.003487288  0.210975827 -0.009300666
     0.394867100  1.183363000 26.991400300     0.000463425  0.000073750  0.037038824

 POSITION                                       TOTAL-FORCE (eV/Angst)
 -----------------------------------------------------------------------------------
      3.09263      1.57553     17.96127        -0.001517     -0.001187     -0.000480
      1.01664      4.28386      8.97435         0.001517      0.001187      0.000480
      2.96020      2.05183     10.26334         0.000420     -0.000689     -0.000806
      1.14907      3.80756     16.67227        -0.000420      0.000689      0.000806
      2.97832      5.12186     15.51297        -0.000347      0.000634     -0.000031
      1.13095      0.73753     11.42264         0.000347     -0.000634      0.000031
      1.00097      2.03290      7.48121         0.002119      0.000985      0.001083
      3.10830      3.82649     19.45441        -0.002119     -0.000985     -0.001083
      1.27922      1.64597     20.78700        -0.000055      0.000962      0.000628
      2.83005      4.21342      6.14862         0.000055     -0.000962     -0.000628
      0.94288      0.83758      5.02621         0.001031     -0.001026      0.000474
      3.16639      5.02181     21.90940        -0.001031      0.001026     -0.000474
      1.15424      1.39977     16.47127         0.002318     -0.001631      0.006970
      2.95503      4.45961     10.46435        -0.002318      0.001631     -0.006970
      1.21395      2.73057     18.72542         0.006661      0.002985     -0.001218
      1.18530      5.10026     18.71276         0.006826     -0.000508     -0.002622
      1.07711      3.02443     11.32830         0.001532     -0.001344     -0.002790
      3.03216      2.83495     15.60731        -0.001532      0.001344      0.002790
      2.83160      1.78791      5.96908         0.000043      0.001586      0.002605
      1.27767      4.07147     20.96654        -0.000043     -0.001586     -0.002605
      2.89532      3.12882      8.21020        -0.006661     -0.002985      0.001218
      2.92397      0.75913      8.22285        -0.006826      0.000508      0.002622
      3.16953      2.57364     21.70590        -0.002710     -0.001753      0.008673
      0.93974      3.28575      5.22972         0.002710      0.001753     -0.008673
      2.99811      3.98500     13.05170        -0.000160      0.000126     -0.000823
      1.11116      1.87439     13.88391         0.000160     -0.000126      0.000823
      2.80688      1.22830      0.42859        -0.000723      0.000550      0.001408
      1.30240      4.63109     26.50703         0.000723     -0.000550     -0.001408
      1.32311      3.54403     23.60215        -0.000760     -0.000527     -0.000043
      0.88948      4.51111      2.46328        -0.000546     -0.001299     -0.000759
      2.78616      2.31536      3.33347         0.000760      0.000527      0.000043
      3.21979      1.34828     24.47233         0.000546      0.001299      0.000759
 -----------------------------------------------------------------------------------
    total drift:                                0.000000      0.000000      0.000000
```

Strain 4 is ε₁ = 2%.

```
point 1
DAV:  57    -0.439976108740E+03    0.10133E-05   -0.33452E-06 31770   0.491E-02
   1 F= -.43997611E+03 E0= -.43997611E+03  d E =0.000000E+00
  in kB     -60.19132   -31.71967   -27.62705    -0.38110     0.52214    -0.57064
  largest force 126.8 meV/Å
point 2
DAV:  23    -0.439993947435E+03    0.18573E-06   -0.63732E-07 28935   0.132E-02
   1 F= -.43999395E+03 E0= -.43999395E+03  d E =0.000000E+00
  in kB     -54.48474   -29.81681   -24.26239    -0.07652     0.34582     0.09971
  largest force 18.9 meV/Å
point 3
DAV:  20    -0.439994513907E+03   -0.12348E-05   -0.75542E-06 42870   0.485E-02
   1 F= -.43999451E+03 E0= -.43999451E+03  d E =0.000000E+00
  in kB     -53.94434   -29.70021   -23.59632    -0.27037     0.88954     0.01257
  largest force 11.9 meV/Å
point 4
DAV:  13    -0.439994477362E+03   -0.99998E-06   -0.75130E-06 50175   0.395E-02
   1 F= -.43999448E+03 E0= -.43999448E+03  d E =0.000000E+00
  in kB     -54.55675   -30.24252   -23.62796    -0.34810     0.85928    -0.09043
  largest force 17.0 meV/Å
point 5
DAV:  17    -0.439994583602E+03    0.97176E-06   -0.37583E-06 34605   0.467E-02
   1 F= -.43999458E+03 E0= -.43999458E+03  d E =0.000000E+00
  in kB     -54.29369   -29.76026   -22.86648    -0.34444     0.60018    -0.10085
  largest force 19.3 meV/Å
point 6
DAV:  22    -0.439994857686E+03   -0.15424E-06   -0.91848E-06 41205   0.262E-02
   1 F= -.43999486E+03 E0= -.43999486E+03  d E =0.000000E+00
  in kB     -55.60866   -30.98361   -24.76279    -0.19036     0.57311     0.06995
  largest force 28.3 meV/Å
point 7
DAV:  55    -0.439994833594E+03    0.12911E-05   -0.11086E-06 30645   0.221E-02
   1 F= -.43999483E+03 E0= -.43999483E+03  d E =0.000000E+00
  in kB     -54.91458   -30.29247   -24.08241    -0.19198     0.57389     0.06677
  largest force 9.9 meV/Å
point 8
DAV:  19    -0.439994714067E+03    0.77125E-08   -0.23688E-06 28785   0.283E-02
   1 F= -.43999471E+03 E0= -.43999471E+03  d E =0.000000E+00
  in kB     -54.21887   -29.72147   -23.43301    -0.28519     0.81490    -0.04845
  largest force 9.0 meV/Å
point 9
DAV:  17    -0.439994934902E+03    0.14874E-05   -0.15125E-06 27630   0.473E-02
   1 F= -.43999493E+03 E0= -.43999493E+03  d E =0.000000E+00
  in kB     -54.38407   -29.84066   -23.62544    -0.22046     0.62347     0.04467
  largest force 11.2 meV/Å
point 10
DAV:  14    -0.439994735280E+03   -0.92667E-07   -0.70154E-06 43215   0.122E-01
   1 F= -.43999474E+03 E0= -.43999474E+03  d E =0.000000E+00
  in kB     -54.04295   -29.84422   -23.51774    -0.23292     0.52774     0.09619
  largest force 26.1 meV/Å
point 11
DAV:  49    -0.439994926903E+03    0.13571E-06   -0.90508E-06 48210   0.523E-02
   1 F= -.43999493E+03 E0= -.43999493E+03  d E =0.000000E+00
  in kB     -57.31563   -32.72266   -26.48795    -0.22306     0.59995     0.04633
  largest force 4.2 meV/Å
point 12
DAV:  14    -0.439994936130E+03   -0.61278E-07   -0.44747E-07 27000   0.120E-02
   1 F= -.43999494E+03 E0= -.43999494E+03  d E =0.000000E+00
  in kB     -54.44098   -29.89749   -23.65743    -0.21985     0.61683     0.04559
  largest force 5.3 meV/Å
point 13
DAV:  14    -0.439994936213E+03    0.11991E-07   -0.15688E-07 27000   0.717E-03
   1 F= -.43999494E+03 E0= -.43999494E+03  d E =0.000000E+00
  in kB     -54.45175   -29.90811   -23.67106    -0.21954     0.61697     0.04531
  largest force 4.3 meV/Å
```

The last point's cell, positions and forces are:

```
  volume of cell :      492.22
      direct lattice vectors                 reciprocal lattice vectors
     3.845689700 -0.007841900 -0.047046600     0.259980497 -0.000852747 -0.004017139
     0.015414500  4.740646600 -0.008738300     0.000316322  0.210923517 -0.009300666
     0.420964600  1.189553700 26.991400300     0.000453254  0.000066799  0.037038824

 POSITION                                       TOTAL-FORCE (eV/Angst)
 -----------------------------------------------------------------------------------
      3.14930      1.62633     17.95262        -0.000114     -0.000749      0.000845
      1.13277      4.29602      8.98299         0.000114      0.000749     -0.000845
      3.06554      2.09748     10.29187         0.000291      0.001980      0.001064
      1.21653      3.82488     16.64375        -0.000291     -0.001980     -0.001064
      3.13154      5.17155     15.51255        -0.000117     -0.000402      0.001354
      1.15053      0.75080     11.42307         0.000117      0.000402     -0.001354
      1.10724      2.05042      7.52071        -0.000782      0.002209      0.000873
      3.17483      3.87194     19.41490         0.000782     -0.002209     -0.000873
      1.26398      1.66594     20.77078         0.001008     -0.001842      0.001134
      3.01809      4.25642      6.16483        -0.001008      0.001842     -0.001134
      1.07123      0.85855      5.06897        -0.001063      0.002760      0.001493
      3.21083      5.06381     21.86665         0.001063     -0.002760     -0.001493
      1.20650      1.41510     16.45075         0.000215      0.000739      0.002163
      3.07556      4.50726     10.48487        -0.000215     -0.000739     -0.002163
      1.23892      2.74864     18.70062         0.000138      0.001985      0.003023
      1.24614      5.11890     18.68821        -0.000204      0.002727     -0.003304
      1.15882      3.04581     11.31909         0.000193      0.000234      0.003835
      3.12325      2.87655     15.61652        -0.000193     -0.000234     -0.003835
      3.00932      1.83173      5.99783        -0.000211      0.000102      0.002801
      1.27275      4.09063     20.93779         0.000211     -0.000102     -0.002801
      3.04315      3.17372      8.23500        -0.000138     -0.001985     -0.003023
      3.03593      0.80346      8.24740         0.000204     -0.002727      0.003304
      3.20135      2.62285     21.64977        -0.000271      0.000475     -0.002007
      1.08072      3.29951      5.28585         0.000271     -0.000475      0.002007
      3.10173      4.02555     13.05050         0.000226     -0.001180     -0.000982
      1.18034      1.89680     13.88512        -0.000226      0.001180      0.000982
      2.90113      1.27277      0.44315        -0.000165      0.000662     -0.000433
      1.38094      4.64959     26.49246         0.000165     -0.000662      0.000433
      1.30594      3.55020     23.56085        -0.000586      0.000062     -0.001213
      1.04010      4.53560      2.48409         0.000459     -0.000698     -0.001023
      2.97612      2.37216      3.37477         0.000586     -0.000062      0.001213
      3.24197      1.38676     24.45152        -0.000459      0.000698      0.001023
 -----------------------------------------------------------------------------------
    total drift:                                0.000000      0.000000      0.000000
```

Strain 4 reversed is ε₁ = −2%.

```
point 1
DAV:  46    -0.439964683485E+03    0.84877E-06   -0.13775E-06 31905   0.385E-02
   1 F= -.43996468E+03 E0= -.43996468E+03  d E =0.000000E+00
  in kB      39.57666     7.10340     2.86722    -0.52619    -0.79536    -0.94397
  largest force 155.6 meV/Å
point 2
DAV:  22    -0.439985847973E+03    0.42417E-06   -0.20277E-06 32145   0.256E-02
   1 F= -.43998585E+03 E0= -.43998585E+03  d E =0.000000E+00
  in kB      30.81955     3.73108    -1.85868    -0.47150    -1.12612    -0.97515
  largest force 18.6 meV/Å
point 3
DAV:  21    -0.439986663577E+03    0.18084E-06   -0.12083E-06 29565   0.293E-02
   1 F= -.43998666E+03 E0= -.43998666E+03  d E =0.000000E+00
  in kB      31.58364     4.56032    -0.45755    -0.40100    -1.26768    -0.74421
  largest force 9.5 meV/Å
point 4
DAV:  16    -0.439986593149E+03    0.33852E-06   -0.28034E-06 33750   0.485E-02
   1 F= -.43998659E+03 E0= -.43998659E+03  d E =0.000000E+00
  in kB      32.20429     5.05827     0.46336    -0.34965    -1.17384    -0.50402
  largest force 14.5 meV/Å
point 5
DAV:  54    -0.439986655496E+03   -0.78561E-06   -0.48202E-06 41940   0.519E-02
   1 F= -.43998666E+03 E0= -.43998666E+03  d E =0.000000E+00
  in kB      30.13095     3.12527    -1.90814    -0.40023    -1.26899    -0.74363
  largest force 8.8 meV/Å
point 6
DAV:  15    -0.439986640258E+03    0.36933E-06   -0.11580E-05 51525   0.122E-01
   1 F= -.43998664E+03 E0= -.43998664E+03  d E =0.000000E+00
  in kB      32.56757     5.41485     0.45505    -0.43620    -1.02535    -0.79384
  largest force 24.5 meV/Å
point 7
DAV:  19    -0.439986738629E+03   -0.51105E-06   -0.37825E-06 32850   0.287E-02
   1 F= -.43998674E+03 E0= -.43998674E+03  d E =0.000000E+00
  in kB      31.91997     4.74302    -0.13917    -0.41917    -1.24402    -0.75096
  largest force 6.7 meV/Å
point 8
DAV:  15    -0.439986541234E+03    0.48356E-06   -0.55407E-06 33375   0.111E-01
   1 F= -.43998654E+03 E0= -.43998654E+03  d E =0.000000E+00
  in kB      31.94941     4.76652     0.17227    -0.41914    -1.41780    -0.71414
  largest force 15.0 meV/Å
point 9
DAV:  21    -0.439986575819E+03    0.58774E-06   -0.85213E-06 38190   0.617E-02
   1 F= -.43998658E+03 E0= -.43998658E+03  d E =0.000000E+00
  in kB      38.47885    11.34433     6.62112    -0.41121    -1.38952    -0.73174
  largest force 133.8 meV/Å
point 10
DAV:  14    -0.439986676899E+03    0.15429E-06   -0.78499E-07 27945   0.220E-02
   1 F= -.43998668E+03 E0= -.43998668E+03  d E =0.000000E+00
  in kB      31.56699     4.49193    -0.41572    -0.40914    -1.31795    -0.73971
  largest force 19.1 meV/Å
point 11
DAV:  15    -0.439986696629E+03    0.12605E-05   -0.10271E-06 27000   0.388E-02
   1 F= -.43998670E+03 E0= -.43998670E+03  d E =0.000000E+00
  in kB      31.83865     4.75217    -0.19886    -0.39272    -1.29544    -0.65581
  largest force 12.1 meV/Å
point 12
DAV:  14    -0.439986645381E+03    0.57869E-06   -0.40509E-06 36570   0.951E-02
   1 F= -.43998665E+03 E0= -.43998665E+03  d E =0.000000E+00
  in kB      32.64354     5.38129     0.43145    -0.47573    -1.22751    -0.95206
  largest force 16.1 meV/Å
point 13
DAV:  15    -0.439986761459E+03    0.53583E-06   -0.25118E-06 31050   0.594E-02
   1 F= -.43998676E+03 E0= -.43998676E+03  d E =0.000000E+00
  in kB      31.91928     4.75788    -0.11762    -0.42379    -1.24662    -0.79957
  largest force 10.0 meV/Å
point 14
DAV:  14    -0.439986661070E+03   -0.12429E-05   -0.50371E-06 36270   0.739E-02
   1 F= -.43998666E+03 E0= -.43998666E+03  d E =0.000000E+00
  in kB      31.60841     4.48769    -0.28999    -0.45722    -1.27793    -0.84086
  largest force 12.3 meV/Å
point 15
DAV:  17    -0.439986754120E+03    0.45742E-06   -0.84118E-07 27000   0.258E-02
   1 F= -.43998675E+03 E0= -.43998675E+03  d E =0.000000E+00
  in kB      31.59462     4.40420    -0.40689    -0.45805    -1.26717    -0.85381
  largest force 7.8 meV/Å
point 16
DAV:  14    -0.439986741681E+03   -0.25467E-06   -0.26794E-06 31035   0.296E-02
   1 F= -.43998674E+03 E0= -.43998674E+03  d E =0.000000E+00
  in kB      31.71381     4.53559    -0.29224    -0.45927    -1.23816    -0.86454
  largest force 9.2 meV/Å
point 17
DAV:  15    -0.439986537077E+03    0.10501E-05   -0.35199E-06 31365   0.857E-02
   1 F= -.43998654E+03 E0= -.43998654E+03  d E =0.000000E+00
  in kB      31.94733     4.81239    -0.00478    -0.48267    -1.17057    -0.84267
  largest force 24.9 meV/Å
point 18
DAV:  14    -0.439986747637E+03   -0.71454E-06   -0.49246E-06 35160   0.791E-02
   1 F= -.43998675E+03 E0= -.43998675E+03  d E =0.000000E+00
  in kB      31.98094     4.82475    -0.02344    -0.44507    -1.21170    -0.83367
  largest force 9.7 meV/Å
point 19
DAV:  16    -0.439986596618E+03    0.55661E-07   -0.25123E-06 30255   0.457E-02
   1 F= -.43998660E+03 E0= -.43998660E+03  d E =0.000000E+00
  in kB      32.02523     5.01119     0.11130    -0.45599    -1.13535    -0.76731
  largest force 17.1 meV/Å
point 20
DAV:  17    -0.439986740069E+03    0.30869E-06   -0.21955E-06 28530   0.274E-02
   1 F= -.43998674E+03 E0= -.43998674E+03  d E =0.000000E+00
  in kB      31.95566     4.78284    -0.11037    -0.42058    -1.24353    -0.75251
  largest force 8.0 meV/Å
point 21
DAV:  14    -0.439986740409E+03    0.66648E-08   -0.37579E-07 26775   0.111E-02
   1 F= -.43998674E+03 E0= -.43998674E+03  d E =0.000000E+00
  in kB      31.89302     4.71862    -0.16739    -0.42015    -1.24397    -0.75128
  largest force 8.9 meV/Å
```

The last point's cell, positions and forces are:

```
  volume of cell :      472.92
      direct lattice vectors                 reciprocal lattice vectors
     3.694878300 -0.007841900 -0.047046600     0.270591949 -0.000852752 -0.004017139
     0.014810100  4.740646600 -0.008738300     0.000329233  0.210923517 -0.009300666
     0.404456200  1.189553700 26.991400300     0.000471754  0.000066799  0.037038824

 POSITION                                       TOTAL-FORCE (eV/Angst)
 -----------------------------------------------------------------------------------
      3.03793      1.62312     17.96312        -0.000075     -0.000226      0.000499
      1.07621      4.29924      8.97249         0.000075      0.000226     -0.000499
      2.93544      2.08771     10.24696        -0.000094      0.000528     -0.000939
      1.17871      3.83465     16.68866         0.000094     -0.000528      0.000939
      3.01661      5.16949     15.50953        -0.000042     -0.001368     -0.000575
      1.09754      0.75287     11.42608         0.000042      0.001368      0.000575
      1.04990      2.03669      7.45974        -0.000049     -0.000549     -0.000348
      3.06424      3.88566     19.47588         0.000049      0.000549      0.000348
      1.22616      1.67120     20.79465         0.000101     -0.000869     -0.002888
      2.88799      4.25116      6.14096        -0.000101      0.000869      0.002888
      1.01594      0.83831      5.00083         0.000006     -0.000240     -0.002155
      3.09820      5.08405     21.93479        -0.000006      0.000240      0.002155
      1.16942      1.42711     16.47997         0.001826     -0.001221      0.006062
      2.94473      4.49524     10.45565        -0.001826      0.001221     -0.006062
      1.20390      2.75597     18.73775         0.001366     -0.002891     -0.001425
      1.21158      5.12548     18.72380        -0.000185     -0.000823     -0.006792
      1.10509      3.02723     11.34510        -0.001982     -0.000157      0.008688
      3.00905      2.89513     15.59051         0.001982      0.000157     -0.008688
      2.87906      1.82637      5.95483        -0.001401     -0.000410     -0.001070
      1.23508      4.09598     20.98079         0.001401      0.000410      0.001070
      2.91024      3.16638      8.19787        -0.001366      0.002891      0.001425
      2.90256      0.79688      8.21182         0.000185      0.000823      0.006792
      3.08883      2.62468     21.75562         0.000592      0.000943      0.000065
      1.02531      3.29768      5.17999        -0.000592     -0.000943     -0.000065
      2.97763      4.03856     13.05769         0.000086     -0.002455      0.000325
      1.13652      1.88380     13.87793        -0.000086      0.002455     -0.000325
      2.78448      1.26465      0.41478        -0.000138     -0.001650     -0.000336
      1.32967      4.65771     26.52083         0.000138      0.001650      0.000336
      1.26794      3.59703     23.63448         0.000337     -0.000912      0.001982
      0.98949      4.50587      2.45735        -0.000111      0.002822     -0.001903
      2.84620      2.32532      3.30113        -0.000337      0.000912     -0.001982
      3.12466      1.41649     24.47827         0.000111     -0.002822      0.001903
 -----------------------------------------------------------------------------------
    total drift:                               -0.000000      0.000000      0.000000
```

Strain 5 is ε₂ = 2%.

```
point 1
DAV:  50    -0.439970396498E+03   -0.33762E-06   -0.12659E-06 32190   0.279E-02
   1 F= -.43997040E+03 E0= -.43997040E+03  d E =0.000000E+00
  in kB     -31.19715   -60.79149   -27.24487    -0.36899    -1.41584    -0.71031
  largest force 173.6 meV/Å
point 2
DAV:  24    -0.439983223284E+03   -0.13796E-05   -0.67520E-07 27810   0.158E-02
   1 F= -.43998322E+03 E0= -.43998322E+03  d E =0.000000E+00
  in kB     -30.23715   -56.83291   -25.04285    -0.51912    -0.92395    -0.98717
  largest force 21.8 meV/Å
point 3
DAV:  20    -0.439983613788E+03    0.51173E-06   -0.25635E-06 28845   0.319E-02
   1 F= -.43998361E+03 E0= -.43998361E+03  d E =0.000000E+00
  in kB     -30.34537   -57.11280   -24.82806    -0.45604    -0.86445    -0.77211
  largest force 17.4 meV/Å
point 4
DAV:  21    -0.439965025569E+03   -0.48574E-07   -0.12652E-05 49635   0.406E-02
   1 F= -.43996503E+03 E0= -.43996503E+03  d E =0.000000E+00
  in kB     -29.81954   -57.25283   -21.50531     0.29289    -0.04705     1.44993
  largest force 106.5 meV/Å
point 5
DAV:  28    -0.439983615994E+03   -0.96229E-06   -0.35217E-06 38460   0.282E-02
   1 F= -.43998362E+03 E0= -.43998362E+03  d E =0.000000E+00
  in kB     -33.45831   -60.23093   -28.09248    -0.45552    -0.89847    -0.77386
  largest force 25.5 meV/Å
point 6
DAV:  16    -0.439983338231E+03    0.14908E-06   -0.63234E-06 39510   0.827E-02
   1 F= -.43998334E+03 E0= -.43998334E+03  d E =0.000000E+00
  in kB     -30.06407   -56.86151   -24.56205    -0.51921    -0.84857    -1.01248
  largest force 22.5 meV/Å
point 7
DAV:  16    -0.439983634367E+03   -0.34735E-07   -0.89287E-06 35220   0.905E-02
   1 F= -.43998363E+03 E0= -.43998363E+03  d E =0.000000E+00
  in kB     -30.23164   -57.06741   -24.76951    -0.46978    -0.85141    -0.82468
  largest force 12.9 meV/Å
point 8
DAV:  15    -0.439983616200E+03   -0.65865E-06   -0.42919E-06 33690   0.716E-02
   1 F= -.43998362E+03 E0= -.43998362E+03  d E =0.000000E+00
  in kB     -30.31872   -57.14441   -24.85884    -0.51527    -0.82015    -0.97205
  largest force 16.0 meV/Å
point 9
DAV:  14    -0.439983677421E+03   -0.10780E-05   -0.15952E-06 28020   0.592E-02
   1 F= -.43998368E+03 E0= -.43998368E+03  d E =0.000000E+00
  in kB     -30.39316   -57.20311   -24.85085    -0.48214    -0.84572    -0.89082
  largest force 12.9 meV/Å
point 10
DAV:  15    -0.439983628833E+03    0.13324E-05   -0.62123E-06 39405   0.944E-02
   1 F= -.43998363E+03 E0= -.43998363E+03  d E =0.000000E+00
  in kB     -30.51572   -57.27320   -25.06126    -0.48726    -0.71891    -0.86441
  largest force 9.7 meV/Å
point 11
DAV:  14    -0.439983665443E+03   -0.31132E-06   -0.32716E-06 28635   0.805E-02
   1 F= -.43998367E+03 E0= -.43998367E+03  d E =0.000000E+00
  in kB     -30.00649   -56.77635   -24.45994    -0.53744    -0.75027    -0.96852
  largest force 23.9 meV/Å
point 12
DAV:  15    -0.439983599058E+03    0.10555E-05   -0.22912E-06 27555   0.767E-02
   1 F= -.43998360E+03 E0= -.43998360E+03  d E =0.000000E+00
  in kB     -30.22145   -56.99723   -24.63441    -0.47451    -0.71191    -0.87354
  largest force 9.8 meV/Å
point 13
DAV:  17    -0.439983605972E+03    0.89740E-06   -0.14246E-06 28155   0.376E-02
   1 F= -.43998361E+03 E0= -.43998361E+03  d E =0.000000E+00
  in kB     -30.40967   -57.17232   -25.09698    -0.46132    -0.74027    -0.86170
  largest force 9.4 meV/Å
point 14
DAV:  17    -0.439982727079E+03    0.39244E-06   -0.23004E-06 31200   0.674E-02
   1 F= -.43998273E+03 E0= -.43998273E+03  d E =0.000000E+00
  in kB     -29.81065   -56.54242   -25.18489    -0.39508    -0.92444    -0.79014
  largest force 33.3 meV/Å
point 15
DAV:  17    -0.439983611024E+03    0.53995E-06   -0.48709E-06 35700   0.453E-02
   1 F= -.43998361E+03 E0= -.43998361E+03  d E =0.000000E+00
  in kB     -30.26149   -57.03185   -24.97232    -0.48017    -0.78750    -0.87213
  largest force 5.2 meV/Å
point 16
DAV:  17    -0.439983532727E+03    0.55096E-06   -0.15554E-06 29070   0.238E-02
   1 F= -.43998353E+03 E0= -.43998353E+03  d E =0.000000E+00
  in kB     -30.50153   -57.26406   -25.32964    -0.46228    -0.88205    -0.85241
  largest force 23.3 meV/Å
point 17
DAV:  14    -0.439983611663E+03    0.30495E-06   -0.25029E-06 30060   0.794E-02
   1 F= -.43998361E+03 E0= -.43998361E+03  d E =0.000000E+00
  in kB     -30.21930   -56.98526   -24.91781    -0.46765    -0.78884    -0.86123
  largest force 7.2 meV/Å
point 18
DAV:  14    -0.439983551566E+03    0.80407E-06   -0.30360E-06 33345   0.566E-02
   1 F= -.43998355E+03 E0= -.43998355E+03  d E =0.000000E+00
  in kB     -30.52841   -57.28168   -25.25268    -0.45483    -0.85947    -0.84560
  largest force 7.3 meV/Å
point 19
DAV:  14    -0.439983584858E+03   -0.30195E-06   -0.10959E-06 27180   0.332E-02
   1 F= -.43998358E+03 E0= -.43998358E+03  d E =0.000000E+00
  in kB     -30.49943   -57.27273   -25.17038    -0.46267    -0.89110    -0.85670
  largest force 6.0 meV/Å
point 20
DAV:  14    -0.439983609606E+03    0.89061E-06   -0.31402E-06 28545   0.764E-02
   1 F= -.43998361E+03 E0= -.43998361E+03  d E =0.000000E+00
  in kB     -30.12876   -56.88126   -24.81212    -0.48150    -0.79004    -0.86943
  largest force 8.5 meV/Å
point 21
DAV:  31    -0.439983692718E+03    0.42841E-07   -0.42594E-06 38940   0.405E-02
   1 F= -.43998369E+03 E0= -.43998369E+03  d E =0.000000E+00
  in kB     -31.55403   -58.39021   -26.14214    -0.48189    -0.75878    -0.86812
  largest force 3.9 meV/Å
point 22
DAV:  14    -0.439983609406E+03    0.42855E-07   -0.43532E-07 28035   0.125E-02
   1 F= -.43998361E+03 E0= -.43998361E+03  d E =0.000000E+00
  in kB     -30.44575   -57.22074   -25.16400    -0.48164    -0.78825    -0.87069
  largest force 5.5 meV/Å
point 23
DAV:  14    -0.439983610438E+03   -0.32756E-07   -0.31301E-07 27000   0.101E-02
   1 F= -.43998361E+03 E0= -.43998361E+03  d E =0.000000E+00
  in kB     -30.46791   -57.23984   -25.18657    -0.48173    -0.78835    -0.87063
  largest force 8.6 meV/Å
```

The last point's cell, positions and forces are:

```
  volume of cell :      492.22
      direct lattice vectors                 reciprocal lattice vectors
     3.770284000 -0.007998700 -0.047046600     0.265180108 -0.000836029 -0.004017139
     0.015112300  4.835459500 -0.008738300     0.000322646  0.206787763 -0.009300667
     0.412710400  1.213344800 26.991400300     0.000462319  0.000065489  0.037038824

 POSITION                                       TOTAL-FORCE (eV/Angst)
 -----------------------------------------------------------------------------------
      3.10422      1.65504     17.94778         0.000090      0.000194      0.000090
      1.09388      4.38576      8.98783        -0.000090     -0.000194     -0.000090
      2.99297      2.13014     10.27019        -0.000387     -0.000823     -0.000282
      1.20514      3.91067     16.66543         0.000387      0.000823      0.000282
      3.08080      5.26644     15.51050         0.000253      0.000712      0.000345
      1.11731      0.77437     11.42512        -0.000253     -0.000712     -0.000345
      1.06639      2.08904      7.49975         0.000421     -0.000004     -0.000311
      3.13171      3.95177     19.43586        -0.000421      0.000004      0.000311
      1.25872      1.68624     20.76562        -0.000413      0.001169      0.000374
      2.93938      4.35456      6.17000         0.000413     -0.001169     -0.000374
      1.02994      0.86618      5.05275         0.000218     -0.000818     -0.000305
      3.16817      5.17462     21.88286        -0.000218      0.000818      0.000305
      1.19547      1.44240     16.45544         0.000485     -0.002220     -0.003434
      3.00264      4.59840     10.48018        -0.000485      0.002220      0.003434
      1.23269      2.80321     18.71204        -0.000719      0.001926      0.003125
      1.24122      5.22049     18.69563        -0.002533      0.000076     -0.002055
      1.12428      3.08486     11.31423        -0.000667      0.002127     -0.001577
      3.07383      2.95595     15.62139         0.000667     -0.002127      0.001577
      2.93030      1.86382      5.98558        -0.002225      0.003277      0.007603
      1.26781      4.17699     20.95004         0.002225     -0.003277     -0.007603
      2.96541      3.23760      8.22357         0.000719     -0.001926     -0.003125
      2.95688      0.82032      8.23999         0.002533     -0.000076      0.002055
      3.15862      2.65952     21.65878         0.003602     -0.002113     -0.004695
      1.03949      3.38129      5.27683        -0.003602      0.002113      0.004695
      3.03729      4.10837     13.05466        -0.000430      0.000331     -0.002205
      1.16082      1.93243     13.88096         0.000430     -0.000331      0.002205
      2.84116      1.29764      0.43522         0.000264     -0.000255      0.001987
      1.35695      4.74316     26.50039        -0.000264      0.000255     -0.001987
      1.30027      3.62158     23.57536        -0.001230      0.002418      0.000212
      1.00405      4.62427      2.48356         0.000194     -0.001371      0.000254
      2.89783      2.41923      3.36026         0.001230     -0.002418     -0.000212
      3.19406      1.41654     24.45205        -0.000194      0.001371     -0.000254
 -----------------------------------------------------------------------------------
    total drift:                               -0.000000     -0.000000     -0.000000
```

Strain 5 reversed is ε₂ = −2%.

```
point 1
DAV:  22    -0.439952422146E+03    0.91856E-06   -0.62299E-06 45405   0.552E-02
   1 F= -.43995242E+03 E0= -.43995242E+03  d E =0.000000E+00
  in kB       6.72391    44.29627     2.97806    -0.45872     1.13767    -0.76108
  largest force 196.4 meV/Å
point 2
DAV:  21    -0.439965493585E+03    0.21407E-06   -0.23853E-06 32760   0.286E-02
   1 F= -.43996549E+03 E0= -.43996549E+03  d E =0.000000E+00
  in kB       4.02291    39.76768    -0.34844    -0.49640     0.65730    -0.89455
  largest force 13.8 meV/Å
point 3
DAV:  20    -0.439966248713E+03   -0.34276E-06   -0.44731E-06 36630   0.388E-02
   1 F= -.43996625E+03 E0= -.43996625E+03  d E =0.000000E+00
  in kB       4.07795    39.51464    -0.26835    -0.51846     0.30124    -0.93033
  largest force 15.2 meV/Å
point 4
DAV:  24    -0.439916739744E+03   -0.48871E-06   -0.53255E-06 39795   0.566E-02
   1 F= -.43991674E+03 E0= -.43991674E+03  d E =0.000000E+00
  in kB       5.21828    38.71694     2.44761    -0.69802    -3.94008    -1.10080
  largest force 135.6 meV/Å
point 5
DAV:  30    -0.439964299231E+03   -0.88930E-06   -0.12159E-06 29160   0.213E-02
   1 F= -.43996430E+03 E0= -.43996430E+03  d E =0.000000E+00
  in kB       3.85866    39.24112    -0.32796    -0.55039    -0.37392    -0.93745
  largest force 33.6 meV/Å
point 6
DAV:  17    -0.439966321073E+03    0.26289E-06   -0.13119E-05 53805   0.818E-02
   1 F= -.43996632E+03 E0= -.43996632E+03  d E =0.000000E+00
  in kB       4.28677    39.64360     0.07417    -0.52035     0.14703    -0.91205
  largest force 10.7 meV/Å
point 7
DAV:  17    -0.439965771625E+03    0.11272E-05   -0.27706E-06 28935   0.643E-02
   1 F= -.43996577E+03 E0= -.43996577E+03  d E =0.000000E+00
  in kB       4.59732    39.92268     0.46913    -0.52688    -0.18174    -0.89225
  largest force 6.7 meV/Å
point 8
DAV:  17    -0.439966240479E+03    0.85088E-06   -0.18120E-06 28320   0.327E-02
   1 F= -.43996624E+03 E0= -.43996624E+03  d E =0.000000E+00
  in kB       4.53079    39.85367     0.35105    -0.52220     0.06417    -0.90842
  largest force 14.6 meV/Å
point 9
DAV:  20    -0.439966307135E+03    0.50169E-06   -0.17958E-06 32715   0.302E-02
   1 F= -.43996631E+03 E0= -.43996631E+03  d E =0.000000E+00
  in kB       4.01161    39.32214    -0.24993    -0.52117     0.12786    -0.91289
  largest force 12.9 meV/Å
point 10
DAV:  17    -0.439966132799E+03    0.12289E-05   -0.54556E-06 40815   0.390E-02
   1 F= -.43996613E+03 E0= -.43996613E+03  d E =0.000000E+00
  in kB       4.88811    40.31173     0.63391    -0.47915     0.46129    -0.85449
  largest force 21.4 meV/Å
point 11
DAV:  16    -0.439966397556E+03    0.48717E-06   -0.49852E-06 39780   0.459E-02
   1 F= -.43996640E+03 E0= -.43996640E+03  d E =0.000000E+00
  in kB       4.78976    40.12212     0.63169    -0.49773     0.19851    -0.87285
  largest force 8.7 meV/Å
point 12
DAV:  15    -0.439966201003E+03   -0.39408E-06   -0.53874E-06 35085   0.939E-02
   1 F= -.43996620E+03 E0= -.43996620E+03  d E =0.000000E+00
  in kB       4.59884    40.01228     0.43203    -0.47941     0.32901    -0.84670
  largest force 28.8 meV/Å
point 13
DAV:  15    -0.439966379337E+03   -0.17374E-06   -0.16187E-06 27225   0.517E-02
   1 F= -.43996638E+03 E0= -.43996638E+03  d E =0.000000E+00
  in kB       4.52782    39.92768     0.32892    -0.50545     0.23267    -0.89609
  largest force 15.5 meV/Å
point 14
DAV:  15    -0.439966185693E+03    0.56114E-06   -0.38742E-06 35070   0.685E-02
   1 F= -.43996619E+03 E0= -.43996619E+03  d E =0.000000E+00
  in kB       4.35934    39.85369     0.13561    -0.49340     0.35144    -0.87646
  largest force 25.1 meV/Å
point 15
DAV:  15    -0.439966346324E+03    0.75882E-06   -0.14597E-06 29520   0.543E-02
   1 F= -.43996635E+03 E0= -.43996635E+03  d E =0.000000E+00
  in kB       4.40983    39.81389     0.25433    -0.49292     0.31894    -0.86652
  largest force 8.6 meV/Å
point 16
DAV:  23    -0.439966213152E+03   -0.73895E-06   -0.94516E-07 27045   0.148E-02
   1 F= -.43996621E+03 E0= -.43996621E+03  d E =0.000000E+00
  in kB       4.04408    39.51579    -0.32005    -0.50101     0.37701    -0.89284
  largest force 13.5 meV/Å
point 17
DAV:  54    -0.439966362636E+03    0.70019E-06   -0.21644E-06 34125   0.350E-02
   1 F= -.43996636E+03 E0= -.43996636E+03  d E =0.000000E+00
  in kB       3.37440    38.83185    -0.78639    -0.49284     0.32167    -0.86391
  largest force 8.9 meV/Å
point 18
DAV:  16    -0.439966317120E+03    0.27125E-06   -0.31410E-06 35820   0.633E-02
   1 F= -.43996632E+03 E0= -.43996632E+03  d E =0.000000E+00
  in kB       4.68221    40.10748     0.41679    -0.50551     0.16300    -0.87441
  largest force 18.5 meV/Å
point 19
DAV:  15    -0.439966342472E+03    0.15674E-05   -0.27017E-06 28275   0.950E-02
   1 F= -.43996634E+03 E0= -.43996634E+03  d E =0.000000E+00
  in kB       4.54699    39.98707     0.31844    -0.49530     0.31719    -0.87118
  largest force 14.4 meV/Å
point 20
DAV:  20    -0.439966325165E+03    0.83685E-06   -0.34151E-06 31170   0.444E-02
   1 F= -.43996633E+03 E0= -.43996633E+03  d E =0.000000E+00
  in kB       4.37006    39.68975     0.39237    -0.49479     0.13560    -0.85563
  largest force 9.5 meV/Å
point 21
DAV:  17    -0.439966352105E+03    0.80718E-06   -0.21486E-06 29970   0.392E-02
   1 F= -.43996635E+03 E0= -.43996635E+03  d E =0.000000E+00
  in kB       4.38365    39.78863     0.24198    -0.49291     0.30572    -0.86666
  largest force 35.4 meV/Å
point 22
DAV:  14    -0.439966347911E+03   -0.33586E-07   -0.32202E-07 27000   0.120E-02
   1 F= -.43996635E+03 E0= -.43996635E+03  d E =0.000000E+00
  in kB       4.33693    39.73674     0.18274    -0.49292     0.31263    -0.86673
  largest force 5.2 meV/Å
```

The last point's cell, positions and forces are:

```
  volume of cell :      472.92
      direct lattice vectors                 reciprocal lattice vectors
     3.770284000 -0.007685100 -0.047046600     0.265180108 -0.000870153 -0.004017139
     0.015112300  4.645833700 -0.008738300     0.000322651  0.215228077 -0.009300666
     0.412710400  1.165762600 26.991400300     0.000462319  0.000068162  0.037038824

 POSITION                                       TOTAL-FORCE (eV/Angst)
 -----------------------------------------------------------------------------------
      3.10355      1.60378     17.96972        -0.000090     -0.003010      0.000843
      1.09456      4.20013      8.96590         0.000090      0.003010     -0.000843
      2.99296      2.04645     10.26503         0.000005      0.002491     -0.000513
      1.20515      3.75746     16.67059        -0.000005     -0.002491      0.000513
      3.08113      5.07875     15.51378        -0.000060     -0.000519     -0.000493
      1.11697      0.72516     11.42184         0.000060      0.000519      0.000493
      1.06748      1.98872      7.47605         0.000225      0.001764     -0.000267
      3.13062      3.81519     19.45957        -0.000225     -0.001764      0.000267
      1.25837      1.65418     20.80270        -0.000279     -0.001270      0.000553
      2.93973      4.14973      6.13292         0.000279      0.001270     -0.000553
      1.03068      0.82236      5.01119         0.000335      0.003710     -0.001315
      3.16742      4.98155     21.92443        -0.000335     -0.003710      0.001315
      1.19596      1.40647     16.47860        -0.000224      0.002269      0.001489
      3.00215      4.39744     10.45701         0.000224     -0.002269     -0.001489
      1.23163      2.71058     18.73212         0.000230      0.002886      0.004324
      1.23969      5.03299     18.71984         0.000266      0.000506      0.000227
      1.12489      2.98031     11.34720        -0.000042     -0.000755     -0.002915
      3.07321      2.82360     15.58841         0.000042      0.000755      0.002915
      2.93106      1.78441      5.96310        -0.000568     -0.000521     -0.003022
      1.26704      4.01950     20.97251         0.000568      0.000521      0.003022
      2.96648      3.09333      8.20349        -0.000230     -0.002886     -0.004324
      2.95842      0.77092      8.21577        -0.000266     -0.000506     -0.000227
      3.15917      2.59447     21.74186         0.000448      0.001495     -0.000072
      1.03893      3.20944      5.19375        -0.000448     -0.001495      0.000072
      3.03688      3.95501     13.05167        -0.000060      0.000652     -0.000759
      1.16123      1.84890     13.88395         0.000060     -0.000652      0.000759
      2.84110      1.24292      0.42590        -0.000287     -0.000591     -0.000645
      1.35701      4.56099     26.50972         0.000287      0.000591      0.000645
      1.29916      3.51617     23.61657         0.000345      0.002508      0.001066
      1.00541      4.42214      2.44997        -0.000167     -0.001749     -0.000283
      2.89895      2.28774      3.31905        -0.000345     -0.002508     -0.001066
      3.19270      1.38177     24.48565         0.000167      0.001749      0.000283
 -----------------------------------------------------------------------------------
    total drift:                                0.000000      0.000000      0.000000
```

Strain 6 is ε₃ = 2%.

```
point 1
DAV:  19    -0.440002261521E+03    0.52716E-06   -0.68406E-06 36495   0.985E-02
   1 F= -.44000226E+03 E0= -.44000226E+03  d E =0.000000E+00
  in kB     -27.97592   -27.79598   -51.33942    -0.51019    -0.79944    -0.68805
  largest force 154.4 meV/Å
point 2
DAV:  22    -0.440047982960E+03    0.38938E-06   -0.12518E-06 32595   0.254E-02
   1 F= -.44004798E+03 E0= -.44004798E+03  d E =0.000000E+00
  in kB     -23.66245   -24.22005   -34.90277    -0.98546    -1.44832    -1.54109
  largest force 35.2 meV/Å
point 3
DAV:  21    -0.440049198651E+03   -0.25873E-06   -0.16049E-06 31050   0.231E-02
   1 F= -.44004920E+03 E0= -.44004920E+03  d E =0.000000E+00
  in kB     -24.81553   -25.27885   -36.49200    -0.53722    -0.81088    -0.40760
  largest force 19.6 meV/Å
point 4
DAV:  18    -0.440050042948E+03    0.11754E-05   -0.16798E-06 29115   0.557E-02
   1 F= -.44005004E+03 E0= -.44005004E+03  d E =0.000000E+00
  in kB     -24.45075   -25.02738   -36.37853    -0.51301    -1.01283    -0.45798
  largest force 15.0 meV/Å
point 5
DAV:  23    -0.440050042809E+03   -0.11062E-05   -0.14565E-06 31410   0.283E-02
   1 F= -.44005004E+03 E0= -.44005004E+03  d E =0.000000E+00
  in kB     -24.51856   -25.08950   -36.44632    -0.51593    -1.02084    -0.45815
  largest force 9.3 meV/Å
point 6
DAV:  17    -0.440050149483E+03    0.74841E-06   -0.36765E-06 34260   0.489E-02
   1 F= -.44005015E+03 E0= -.44005015E+03  d E =0.000000E+00
  in kB     -24.36560   -24.85380   -35.90929    -0.69227    -0.91450    -0.88231
  largest force 10.1 meV/Å
point 7
DAV:  15    -0.440050262423E+03    0.13873E-05   -0.78321E-06 36375   0.885E-02
   1 F= -.44005026E+03 E0= -.44005026E+03  d E =0.000000E+00
  in kB     -24.12850   -24.65464   -35.73413    -0.65649    -0.98500    -0.72107
  largest force 9.3 meV/Å
point 8
DAV:  16    -0.440050196115E+03   -0.11176E-05   -0.87226E-06 41460   0.997E-02
   1 F= -.44005020E+03 E0= -.44005020E+03  d E =0.000000E+00
  in kB     -24.93298   -25.44116   -36.64662    -0.69348    -0.95471    -0.86389
  largest force 27.8 meV/Å
point 9
DAV:  21    -0.440050155348E+03    0.42892E-06   -0.18525E-06 29475   0.287E-02
   1 F= -.44005016E+03 E0= -.44005016E+03  d E =0.000000E+00
  in kB     -26.89523   -27.38761   -38.37925    -0.69781    -1.03922    -0.93231
  largest force 7.6 meV/Å
point 10
DAV:  17    -0.440050266908E+03    0.10239E-05   -0.20448E-06 30810   0.315E-02
   1 F= -.44005027E+03 E0= -.44005027E+03  d E =0.000000E+00
  in kB     -24.82667   -25.33647   -36.48280    -0.66918    -0.96846    -0.80311
  largest force 29.8 meV/Å
point 11
DAV:  14    -0.440050144875E+03    0.28187E-07   -0.13001E-06 30780   0.708E-02
   1 F= -.44005014E+03 E0= -.44005014E+03  d E =0.000000E+00
  in kB     -25.09629   -25.66209   -36.61866    -0.66296    -1.00872    -0.80963
  largest force 19.9 meV/Å
point 12
DAV:  15    -0.440050263518E+03    0.14011E-06   -0.20450E-06 29910   0.398E-02
   1 F= -.44005026E+03 E0= -.44005026E+03  d E =0.000000E+00
  in kB     -24.37855   -24.92270   -35.86860    -0.66619    -1.01120    -0.79878
  largest force 10.1 meV/Å
point 13
DAV:  14    -0.440050138641E+03   -0.10596E-05   -0.29623E-06 28770   0.782E-02
   1 F= -.44005014E+03 E0= -.44005014E+03  d E =0.000000E+00
  in kB     -23.71960   -24.26287   -35.33523    -0.64565    -1.06857    -0.78134
  largest force 21.4 meV/Å
point 14
DAV:  14    -0.440050247691E+03   -0.14665E-05   -0.18789E-06 28620   0.606E-02
   1 F= -.44005025E+03 E0= -.44005025E+03  d E =0.000000E+00
  in kB     -24.50248   -25.05660   -36.05049    -0.65769    -1.03476    -0.79200
  largest force 8.7 meV/Å
point 15
DAV:  14    -0.440050090670E+03    0.10659E-06   -0.88921E-07 31350   0.144E-02
   1 F= -.44005009E+03 E0= -.44005009E+03  d E =0.000000E+00
  in kB     -24.45193   -25.00750   -36.25624    -0.64817    -1.14108    -0.78931
  largest force 14.3 meV/Å
point 16
DAV:  14    -0.440050205915E+03    0.76089E-06   -0.14187E-06 30480   0.411E-02
   1 F= -.44005021E+03 E0= -.44005021E+03  d E =0.000000E+00
  in kB     -24.62621   -25.16500   -36.30299    -0.65237    -1.09190    -0.78572
  largest force 10.6 meV/Å
point 17
DAV:  17    -0.440050040088E+03   -0.60834E-06   -0.30062E-06 33270   0.463E-02
   1 F= -.44005004E+03 E0= -.44005004E+03  d E =0.000000E+00
  in kB     -25.49187   -26.01040   -37.36112    -0.65819    -1.16020    -0.79223
  largest force 22.8 meV/Å
point 18
DAV:  14    -0.440050177233E+03    0.87894E-06   -0.84716E-07 30060   0.474E-02
   1 F= -.44005018E+03 E0= -.44005018E+03  d E =0.000000E+00
  in kB     -25.03152   -25.56802   -36.73723    -0.65991    -1.09462    -0.79912
  largest force 3.6 meV/Å
point 19
DAV:  14    -0.440050170102E+03    0.15600E-07   -0.32220E-07 27000   0.124E-02
   1 F= -.44005017E+03 E0= -.44005017E+03  d E =0.000000E+00
  in kB     -24.51636   -25.04297   -36.20970    -0.65912    -1.09680    -0.79877
  largest force 8.7 meV/Å
point 20
DAV:  14    -0.440050170055E+03   -0.61496E-07   -0.27397E-07 27030   0.882E-03
   1 F= -.44005017E+03 E0= -.44005017E+03  d E =0.000000E+00
  in kB     -24.48762   -25.01495   -36.18281    -0.65895    -1.09604    -0.79865
  largest force 8.9 meV/Å
```

The last point's cell, positions and forces are:

```
  volume of cell :      492.22
      direct lattice vectors                 reciprocal lattice vectors
     3.770284000 -0.007841900 -0.047987500     0.265180109 -0.000852750 -0.003938371
     0.015112300  4.740646600 -0.008913100     0.000322649  0.210923517 -0.009118300
     0.412710400  1.189553700 27.531228300     0.000462319  0.000066799  0.036312573

 POSITION                                       TOTAL-FORCE (eV/Angst)
 -----------------------------------------------------------------------------------
      3.10348      1.62142     18.27095        -0.000840     -0.000195      0.000377
      1.09463      4.30094      9.20338         0.000840      0.000195     -0.000377
      2.99280      2.09850     10.49881         0.000148      0.000512     -0.000166
      1.20531      3.82385     16.97552        -0.000148     -0.000512      0.000166
      3.08095      5.16753     15.80471        -0.000258     -0.000778      0.000126
      1.11715      0.75483     11.66962         0.000258      0.000778     -0.000126
      1.06705      2.04579      7.69551         0.000763      0.000539     -0.000718
      3.13106      3.87657     19.77881        -0.000763     -0.000539      0.000718
      1.25928      1.67025     21.11986        -0.000294     -0.000111      0.000445
      2.93882      4.25211      6.35447         0.000294      0.000111     -0.000445
      1.02937      0.84711      5.22013         0.000398      0.000767     -0.000476
      3.16873      5.07525     22.25419        -0.000398     -0.000767      0.000476
      1.19598      1.41730     16.77260         0.000345     -0.002240      0.000884
      3.00212      4.50506     10.70172        -0.000345      0.002240     -0.000884
      1.23202      2.74973     19.04116         0.000658     -0.005196      0.002308
      1.23899      5.11960     19.02646         0.004349     -0.004150     -0.006599
      1.12467      3.04089     11.57715         0.000834     -0.000072     -0.000227
      3.07344      2.88147     15.89718        -0.000834      0.000072      0.000227
      2.93022      1.82784      6.18124         0.000201      0.004279      0.004264
      1.26789      4.09452     21.29308        -0.000201     -0.004279     -0.004264
      2.96608      3.17262      8.43317        -0.000658      0.005196     -0.002308
      2.95912      0.80276      8.44787        -0.004349      0.004150      0.006599
      3.16008      2.62640     22.04358        -0.000752     -0.003439     -0.006866
      1.03803      3.29596      5.43075         0.000752      0.003439      0.006866
      3.03707      4.03376     13.31625         0.000230     -0.000340      0.000626
      1.16103      1.88860     14.15808        -0.000230      0.000340     -0.000626
      2.84077      1.25567      0.47496         0.000465     -0.000812     -0.000901
      1.35733      4.66668     26.99936        -0.000465      0.000812      0.000901
      1.30212      3.58189     23.97666        -0.001068      0.000128      0.000342
      1.00225      4.53348      2.58862         0.001350      0.000373      0.002406
      2.89599      2.34046      3.49766         0.001068     -0.000128     -0.000342
      3.19585      1.38887     24.88571        -0.001350     -0.000373     -0.002406
 -----------------------------------------------------------------------------------
    total drift:                                0.000000      0.000000      0.000000
```

Strain 6 reversed is ε₃ = −2%.

```
point 1
DAV:  70    -0.439989560515E+03   -0.23286E-06   -0.17165E-06 30645   0.252E-02
   1 F= -.43998956E+03 E0= -.43998956E+03  d E =0.000000E+00
  in kB       9.31057    10.65279    38.63127    -0.38892     0.61648    -0.75414
  largest force 192.2 meV/Å
point 2
DAV:  28    -0.440031155391E+03   -0.59232E-06   -0.14372E-06 31740   0.239E-02
   1 F= -.44003116E+03 E0= -.44003116E+03  d E =0.000000E+00
  in kB      -2.81124    -1.71196    13.91578    -0.39781     2.76336    -1.14532
  largest force 38.8 meV/Å
point 3
DAV:  21    -0.440032383878E+03   -0.19197E-06   -0.20192E-06 30825   0.291E-02
   1 F= -.44003238E+03 E0= -.44003238E+03  d E =0.000000E+00
  in kB      -1.11846     0.03550    15.88505    -0.30491     2.45851    -0.88190
  largest force 16.9 meV/Å
point 4
DAV:  23    -0.440014053809E+03   -0.10929E-05   -0.14531E-05 63870   0.428E-02
   1 F= -.44001405E+03 E0= -.44001405E+03  d E =0.000000E+00
  in kB       1.57414     2.49070    20.42508     0.32903     0.59304     0.99512
  largest force 99.5 meV/Å
point 5
DAV:  21    -0.440032129688E+03    0.43224E-06   -0.64447E-06 44640   0.585E-02
   1 F= -.44003213E+03 E0= -.44003213E+03  d E =0.000000E+00
  in kB      -0.61172     0.54607    16.87079    -0.18182     2.20258    -0.57987
  largest force 16.9 meV/Å
point 6
DAV:  23    -0.440032450385E+03    0.12115E-05   -0.83216E-07 27000   0.144E-02
   1 F= -.44003245E+03 E0= -.44003245E+03  d E =0.000000E+00
  in kB      -1.26023    -0.03839    15.95900    -0.27774     2.39456    -0.82986
  largest force 13.8 meV/Å
point 7
DAV:  15    -0.440032406435E+03    0.67372E-06   -0.20115E-06 30540   0.451E-02
   1 F= -.44003241E+03 E0= -.44003241E+03  d E =0.000000E+00
  in kB      -0.96555     0.30101    16.46791    -0.24333     2.27511    -0.75279
  largest force 17.0 meV/Å
point 8
DAV:  48    -0.440032417505E+03    0.78420E-07   -0.14602E-06 31410   0.277E-02
   1 F= -.44003242E+03 E0= -.44003242E+03  d E =0.000000E+00
  in kB      -0.58771     0.63127    16.67612    -0.27916     2.40275    -0.83181
  largest force 7.9 meV/Å
point 9
DAV:  16    -0.440032526210E+03    0.10345E-05   -0.20564E-06 30780   0.570E-02
   1 F= -.44003253E+03 E0= -.44003253E+03  d E =0.000000E+00
  in kB      -0.87453     0.39798    16.45021    -0.34780     2.30549    -1.03743
  largest force 6.2 meV/Å
point 10
DAV:  21    -0.440029228843E+03   -0.62054E-06   -0.11469E-06 29655   0.379E-02
   1 F= -.44002923E+03 E0= -.44002923E+03  d E =0.000000E+00
  in kB      -0.51019     0.50099    16.97529    -0.77023     1.59247    -2.07752
  largest force 32.6 meV/Å
point 11
DAV:  21    -0.440032473387E+03   -0.47656E-06   -0.23260E-06 32745   0.211E-02
   1 F= -.44003247E+03 E0= -.44003247E+03  d E =0.000000E+00
  in kB      -0.96486     0.30118    16.44316    -0.44182     2.15982    -1.21085
  largest force 11.3 meV/Å
point 12
DAV:  15    -0.440032609004E+03    0.89315E-06   -0.25273E-06 28170   0.792E-02
   1 F= -.44003261E+03 E0= -.44003261E+03  d E =0.000000E+00
  in kB      -0.73247     0.52638    16.69056    -0.38821     2.09590    -1.04389
  largest force 5.9 meV/Å
point 13
DAV:  15    -0.440032531767E+03   -0.38568E-06   -0.18189E-06 27060   0.548E-02
   1 F= -.44003253E+03 E0= -.44003253E+03  d E =0.000000E+00
  in kB      -0.85436     0.39219    16.48641    -0.44297     2.18212    -1.15054
  largest force 9.3 meV/Å
point 14
DAV:  14    -0.440032597464E+03    0.75831E-06   -0.33061E-06 31410   0.881E-02
   1 F= -.44003260E+03 E0= -.44003260E+03  d E =0.000000E+00
  in kB      -0.84259     0.41708    16.60350    -0.41148     2.08093    -1.10379
  largest force 8.7 meV/Å
point 15
DAV:  15    -0.440032573249E+03    0.10462E-05   -0.21588E-06 29775   0.711E-02
   1 F= -.44003257E+03 E0= -.44003257E+03  d E =0.000000E+00
  in kB      -0.87292     0.37134    16.49244    -0.33516     2.21197    -0.98764
  largest force 7.5 meV/Å
point 16
DAV:  14    -0.440032582605E+03   -0.50344E-06   -0.37222E-06 34290   0.460E-02
   1 F= -.44003258E+03 E0= -.44003258E+03  d E =0.000000E+00
  in kB      -0.68267     0.56936    16.75704    -0.38937     2.17238    -1.06380
  largest force 6.0 meV/Å
point 17
DAV:  14    -0.440032583996E+03   -0.67055E-07   -0.34545E-07 26955   0.885E-03
   1 F= -.44003258E+03 E0= -.44003258E+03  d E =0.000000E+00
  in kB      -0.86101     0.39141    16.57820    -0.39073     2.17299    -1.06372
  largest force 7.4 meV/Å
point 18
DAV:  14    -0.440032583903E+03   -0.11350E-08   -0.17036E-07 26865   0.682E-03
   1 F= -.44003258E+03 E0= -.44003258E+03  d E =0.000000E+00
  in kB      -0.87102     0.38268    16.56821    -0.39098     2.17276    -1.06403
  largest force 5.3 meV/Å
```

The last point's cell, positions and forces are:

```
  volume of cell :      472.92
      direct lattice vectors                 reciprocal lattice vectors
     3.770284000 -0.007841900 -0.046105700     0.265180108 -0.000852750 -0.004099121
     0.015112300  4.740646600 -0.008563500     0.000322648  0.210923517 -0.009490476
     0.412710400  1.189553700 26.451572300     0.000462319  0.000066799  0.037794719

 POSITION                                       TOTAL-FORCE (eV/Angst)
 -----------------------------------------------------------------------------------
      3.10588      1.61681     17.64130         0.001079     -0.000343     -0.000146
      1.09222      4.30555      8.75560        -0.001079      0.000343      0.000146
      2.99275      2.09474     10.04635        -0.000393      0.000346      0.000243
      1.20536      3.82762     16.35056         0.000393     -0.000346     -0.000243
      3.08152      5.16643     15.21635         0.000488     -0.000190      0.000248
      1.11658      0.75593     11.18055        -0.000488      0.000190     -0.000248
      1.06491      2.05209      7.29490        -0.000797      0.000403     -0.000191
      3.13320      3.87026     19.10200         0.000797     -0.000403      0.000191
      1.26089      1.65156     20.43629        -0.000098     -0.001241     -0.000187
      2.93722      4.27080      5.96061         0.000098      0.001241      0.000187
      1.02836      0.86909      4.86580        -0.000317      0.001169      0.000203
      3.16974      5.05327     21.53110         0.000317     -0.001169     -0.000203
      1.19593      1.41615     16.15629        -0.000423      0.002549      0.001024
      3.00217      4.50621     10.24062         0.000423     -0.002549     -0.001024
      1.23437      2.74518     18.38983        -0.002716      0.001424      0.004301
      1.24321      5.11509     18.37809        -0.003158      0.001772      0.000778
      1.12408      3.04175     11.08512         0.001297     -0.000194      0.001239
      3.07403      2.88060     15.31178        -0.001297      0.000194     -0.001239
      2.92832      1.84507      5.78523         0.000247     -0.002712     -0.001684
      1.26979      4.07729     20.61167        -0.000247      0.002712      0.001684
      2.96374      3.17717      8.00707         0.002716     -0.001424     -0.004301
      2.95490      0.80727      8.01882         0.003158     -0.001772     -0.000778
      3.16117      2.60326     21.35108         0.000482      0.003334     -0.003176
      1.03694      3.31909      5.04583        -0.000482     -0.003334      0.003176
      3.03662      4.02939     12.79006        -0.000491      0.000362      0.000523
      1.16148      1.89296     13.60684         0.000491     -0.000362     -0.000523
      2.84031      1.28341      0.39389         0.000141     -0.000364      0.000888
      1.35780      4.63894     26.00302        -0.000141      0.000364     -0.000888
      1.30182      3.54192     23.20147        -0.000465      0.000205     -0.000525
      1.00216      4.53398      2.36714         0.000555      0.000067      0.000363
      2.89629      2.38044      3.19544         0.000465     -0.000205      0.000525
      3.19595      1.38837     24.02976        -0.000555     -0.000067     -0.000363
 -----------------------------------------------------------------------------------
    total drift:                                0.000000      0.000000      0.000000
```

### From the stresses to their changes

With a finite basis, VASP's normal stresses carry an offset, which its energies don't, and which falls as one over the volume. It can be read from any strain that changes the volume, provided that both its cells settled and stayed in the same state. Between the two signs, Simpson's rule gives the work per volume as (σ₊ + 4σ₀ + σ₋)·ε/3, and the excess of that over the rise in energy per volume, divided by the change in relative volume, is the offset.

| strain | work (MPa) | rise in energy (MPa) | change in relative volume | offset (GPa) |
| --- | --- | --- | --- | --- |
| 4 | 52.52 | -2.72 | 0.040 | 1.381 |
| 5 | 47.98 | -5.73 | 0.040 | 1.343 |
| 6 | 50.05 | -5.84 | 0.040 | 1.397 |

Their median, 1.381 GPa, times the unstrained volume over the cell's own, is taken off every normal stress from here on. The values span 0.054 GPa. That leaves the unstrained cell with a stress of 0.025 -0.019 0.005 0.006 0.075 0.044 GPa.

Strain 1. Less the offset, the relaxed stress is -0.140 0.061 0.122 1.048 0.088 0.027 GPa, and the opposite strain's 0.144 -0.158 -0.391 -1.107 0.081 0.069. Half their difference is -0.142 0.110 0.257 1.078 0.004 -0.021 GPa. From the first points, with the atoms clamped, it is -0.645 -0.353 -0.423 1.822 -0.002 -0.016 GPa. The atoms relaxed away from where the strain put them. Taking half the difference between the two signs, the root mean square and the largest shift of each element are, in mÅ: Si 71.9 and 118.0; Ni 72.3 and 117.4; In 64.9 and 99.3.

Strain 2. Less the offset, the relaxed stress is 0.054 0.096 -0.185 0.102 0.096 -0.289 GPa, and the opposite strain's 0.140 0.061 -0.150 0.049 -0.189 0.419. Half their difference is -0.043 0.017 -0.018 0.026 0.143 -0.354 GPa. From the first points, with the atoms clamped, it is -0.038 -0.013 -0.011 0.000 1.762 0.050 GPa. The atoms relaxed away from where the strain put them. Taking half the difference between the two signs, the root mean square and the largest shift of each element are, in mÅ: Si 158.9 and 235.5; Ni 158.7 and 234.7; In 183.0 and 272.9.

Strain 3. Less the offset, the relaxed stress is -0.164 -0.075 0.069 0.021 -0.346 2.104 GPa, and the opposite strain's -0.163 -0.106 0.005 0.041 0.387 -2.013. Half their difference is -0.001 0.015 0.032 -0.010 -0.367 2.059 GPa. From the first points, with the atoms clamped, it is -0.137 -0.130 -0.128 -0.012 0.070 2.501 GPa. The atoms relaxed away from where the strain put them. Taking half the difference between the two signs, the root mean square and the largest shift of each element are, in mÅ: Si 48.9 and 87.5; Ni 47.9 and 84.7; In 55.5 and 90.4.

Strain 4. Less the offset, the relaxed stress is 4.091 1.637 1.013 -0.062 -0.005 0.022 GPa, and the opposite strain's -4.599 -1.881 -1.393 0.124 0.075 0.042. Half their difference is 4.345 1.759 1.203 -0.093 -0.040 -0.010 GPa. From the first points, with the atoms clamped, it is 5.016 1.969 1.552 -0.066 -0.019 -0.007 GPa. The atoms relaxed away from where the strain put them. Taking half the difference between the two signs, the root mean square and the largest shift of each element are, in mÅ: Si 23.0 and 36.2; Ni 28.0 and 53.4; In 25.8 and 44.2.

Strain 5. Less the offset, the relaxed stress is 1.693 4.370 1.165 0.079 0.087 0.048 GPa, and the opposite strain's -1.843 -5.383 -1.428 -0.031 0.087 0.049. Half their difference is 1.768 4.876 1.296 0.055 0.000 -0.001 GPa. From the first points, with the atoms clamped, it is 1.924 5.282 1.539 0.128 -0.003 -0.004 GPa. The atoms relaxed away from where the strain put them. Taking half the difference between the two signs, the root mean square and the largest shift of each element are, in mÅ: Si 16.3 and 25.3; Ni 23.2 and 46.1; In 17.4 and 27.8.

Strain 6. Less the offset, the relaxed stress is 1.095 1.147 2.264 0.110 0.080 0.066 GPa, and the opposite strain's -1.322 -1.448 -3.066 -0.217 0.106 0.039. Half their difference is 1.208 1.298 2.665 0.163 -0.013 0.013 GPa. From the first points, with the atoms clamped, it is 1.892 1.950 4.526 0.071 -0.003 0.006 GPa. The atoms relaxed away from where the strain put them. Taking half the difference between the two signs, the root mean square and the largest shift of each element are, in mÅ: Si 52.9 and 77.3; Ni 57.5 and 88.6; In 55.9 and 86.7.

### Checks

The energies give a second estimate of each strain's stiffness, ε·Cε/|ε|², which owes nothing to the stresses. It can be much noisier, since the number of plane waves changes in steps with the cell, and so is only a check against gross errors. The sag is the work done on a cell, by the trapezoid rule, less its rise in energy, as a mean over the two signs. It is near zero if the response is linear, and large if the atoms or electrons fell into another state.

| strain | stiffness from the stresses (GPa) | from the energies (GPa) | mean sag (meV/atom) | largest shift of an atom (mÅ) | largest stress that the fit misses (GPa) |
| --- | --- | --- | --- | --- | --- |
| 1 | 35.9 | 36.1 | -0.006 | 122.1 | 0.011 |
| 2 | 4.8 | 8.7 | -0.168 | 297.6 | 0.011 |
| 3 | 68.6 | 67.9 | 0.030 | 100.6 | 0.006 |
| 4 | 217.2 | 217.1 | 0.003 | 57.1 | 0.008 |
| 5 | 243.8 | 243.4 | 0.007 | 46.8 | 0.013 |
| 6 | 133.3 | 133.2 | 0.001 | 96.4 | 0.006 |

To test the strain's size, strain 3 was repeated at half of it.

For ε₆ = 1.5%, the points were:

```
point 1
DAV:  82    -0.440091619258E+03   -0.28957E-06   -0.15073E-06 28095   0.239E-02
   1 F= -.44009162E+03 E0= -.44009162E+03  d E =0.000000E+00
  in kB     -12.21403   -11.96809   -12.47080   -12.96709    -0.01256    -1.05851
  largest force 55.7 meV/Å
point 2
DAV:  17    -0.440096006307E+03    0.43058E-06   -0.71107E-06 45465   0.842E-02
   1 F= -.44009601E+03 E0= -.44009601E+03  d E =0.000000E+00
  in kB     -12.98154   -12.79667   -13.79452   -11.04241    -0.01409     0.34767
  largest force 13.6 meV/Å
point 3
DAV:  18    -0.440096731340E+03    0.97936E-06   -0.29723E-06 34185   0.325E-02
   1 F= -.44009673E+03 E0= -.44009673E+03  d E =0.000000E+00
  in kB     -13.08733   -13.08933   -13.38013   -10.75004    -0.26965     0.95605
  largest force 19.8 meV/Å
point 4
DAV:  16    -0.440097043719E+03    0.10684E-05   -0.76743E-06 45735   0.466E-02
   1 F= -.44009704E+03 E0= -.44009704E+03  d E =0.000000E+00
  in kB     -12.77574   -12.72899   -13.19586   -10.77684     0.03886     1.16713
  largest force 15.1 meV/Å
point 5
DAV:  18    -0.440097030302E+03    0.10259E-05   -0.20339E-06 27435   0.495E-02
   1 F= -.44009703E+03 E0= -.44009703E+03  d E =0.000000E+00
  in kB     -13.63933   -13.53590   -14.23857   -10.89680    -0.12872     0.99561
  largest force 9.5 meV/Å
point 6
DAV:  16    -0.440097150664E+03    0.12706E-05   -0.94469E-06 42015   0.681E-02
   1 F= -.44009715E+03 E0= -.44009715E+03  d E =0.000000E+00
  in kB     -13.38143   -13.37604   -13.97128   -10.66861    -0.18240     1.42863
  largest force 10.2 meV/Å
point 7
DAV:  24    -0.440078015141E+03    0.97661E-06   -0.14305E-06 31635   0.297E-02
   1 F= -.44007802E+03 E0= -.44007802E+03  d E =0.000000E+00
  in kB     -11.10593   -12.46091   -11.70455    -8.07413    -0.84589     6.85694
  largest force 69.4 meV/Å
point 8
DAV:  78    -0.440097155710E+03    0.65265E-07   -0.20245E-06 27990   0.299E-02
   1 F= -.44009716E+03 E0= -.44009716E+03  d E =0.000000E+00
  in kB     -13.03546   -13.08431   -13.65737   -10.66299    -0.19317     1.42933
  largest force 11.4 meV/Å
point 9
DAV:  14    -0.440097059571E+03   -0.35780E-06   -0.70745E-06 49380   0.391E-02
   1 F= -.44009706E+03 E0= -.44009706E+03  d E =0.000000E+00
  in kB     -13.88053   -13.79857   -14.60599   -10.79829    -0.02010     1.20930
  largest force 18.6 meV/Å
point 10
DAV:  15    -0.440097201362E+03    0.18816E-06   -0.23149E-06 29910   0.561E-02
   1 F= -.44009720E+03 E0= -.44009720E+03  d E =0.000000E+00
  in kB     -13.36415   -13.30450   -13.99613   -10.70358    -0.13095     1.34946
  largest force 7.7 meV/Å
point 11
DAV:  48    -0.440097203773E+03   -0.27569E-06   -0.60590E-07 31365   0.230E-02
   1 F= -.44009720E+03 E0= -.44009720E+03  d E =0.000000E+00
  in kB     -12.97129   -12.92288   -13.60564   -10.69811    -0.13805     1.34885
  largest force 3.2 meV/Å
point 12
DAV:  14    -0.440097201590E+03   -0.10073E-06   -0.28957E-07 27000   0.972E-03
   1 F= -.44009720E+03 E0= -.44009720E+03  d E =0.000000E+00
  in kB     -13.63061   -13.57632   -14.26126   -10.69905    -0.14152     1.34849
  largest force 9.2 meV/Å
point 13
DAV:  14    -0.440097201749E+03    0.28915E-07   -0.18600E-07 27000   0.739E-03
   1 F= -.44009720E+03 E0= -.44009720E+03  d E =0.000000E+00
  in kB     -13.59709   -13.54178   -14.22826   -10.69953    -0.14141     1.34872
  largest force 8.4 meV/Å
```

For ε₆ = −1.5%, the points were:

```
point 1
DAV:  23    -0.440097112636E+03   -0.19973E-06   -0.16584E-06 33990   0.373E-02
   1 F= -.44009711E+03 E0= -.44009711E+03  d E =0.000000E+00
  in kB     -13.58635   -13.17522   -13.71401    11.76751    -0.16534    -0.25867
  largest force 55.7 meV/Å
point 2
DAV:  20    -0.440100983078E+03    0.63596E-06   -0.29144E-06 32460   0.284E-02
   1 F= -.44010098E+03 E0= -.44010098E+03  d E =0.000000E+00
  in kB     -14.18138   -13.78761   -14.69825     9.66670    -0.18947    -2.11376
  largest force 11.5 meV/Å
point 3
DAV:  17    -0.440100861435E+03    0.22947E-06   -0.42654E-06 37545   0.357E-02
   1 F= -.44010086E+03 E0= -.44010086E+03  d E =0.000000E+00
  in kB     -13.74682   -13.46985   -14.16905     9.23827    -0.13113    -2.80756
  largest force 15.3 meV/Å
point 4
DAV:  14    -0.440101101827E+03    0.11516E-06   -0.83339E-06 44430   0.153E-01
   1 F= -.44010110E+03 E0= -.44010110E+03  d E =0.000000E+00
  in kB     -13.24549   -12.93357   -13.65622     9.52059    -0.23355    -2.29828
  largest force 10.9 meV/Å
point 5
DAV:  17    -0.440100910597E+03   -0.61307E-06   -0.13980E-06 27885   0.212E-02
   1 F= -.44010091E+03 E0= -.44010091E+03  d E =0.000000E+00
  in kB     -13.37797   -13.11973   -13.66882     9.35593    -0.19890    -2.54163
  largest force 21.9 meV/Å
point 6
DAV:  17    -0.440101100797E+03    0.11529E-05   -0.13363E-06 27405   0.254E-02
   1 F= -.44010110E+03 E0= -.44010110E+03  d E =0.000000E+00
  in kB     -13.54205   -13.24336   -13.90310     9.46850    -0.20878    -2.38851
  largest force 10.6 meV/Å
point 7
DAV:  29    -0.440101098305E+03    0.17695E-06   -0.15184E-06 32175   0.378E-02
   1 F= -.44010110E+03 E0= -.44010110E+03  d E =0.000000E+00
  in kB     -13.52627   -13.25386   -13.88718     9.47529    -0.20991    -2.38747
  largest force 8.3 meV/Å
point 8
DAV:  15    -0.440101238498E+03    0.13423E-05   -0.58092E-06 31200   0.981E-02
   1 F= -.44010124E+03 E0= -.44010124E+03  d E =0.000000E+00
  in kB     -13.85722   -13.56281   -14.05044     9.65578    -0.23697    -2.10708
  largest force 11.3 meV/Å
point 9
DAV:  22    -0.440082352872E+03   -0.34978E-06   -0.15083E-05 54450   0.490E-02
   1 F= -.44008235E+03 E0= -.44008235E+03  d E =0.000000E+00
  in kB     -10.22704   -11.02280    -8.22066    12.54731    -0.65512     2.21760
  largest force 130.6 meV/Å
point 10
DAV:  21    -0.440101311046E+03   -0.65222E-07   -0.13603E-05 54090   0.110E-01
   1 F= -.44010131E+03 E0= -.44010131E+03  d E =0.000000E+00
  in kB     -13.40688   -13.11995   -13.45223     9.86642    -0.22711    -1.77337
  largest force 11.8 meV/Å
point 11
DAV:  21    -0.440097578196E+03    0.13002E-05   -0.13402E-06 30900   0.303E-02
   1 F= -.44009758E+03 E0= -.44009758E+03  d E =0.000000E+00
  in kB     -13.14304   -13.07393   -12.79422    10.88953    -0.23314     0.17469
  largest force 37.5 meV/Å
point 12
DAV:  20    -0.440101159806E+03    0.44874E-06   -0.16288E-06 30255   0.491E-02
   1 F= -.44010116E+03 E0= -.44010116E+03  d E =0.000000E+00
  in kB     -13.41547   -13.08663   -13.35580    10.12572    -0.22727    -1.22598
  largest force 16.3 meV/Å
point 13
DAV:  17    -0.440101374203E+03    0.24617E-06   -0.25563E-06 30720   0.281E-02
   1 F= -.44010137E+03 E0= -.44010137E+03  d E =0.000000E+00
  in kB     -13.66383   -13.31844   -13.69680     9.95101    -0.22306    -1.64641
  largest force 8.7 meV/Å
point 14
DAV:  15    -0.440101364211E+03    0.16432E-06   -0.70445E-06 37230   0.764E-02
   1 F= -.44010136E+03 E0= -.44010136E+03  d E =0.000000E+00
  in kB     -13.72778   -13.34670   -13.90331    10.03561    -0.21266    -1.52903
  largest force 24.8 meV/Å
point 15
DAV:  14    -0.440101376735E+03   -0.11390E-05   -0.15773E-05 59250   0.125E-01
   1 F= -.44010138E+03 E0= -.44010138E+03  d E =0.000000E+00
  in kB     -13.71900   -13.39244   -13.80882     9.93769    -0.30068    -1.65775
  largest force 25.9 meV/Å
point 16
DAV:  17    -0.440101005459E+03    0.17743E-06   -0.54779E-06 36030   0.358E-02
   1 F= -.44010101E+03 E0= -.44010101E+03  d E =0.000000E+00
  in kB     -12.91459   -12.68362   -12.91472     9.84815    -0.01683    -1.68377
  largest force 20.3 meV/Å
point 17
DAV:  41    -0.440101362779E+03   -0.11324E-05   -0.48599E-06 42705   0.574E-02
   1 F= -.44010136E+03 E0= -.44010136E+03  d E =0.000000E+00
  in kB      -9.87460    -9.53913    -9.93442     9.94747    -0.22622    -1.64523
  largest force 5.9 meV/Å
point 18
DAV:  16    -0.440101401644E+03    0.10871E-05   -0.21532E-06 30360   0.604E-02
   1 F= -.44010140E+03 E0= -.44010140E+03  d E =0.000000E+00
  in kB     -13.75885   -13.38672   -13.91727     9.95299    -0.20462    -1.56981
  largest force 13.8 meV/Å
point 19
DAV:  14    -0.440101373288E+03    0.35815E-06   -0.78196E-06 47145   0.129E-01
   1 F= -.44010137E+03 E0= -.44010137E+03  d E =0.000000E+00
  in kB     -13.59670   -13.25250   -13.78490     9.89429    -0.30803    -1.67258
  largest force 14.4 meV/Å
point 20
DAV:  14    -0.440101360370E+03   -0.69590E-06   -0.71901E-06 43305   0.115E-01
   1 F= -.44010136E+03 E0= -.44010136E+03  d E =0.000000E+00
  in kB     -13.14096   -12.81361   -13.27704     9.91862    -0.14408    -1.66859
  largest force 12.7 meV/Å
point 21
DAV:  14    -0.440101372189E+03    0.54114E-06   -0.24894E-06 28185   0.720E-02
   1 F= -.44010137E+03 E0= -.44010137E+03  d E =0.000000E+00
  in kB     -13.54990   -13.20845   -13.60566     9.94667    -0.22534    -1.64796
  largest force 13.7 meV/Å
point 22
DAV:  14    -0.440101372906E+03   -0.71959E-07   -0.76173E-07 27000   0.122E-02
   1 F= -.44010137E+03 E0= -.44010137E+03  d E =0.000000E+00
  in kB     -13.69684   -13.35702   -13.74028     9.94889    -0.22336    -1.64835
  largest force 14.4 meV/Å
point 23
DAV:  57    -0.440101372130E+03   -0.27144E-06   -0.10324E-06 28860   0.344E-02
   1 F= -.44010137E+03 E0= -.44010137E+03  d E =0.000000E+00
  in kB     -13.27321   -12.93370   -13.30258     9.94885    -0.22419    -1.64788
  largest force 5.4 meV/Å
point 24
DAV:  14    -0.440101372963E+03   -0.12004E-06   -0.56687E-07 27000   0.120E-02
   1 F= -.44010137E+03 E0= -.44010137E+03  d E =0.000000E+00
  in kB     -13.76919   -13.42895   -13.80990     9.94878    -0.22528    -1.64802
  largest force 14.1 meV/Å
point 25
DAV:  14    -0.440101372868E+03   -0.37136E-07   -0.30195E-07 27000   0.751E-03
   1 F= -.44010137E+03 E0= -.44010137E+03  d E =0.000000E+00
  in kB     -13.71394   -13.37227   -13.75332     9.94871    -0.22502    -1.64807
  largest force 10.2 meV/Å
```

Less the offset, the relaxed stress is -0.021 -0.027 0.042 0.014 -0.135 1.070 GPa, and the opposite strain's -0.010 -0.044 -0.006 0.023 0.165 -0.995. Half their difference is -0.006 0.008 0.024 -0.004 -0.150 1.032 GPa. Doubled, that is -0.012 0.017 0.047 -0.008 -0.300 2.065 GPa, against the whole strain's -0.001 0.015 0.032 -0.010 -0.367 2.059. The difference has a part of 0.0020 GPa that is common to the three normal stresses, and at most 0.0669 GPa besides. The first is read as noise in the pressure, which any strain would have, and over a normal strain of 2% it is 0.10 GPa in a constant. The second holds noise as well as any curvature, and over the whole strain's smallest component, 3%, it is 2.23 GPa.

### The tensor

A least-squares fit of a tensor with the crystal's symmetry to all these stresses has 15 to spare. It leaves at most 0.63 GPa unexplained in a constant, and a standard deviation of 0.36 GPa. With the atoms relaxed it is, in GPa:

```
   217.2     88.2     60.3     -4.7     -1.6     -0.2
    88.2    243.8     64.8      3.4      0.4      0.3
    60.3     64.8    133.3      8.4     -0.6      0.9
    -4.7      3.4      8.4     35.9      0.5     -0.5
    -1.6      0.4     -0.6      0.5      4.8    -12.0
    -0.2      0.3      0.9     -0.5    -12.0     68.6
```

With the atoms clamped it is:

```
   250.8     97.3     86.1    -15.9     -1.2     -3.3
    97.3    264.1     87.2     -6.2     -0.3     -3.1
    86.1     87.2    226.3     -8.7     -0.3     -2.8
   -15.9     -6.2     -8.7     60.7      0.0     -0.5
    -1.2     -0.3     -0.3      0.0     58.7      2.0
    -3.3     -3.1     -2.8     -0.5      2.0     83.4
```

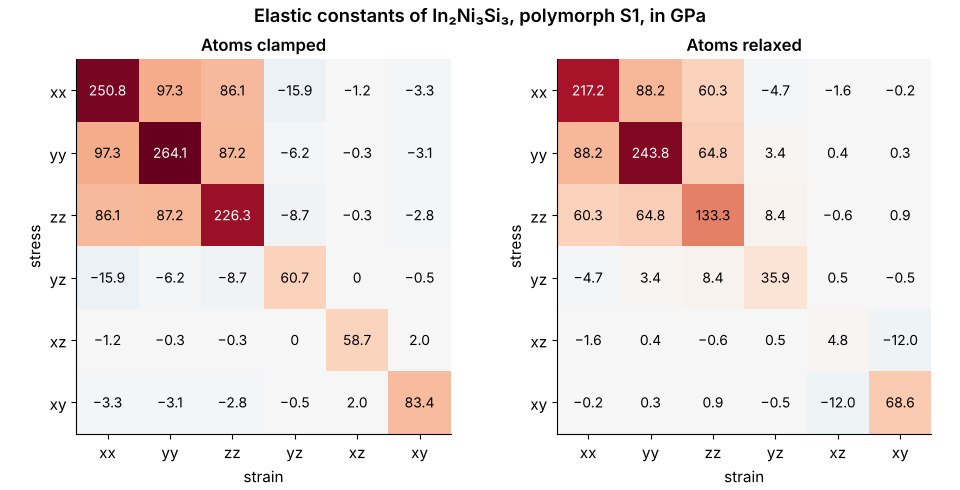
The elastic constants of polymorph S1 in GPa, with the atoms carried along by the strain (left) and after they relax (right). The atoms' own relaxation lowers the six diagonal constants by 8 to 92%.

The error bar of a constant is taken as the root of the summed squares of the fit's scatter and the change with the size of the strain, which is √(0.36² + 2.23²) = 2.26 GPa. A constant with an index of 1, 2 or 3 also has the noise in the pressure, which makes √(2.26² + 0.10²) = 2.26 GPa. It covers those alone, as far as the runs here test them. It leaves out the k-mesh, which wasn't tested, the cutoff, the Fourier grids, the limit on forces, the stress left in the unstrained cell, the functional's error and the effect of temperature.

A crystal is mechanically stable if every strain costs energy, which needs all six eigenvalues to be positive in Kelvin's form, where each shear's row and column is multiplied by √2. They are 5.1, 66.5, 102.2, 141.7, 142.4 and 355.1 GPa. It is mechanically stable, since the tensor's least eigenvalue is 5.1 GPa, for a strain in the proportions ε₅ = 1, ε₆ = 0.18. This tests uniform strains only. The atoms relax within each strained cell's own size and symmetry, so an unstable vibration need not show.

In 5 of the 15 cells, the unstrained one among them, the relaxation stopped above the limit on forces, at up to 15 meV/Å.

For 1 of the 6 strains the energies don't confirm the stiffness from the stresses, and differ from it by up to 4 GPa.

Its stability has little margin, since 147 of 1,000 tensors drawn with the error bars as standard deviations are unstable.

### A polycrystal's moduli

The compliance is the tensor's inverse. In 1/TPa it is:

```
    5.85    -1.63    -1.93     1.34     3.36     0.65
   -1.63     5.17    -1.77    -0.26    -2.17    -0.39
   -1.93    -1.77     9.39    -2.31     1.07     0.04
    1.34    -0.26    -2.31    28.63    -3.91    -0.43
    3.36    -2.17     1.07    -3.91   380.91    66.66
    0.65    -0.39     0.04    -0.43    66.66    26.24
```

Voigt's bound gives every grain the same strain. With A = C₁₁ + C₂₂ + C₃₃ = 594.3, B = C₁₂ + C₁₃ + C₂₃ = 213.3 and D = C₄₄ + C₅₅ + C₆₆ = 109.3 GPa, the bulk modulus is (A + 2B)/9 = 113.4 GPa and the shear modulus (A − B + 3D)/15 = 47.3 GPa. Reuss's bound gives every grain the same stress. The same sums of the compliance are A′ = 20.41, B′ = -5.33 and D′ = 435.78 per TPa, so the bulk modulus is 1/(A′ + 2B′) = 102.5 GPa and the shear modulus 15/(4A′ − 4B′ + 3D′) = 10.6 GPa.

Hill's means of the two bounds are K = 108.0 GPa and G = 28.9 GPa. Young's modulus is then 9KG/(3K + G) = 79.7 GPa, and Poisson's ratio (3K − 2G)/(6K + 2G) = 0.377. The universal index of anisotropy comes from the ratios of the bounds, as 5 × 47.261/10.636 + 113.435/102.495 − 6 = 17.32, where an isotropic solid has 0. The bounds are so far apart that the means are only a rough guide.

Pugh's ratio K/G is 3.73. The larger it is, the more easily the crystal shears for its resistance to compression.

### How it depends on direction

Written with four indices, C_ijkl is the entry of Voigt's matrix, and S_ijkl is that of the compliance above, halved for each of its two pairs of indices that is a shear. Along a unit vector n, Young's modulus is 1/(S_ijkl n_i n_j n_k n_l), and the linear compressibility, by which a pressure shortens that direction, is S_ijkk n_i n_j. The shear modulus and Poisson's ratio also depend on a second direction at right angles, so the table has their ranges. The squares of the three sound speeds are the eigenvalues of C_ijkl n_j n_l over the density. The directions are those of the conventional cell.

| direction | Young's modulus (GPa) | linear compressibility (1/TPa) | shear modulus (GPa) | Poisson's ratio | sound speeds (km/s) |
| --- | --- | --- | --- | --- | --- |
| [1 0 0] | 171.6 | 2.27 | 2.5 to 70.8 | 0.18 to 0.43 | 0.62, 3.24, 5.68 |
| [0 1 0] | 193.5 | 1.77 | 34.9 to 38.5 | 0.14 to 0.52 | 2.30, 3.19, 6.01 |
| [0 0 1] | 107.4 | 5.66 | 2.6 to 34.6 | 0.15 to 0.24 | 0.75, 2.28, 4.48 |
| [1 1 0] | 126.0 | 2.12 | 6.1 to 71.1 | -1.14 to 1.87 | 1.85, 3.25, 5.87 |
| [1 −1 0] | 117.4 | 1.81 | 6.0 to 71.1 | -1.15 to 1.94 | 1.85, 3.25, 5.86 |
| [1 0 1] | 56.1 | 5.89 | 2.8 to 35.0 | 0.02 to 0.65 | 1.06, 2.30, 4.44 |
| [1 0 −1] | 69.4 | 5.30 | 2.8 to 35.1 | 0.01 to 0.62 | 0.99, 2.31, 4.46 |
| [0 1 1] | 113.4 | 5.29 | 2.5 to 35.4 | 0.18 to 0.22 | 0.63, 2.37, 4.58 |
| [0 1 −1] | 98.1 | 5.81 | 2.8 to 37.2 | 0.12 to 0.31 | 1.15, 2.38, 4.38 |
| [1 1 1] | 58.8 | 5.52 | 2.8 to 35.6 | 0.11 to 0.56 | 0.97, 2.38, 4.54 |
| [1 1 −1] | 68.3 | 5.46 | 3.0 to 37.7 | -0.18 to 0.80 | 1.28, 2.42, 4.37 |
| [1 −1 1] | 55.5 | 6.03 | 3.0 to 37.7 | -0.18 to 0.84 | 1.32, 2.42, 4.35 |
| [1 −1 −1] | 71.6 | 4.94 | 2.7 to 35.7 | 0.11 to 0.53 | 0.92, 2.39, 4.55 |

Over all directions, given as Cartesian unit vectors, Young's modulus runs from 9.7 GPa along (0.71, 0.12, 0.70) to 194.1 GPa along (0.03, 1.00, 0.02), and the linear compressibility runs from 1.48 per TPa along (-0.51, 0.82, 0.26) to 6.10 per TPa along (0.28, -0.13, 0.95). The shear modulus runs from 2.5 to 71.4 GPa, and Poisson's ratio from -1.43 to 2.26. For some directions of pull it widens sideways, with a negative Poisson's ratio.

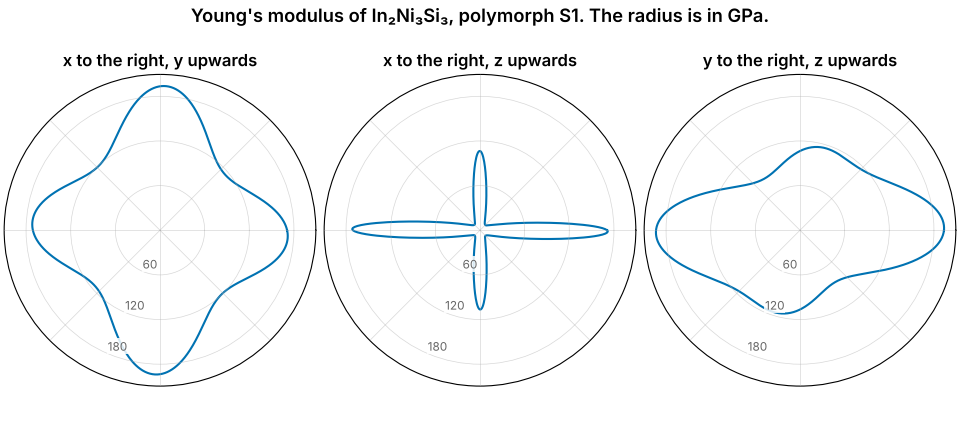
Young's modulus of polymorph S1 along each direction in the three Cartesian planes. An isotropic solid would give three equal circles. Over all directions, in these planes or not, it runs from 9.7 to 194.1 GPa.

### Sound and the Debye temperature

With the standard atomic masses, the cell's 1959.88 u in 482.57 Å³ make a density ρ of 6.744 g/cm³. In a polycrystal the longitudinal speed is √((K + 4G/3)/ρ) = 4.662 km/s and the transverse √(G/ρ) = 2.072 km/s. With these as v_l and v_t, Debye's mean speed is v = [(2/v_t³ + 1/v_l³)/3]^(−1/3) = 2.338 km/s. Averaging the single crystal's own 1/v³ over directions gives 2.141 km/s instead. With 32 atoms in the cell, Debye's wave number is k_D = (6π² N/V)^(1/3) = 1.5777 per Å, and the Debye temperature is ħ k_D v/k_B = 282 K. It governs the lattice's heat capacity at low temperatures, and ignores the optical branches.

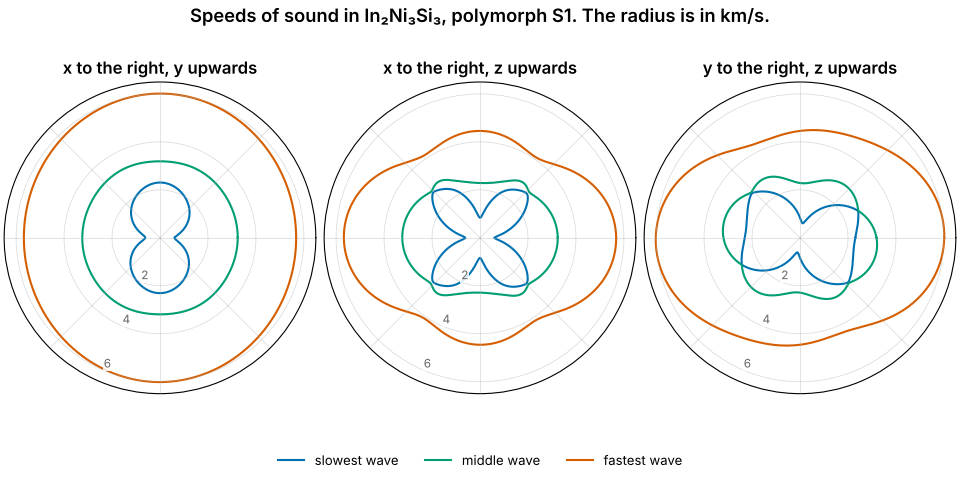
The phase speeds of the three sound waves of polymorph S1 along each direction in the three Cartesian planes. In these planes the slowest falls to 0.61 km/s, and the fastest reaches 6.02 km/s.

For error bars, the working above was repeated on 1,000 tensors. In each, every independent constant was shifted by a Gaussian draw with a standard deviation of 2.26 GPa. The noise in the pressure, 0.10 GPa, was drawn once for all the constants whose indices are both at most 3, and separately for each that has one such index. 147 of those tensors were unstable, and were left out. Half the range that holds the middle 68% of the results gives K = 108.0 ± 1.3 GPa, G = 28.9 ± 3.3 GPa, a Young's modulus of 79.7 ± 8.4 GPa, a Poisson's ratio of 0.377 ± 0.012, a longitudinal speed of 4.66 ± 0.08 km/s, a transverse speed of 2.07 ± 0.12 km/s and a Debye temperature of 282 ± 16 K. These leave out the uncertainty of Hill's mean itself, which the bounds put within ±5.5 GPa for K and ±18.3 GPa for G.

### Films

A film that is held to a substrate has an equal strain e in its plane and no stress on its faces. Its energy per volume is M e², where M is the plane's biaxial modulus, and its strain along the normal is proportional to e. The tensor gives these for the low-index planes:

| plane | biaxial modulus (GPa) | normal strain over e | energy at a misfit of 2% (meV/atom) |
| --- | --- | --- | --- |
| (1 0 0) | 202.3 | -0.69 | 7.6 |
| (0 1 0) | 187.6 | -0.63 | 7.1 |
| (0 0 1) | 258.3 | -0.96 | 9.7 |
| (1 1 0) | 184.5 | -0.70 | 6.9 |
| (1 0 1) | 156.8 | -1.12 | 5.9 |
| (1 0 −1) | 154.3 | -1.12 | 5.8 |
| (1 −1 0) | 183.9 | -0.71 | 6.9 |
| (0 1 1) | 185.5 | -0.64 | 7.0 |
| (0 1 −1) | 185.0 | -0.70 | 7.0 |
| (1 1 1) | 164.3 | -0.85 | 6.2 |
| (1 1 −1) | 197.3 | -0.64 | 7.4 |
| (1 −1 1) | 199.0 | -0.64 | 7.5 |
| (1 −1 −1) | 162.6 | -0.87 | 6.1 |

### How far to trust it

These are the constants of a perfect crystal at 0 K without vibrations. Warming usually softens a crystal, and pores soften a polycrystal much more. No error bar here covers the functional's own error.

## Compression and biaxial strain of In2Ni3Si3, polymorph S1

The elastic constants hold for small strains. These calculations go further, to see how the crystal stiffens under pressure, which of its bonds give way, and what it would cost to hold it to a substrate.

### The set-up

The settings and the unstrained structure are those of the elastic constants: VASP with plane waves up to 600 eV and r²SCAN+rVV10, in a cell of 32 atoms with a 11×9×2 k-mesh. In this calculation the cell at rest has no gap, so every cell's levels are filled by linear tetrahedra, whether or not its distortion opens one. There is no spin polarisation or spin–orbit coupling. Normal stresses first have the finite basis's offset taken off, which the strained cells put at 1.381 GPa, with tension positive, times the unstrained volume over the cell's own. The unstrained cell keeps a stress of 0.025 -0.019 0.005 0.006 0.075 0.044 GPa, with tension positive and in the order xx, yy, zz, yz, xz, xy. All pressures, stresses and energies here are counted from the unstrained cell's. A relaxation starts from a guess in the open learned potential PET-OMat, as far as that stays near the start, and DFT takes it to forces under 10 meV/Å, or 20 after eight points. One that doesn't get there may end by repeating its best geometry. For each point the listings have VASP's last cycle, its energy in eV and its stress, and then the largest force. The stress is in kbar, in the order xx, yy, zz, xy, yz, zx, and is positive in compression, so a tenth of the mean of the first three is a pressure in GPa. The unstrained cell's last point was:

```
DAV:  14    -0.440121621043E+03   -0.10249E-06   -0.33389E-07 28035   0.106E-02
   1 F= -.44012162E+03 E0= -.44012162E+03  d E =0.000000E+00
  in kB     -14.05661   -13.61769   -13.86350    -0.44407    -0.06064    -0.75074
```

### Under pressure

At each pressure the cell and the atoms relax to the least enthalpy, E + PV. The cell keeps its atoms and whatever symmetry it has, so a transition that needs a larger or less symmetric one would not show. Space groups are those found within 0.01 Å.

At a target of 1.50 GPa the points were:

```
point 1
DAV:  49    -0.440073732298E+03    0.14531E-05   -0.11698E-05 53130   0.614E-02
   1 F= -.44007373E+03 E0= -.44007373E+03  d E =0.000000E+00
  in kB       0.21698     0.53577     2.35495    -0.42133    -1.50055    -0.75203
  largest force 38.4 meV/Å
point 2
DAV:  19    -0.440092016563E+03   -0.13346E-05   -0.33246E-06 35520   0.429E-02
   1 F= -.44009202E+03 E0= -.44009202E+03  d E =0.000000E+00
  in kB       0.86144     1.56803     0.19846    -0.45771     0.47044    -0.79572
  largest force 22.3 meV/Å
point 3
DAV:  17    -0.440089928276E+03    0.61384E-06   -0.12897E-06 28095   0.344E-02
   1 F= -.44008993E+03 E0= -.44008993E+03  d E =0.000000E+00
  in kB       0.75868     1.09650     0.80549    -0.43768    -0.04861    -0.75091
  largest force 4.6 meV/Å
```

The last point's cell, positions and forces are:

```
  volume of cell :      475.92
      direct lattice vectors                 reciprocal lattice vectors
     3.758081299 -0.007872432 -0.047933886     0.266040948 -0.000849875 -0.003959616
     0.015099511  4.728066318 -0.000297169     0.000318636  0.211501325 -0.009754460
     0.402509407  1.234446821 26.779073720     0.000476210  0.000000826  0.037335395

 POSITION                                       TOTAL-FORCE (eV/Angst)
 -----------------------------------------------------------------------------------
      3.08816      1.62903     17.83991         0.000188      0.000863     -0.000306
      1.08753      4.32562      8.89094        -0.000188     -0.000863      0.000306
      2.97957      2.11882     10.17753         0.000086     -0.000040     -0.000744
      1.19612      3.83582     16.55331        -0.000086      0.000040      0.000744
      3.06577      5.17531     15.40412        -0.000081     -0.001349     -0.002661
      1.10992      0.77933     11.32672         0.000081      0.001349      0.002661
      1.06037      2.07852      7.40644        -0.000138     -0.000908      0.000704
      3.11532      3.87612     19.32440         0.000138      0.000908     -0.000704
      1.24868      1.66741     20.65665         0.000017      0.001845      0.000403
      2.92701      4.28723      6.07419        -0.000017     -0.001845     -0.000403
      1.02370      0.89556      4.95967        -0.000381      0.000132     -0.003121
      3.15199      5.05908     21.77117         0.000381     -0.000132      0.003121
      1.18673      1.43559     16.35101         0.000077      0.003404      0.000339
      2.98896      4.51905     10.37983        -0.000077     -0.003404     -0.000339
      1.22256      2.75410     18.60038        -0.001713      0.001542      0.002067
      1.23037      5.11766     18.59208        -0.000852      0.003665     -0.002570
      1.11744      3.05937     11.24212        -0.000012      0.000848      0.001764
      3.05825      2.89527     15.48872         0.000012     -0.000848     -0.001764
      2.91816      1.87301      5.89445        -0.000764      0.000334     -0.000394
      1.25753      4.08163     20.83639         0.000764     -0.000334      0.000394
      2.95313      3.20054      8.13047         0.001713     -0.001542     -0.002067
      2.94532      0.83698      8.13876         0.000852     -0.003665      0.002570
      3.14336      2.61480     21.59041         0.000506      0.003855      0.002485
      1.03233      3.33984      5.14044        -0.000506     -0.003855     -0.002485
      3.02323      4.04720     12.95490        -0.000211     -0.001948     -0.000095
      1.15246      1.90744     13.77595         0.000211      0.001948      0.000095
      2.83112      1.26936      0.40669        -0.000027     -0.000086      0.001864
      1.34457      4.68528     26.32416         0.000027      0.000086     -0.001864
      1.29058      3.57814     23.46333        -0.000291      0.000233     -0.000552
      0.99825      4.53926      2.43496         0.000198     -0.004316      0.001544
      2.88511      2.37650      3.26751         0.000291     -0.000233      0.000552
      3.17744      1.41538     24.29589        -0.000198      0.004316     -0.001544
 -----------------------------------------------------------------------------------
    total drift:                               -0.000000      0.000000     -0.000000
```

At a target of 4.00 GPa the points were:

```
point 1
DAV:  22    -0.439872061318E+03    0.98049E-06   -0.27951E-06 35085   0.519E-02
   1 F= -.43987206E+03 E0= -.43987206E+03  d E =0.000000E+00
  in kB      23.54058    23.13532    27.08763    -0.42352    -3.06719    -0.68782
  largest force 79.2 meV/Å
point 2
DAV:  21    -0.439910297894E+03   -0.12615E-05   -0.42597E-06 38400   0.390E-02
   1 F= -.43991030E+03 E0= -.43991030E+03  d E =0.000000E+00
  in kB      25.78563    28.64370    26.40707    -0.43152     1.34343    -0.76975
  largest force 65.8 meV/Å
point 3
DAV:  21    -0.439930516701E+03    0.11935E-05   -0.15840E-06 31740   0.465E-02
   1 F= -.43993052E+03 E0= -.43993052E+03  d E =0.000000E+00
  in kB      25.49458    25.80865    25.19997    -0.47651     0.29439    -0.78216
  largest force 18.5 meV/Å
point 4
DAV:  22    -0.439927622687E+03   -0.66383E-06   -0.18218E-06 30075   0.261E-02
   1 F= -.43992762E+03 E0= -.43992762E+03  d E =0.000000E+00
  in kB      25.88850    26.26348    26.15665    -0.45337    -0.15540    -0.75164
  largest force 24.8 meV/Å
point 5
DAV:  20    -0.439927892438E+03    0.12283E-05   -0.16934E-06 29580   0.245E-02
   1 F= -.43992789E+03 E0= -.43992789E+03  d E =0.000000E+00
  in kB      25.56072    25.95890    25.76812    -0.43624    -0.06037    -0.74774
  largest force 8.4 meV/Å
```

The last point's cell, positions and forces are:

```
  volume of cell :      466.26
      direct lattice vectors                 reciprocal lattice vectors
     3.738300841 -0.007889364 -0.048326092     0.267448518 -0.000848987 -0.003937473
     0.014994049  4.707769965  0.003377747     0.000318487  0.212420987 -0.010041516
     0.393955317  1.251596693 26.489116083     0.000487886 -0.000028636  0.037745451

 POSITION                                       TOTAL-FORCE (eV/Angst)
 -----------------------------------------------------------------------------------
      3.06911      1.64411     17.66774         0.000028      0.001037      0.000413
      1.07814      4.30736      8.77643        -0.000028     -0.001037     -0.000413
      2.96032      2.11121     10.05462         0.000076      0.000117      0.001446
      1.18693      3.84027     16.38954        -0.000076     -0.000117     -0.001446
      3.04652      5.17210     15.24538         0.000172      0.001121      0.001116
      1.10073      0.77938     11.19879        -0.000172     -0.001121     -0.001116
      1.05090      2.06831      7.29671        -0.000064     -0.000944     -0.000796
      3.09635      3.88317     19.14746         0.000064      0.000944      0.000796
      1.23941      1.68248     20.47359        -0.000038      0.000616     -0.001138
      2.90784      4.26899      5.97058         0.000038     -0.000616      0.001138
      1.01424      0.89326      4.86175        -0.000073     -0.000938     -0.002979
      3.13301      5.05822     21.58242         0.000073      0.000938      0.002979
      1.17760      1.45107     16.18726        -0.000299      0.001287     -0.000182
      2.96965      4.50041     10.25691         0.000299     -0.001287      0.000182
      1.21353      2.76508     18.42838        -0.000538     -0.003604     -0.005144
      1.22119      5.11876     18.42126        -0.000216     -0.006756      0.004940
      1.10819      3.05005     11.12144         0.000176      0.001210     -0.001978
      3.03906      2.90143     15.32273        -0.000176     -0.001210      0.001978
      2.89874      1.86674      5.78906         0.000209      0.004584     -0.004543
      1.24851      4.08474     20.65511        -0.000209     -0.004584      0.004543
      2.93372      3.18640      8.01578         0.000538      0.003604      0.005144
      2.92606      0.83272      8.02291         0.000216      0.006756     -0.004940
      3.12446      2.62646     21.41831        -0.000520     -0.007187      0.001077
      1.02279      3.32501      5.02586         0.000520      0.007187     -0.001077
      3.00399      4.04122     12.81780         0.000117      0.000981      0.001238
      1.14326      1.91025     13.62636        -0.000117     -0.000981     -0.001238
      2.81548      1.26881      0.38406        -0.000025      0.000210      0.001257
      1.33177      4.68267     26.06011         0.000025     -0.000210     -0.001257
      1.28129      3.58345     23.26164        -0.000167     -0.003706     -0.002589
      0.98982      4.51885      2.37990         0.000050     -0.000079     -0.001207
      2.86596      2.36803      3.18252         0.000167      0.003706      0.002589
      3.15743      1.43262     24.06427        -0.000050      0.000079      0.001207
 -----------------------------------------------------------------------------------
    total drift:                                0.000000      0.000000      0.000000
```

At a target of 7.00 GPa the points were:

```
point 1
DAV:  22    -0.439513140608E+03   -0.36121E-06   -0.12406E-06 31635   0.255E-02
   1 F= -.43951314E+03 E0= -.43951314E+03  d E =0.000000E+00
  in kB      53.14288    51.27133    55.98822    -0.43247    -3.95591    -0.69073
  largest force 97.4 meV/Å
point 2
DAV:  21    -0.439555616764E+03    0.74771E-06   -0.99283E-07 31545   0.308E-02
   1 F= -.43955562E+03 E0= -.43955562E+03  d E =0.000000E+00
  in kB      54.55483    57.84627    55.70887    -0.36296    -0.02571    -0.65709
  largest force 93.6 meV/Å
point 3
DAV:  38    -0.439570915873E+03   -0.12458E-05   -0.12038E-06 27225   0.166E-02
   1 F= -.43957092E+03 E0= -.43957092E+03  d E =0.000000E+00
  in kB      55.38170    56.26555    55.42981    -0.45682    -0.21818    -0.73497
  largest force 27.1 meV/Å
point 4
DAV:  22    -0.439582263188E+03   -0.44559E-06   -0.48544E-06 41835   0.402E-02
   1 F= -.43958226E+03 E0= -.43958226E+03  d E =0.000000E+00
  in kB      54.97732    54.57578    55.65515    -0.47211    -0.15034    -0.77578
  largest force 21.6 meV/Å
point 5
DAV:  20    -0.439577978713E+03    0.36959E-06   -0.47653E-06 42915   0.623E-02
   1 F= -.43957798E+03 E0= -.43957798E+03  d E =0.000000E+00
  in kB      55.06463    55.55075    55.23680    -0.43427    -0.10591    -0.75103
  largest force 5.9 meV/Å
point 6
DAV:  17    -0.439578168196E+03    0.13581E-05   -0.21706E-06 27750   0.516E-02
   1 F= -.43957817E+03 E0= -.43957817E+03  d E =0.000000E+00
  in kB      55.02958    55.35162    55.18701    -0.44221    -0.08798    -0.74702
  largest force 19.8 meV/Å
point 7
DAV:  21    -0.439571905460E+03    0.27978E-06   -0.13523E-06 30420   0.308E-02
   1 F= -.43957191E+03 E0= -.43957191E+03  d E =0.000000E+00
  in kB      55.59659    56.02386    56.20088    -0.41973     0.04596    -0.78203
  largest force 29.7 meV/Å
point 8
DAV:  20    -0.439578465187E+03    0.11588E-06   -0.72302E-06 43035   0.250E-02
   1 F= -.43957847E+03 E0= -.43957847E+03  d E =0.000000E+00
  in kB      55.10427    55.46061    55.26214    -0.47468     0.00064    -0.74651
  largest force 23.2 meV/Å
point 9
DAV:  24    -0.439560105996E+03    0.88513E-06   -0.10110E-06 31545   0.180E-02
   1 F= -.43956011E+03 E0= -.43956011E+03  d E =0.000000E+00
  in kB      54.56514    55.06555    54.82147    -0.33309    -0.38914    -0.74176
  largest force 91.0 meV/Å
point 10
DAV:  21    -0.439578466236E+03    0.32708E-06   -0.95568E-07 31545   0.185E-02
   1 F= -.43957847E+03 E0= -.43957847E+03  d E =0.000000E+00
  in kB      55.04150    55.40642    55.20311    -0.47485    -0.03002    -0.74222
  largest force 16.8 meV/Å
point 11
DAV:  20    -0.439573785697E+03   -0.57832E-06   -0.46585E-06 37155   0.203E-02
   1 F= -.43957379E+03 E0= -.43957379E+03  d E =0.000000E+00
  in kB      55.47147    55.65526    55.67499    -0.45764    -0.00958    -0.73800
  largest force 5.5 meV/Å
```

The last point's cell, positions and forces are:

```
  volume of cell :      455.88
      direct lattice vectors                 reciprocal lattice vectors
     3.717837525 -0.007704241 -0.047415650     0.268920649 -0.000863198 -0.004008622
     0.015201460  4.686693273  0.010587926     0.000308033  0.213392822 -0.010520025
     0.394105939  1.289149651 26.161219036     0.000487278 -0.000087928  0.038221511

 POSITION                                       TOTAL-FORCE (eV/Angst)
 -----------------------------------------------------------------------------------
      3.05270      1.65406     17.47479         0.000188     -0.001735      0.001855
      1.07444      4.31408      8.64961        -0.000188      0.001735     -0.001855
      2.94598      2.12436      9.91806        -0.000105     -0.000173      0.001798
      1.18116      3.84377     16.20633         0.000105      0.000173     -0.001798
      3.03099      5.16930     15.07060         0.000570      0.001676      0.003287
      1.09616      0.79883     11.05379        -0.000570     -0.001676     -0.003287
      1.04761      2.08547      7.17556        -0.000124      0.000877      0.000637
      3.07954      3.88266     18.94883         0.000124     -0.000877     -0.000637
      1.23195      1.68866     20.26592         0.000117     -0.000305     -0.000037
      2.89519      4.27948      5.85848        -0.000117      0.000305      0.000037
      1.01187      0.92216      4.75527        -0.000001     -0.000748      0.000270
      3.11527      5.04597     21.36912         0.000001      0.000748     -0.000270
      1.17197      1.46566     16.00282        -0.000204     -0.003384     -0.003696
      2.95518      4.50248     10.12157         0.000204      0.003384      0.003696
      1.20721      2.76923     18.23376        -0.000123     -0.000328     -0.000756
      1.21513      5.11233     18.23194        -0.000018      0.000297     -0.000281
      1.10385      3.06073     10.98230         0.000034     -0.003057     -0.001830
      3.02330      2.90741     15.14210        -0.000034      0.003057      0.001830
      2.88588      1.89183      5.67227         0.000105      0.005057      0.002099
      1.24126      4.07631     20.45212        -0.000105     -0.005057     -0.002099
      2.91993      3.19890      7.89064         0.000123      0.000328      0.000756
      2.91201      0.85580      7.89246         0.000018     -0.000297      0.000281
      3.10676      2.62484     21.22936         0.000875      0.000861      0.001693
      1.02039      3.34330      4.89504        -0.000875     -0.000861     -0.001693
      2.98886      4.04545     12.66489         0.000695      0.003033     -0.000256
      1.13829      1.92269     13.45950        -0.000695     -0.003033      0.000256
      2.80040      1.27220      0.36333         0.000598     -0.000332     -0.001021
      1.32674      4.69594     25.76106        -0.000598      0.000332      0.001021
      1.27348      3.57825     23.03405         0.000117     -0.000826      0.001752
      0.98702      4.52562      2.32023        -0.000131      0.003006     -0.003955
      2.85367      2.38989      3.09034        -0.000117      0.000826     -0.001752
      3.14012      1.44252     23.80416         0.000131     -0.003006      0.003955
 -----------------------------------------------------------------------------------
    total drift:                               -0.000000      0.000000     -0.000000
```

Together, the points are:

| pressure (GPa) | volume (Å³/atom) | energy (meV/atom) | a, b, c (Å) | space group | In–Si (Å) | Ni–Si (Å) |
| --- | --- | --- | --- | --- | --- | --- |
| 0.000 | 15.080 | 0.00 | 3.7706, 4.7407, 27.0208 | P-1 | 2.9372 | 2.3789 |
| 1.493 | 14.872 | 0.99 | 3.7584, 4.7281, 26.8105 | P-1 | 2.9241 | 2.3730 |
| 4.009 | 14.571 | 6.05 | 3.7386, 4.7078, 26.5216 | P-1 | 2.9024 | 2.3629 |
| 7.025 | 14.246 | 17.12 | 3.7181, 4.6867, 26.1959 | P-1 | 2.8803 | 2.3522 |

By 7.03 GPa the crystal's lengths have changed by -1.88% on average, and its mean bond lengths by -1.94% for In–Si and -1.12% for Ni–Si. The columns of bonds follow the same pairs of atoms at every pressure, those that at rest are within 1.2 times an atom's nearest distance and under 1 Å longer than the sum of the covalent radii, or else under 1.1 times that sum, counting only a cation's distances to anions.

The Birch–Murnaghan equation of third order is P = (3K/2)(x⁷ − x⁵)[1 + (3/4)(K′ − 4)(x² − 1)], with x = (V₀/V)^(1/3). With V₀ held at 15.080 Å³/atom, a fit to 4 points gives K = 105.4 ± 2.0 GPa and K′ = 5.61 ± 0.75, where the error bars are the standard errors of the fit. It returns the pressures 0.000 1.520 3.989 7.031 GPa, and misses none by more than 0.027. A single crystal under pressure has the same stress everywhere, so K should equal Reuss's bound from the elastic tensor, which is 102.5 GPa.

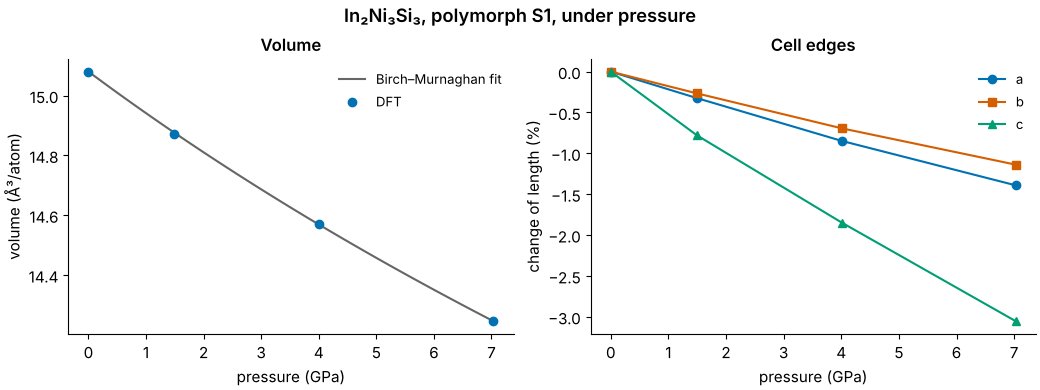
The volume of polymorph S1 against pressure (left), and the change in its cell's edges (right). That is the conventional P-1 cell of these runs, whose a, b and c at rest are 3.77, 4.74 and 27.02 Å. At 7.03 GPa the volume is 5.5% smaller than at rest.

### As a strained film

The (0 0 1) planes are the lattice's most widely spaced, with the normal (0.01, 0.00, 1.00), and are the one orientation tried for a film. That plane is stretched or squeezed equally in all directions, as a substrate would hold it, with a positive misfit for a stretch, while the atoms, the thickness and the tilt of the cell's third axis relax. The cell is bulk crystal, with no surface or interface.

At a misfit of -2.0% the points were:

```
point 1
DAV:  33    -0.439800784607E+03   -0.14695E-05   -0.44156E-06 39495   0.410E-02
   1 F= -.43980078E+03 E0= -.43980078E+03  d E =0.000000E+00
  in kB      32.64119    41.56211   -17.19160    -0.77848     0.90548    -1.19913
  largest force 51.4 meV/Å
point 2
DAV:  17    -0.439804903690E+03    0.13561E-06   -0.11606E-05 52635   0.892E-02
   1 F= -.43980490E+03 E0= -.43980490E+03  d E =0.000000E+00
  in kB      35.75821    44.17751   -13.21328    -0.58945    -0.38405    -1.27451
  largest force 13.5 meV/Å
point 3
DAV:  17    -0.439805403670E+03   -0.76268E-06   -0.35684E-06 33450   0.547E-02
   1 F= -.43980540E+03 E0= -.43980540E+03  d E =0.000000E+00
  in kB      34.56012    42.94161   -14.43294    -0.43983    -0.18427    -1.23943
  largest force 23.6 meV/Å
point 4
DAV:  21    -0.439781055702E+03    0.69462E-06   -0.48161E-06 39150   0.429E-02
   1 F= -.43978106E+03 E0= -.43978106E+03  d E =0.000000E+00
  in kB      33.75922    40.64480   -14.80965     0.87942     1.03909    -0.66739
  largest force 123.1 meV/Å
point 5
DAV:  22    -0.439803680904E+03    0.15337E-05   -0.15452E-06 34185   0.322E-02
   1 F= -.43980368E+03 E0= -.43980368E+03  d E =0.000000E+00
  in kB      34.21275    42.36272   -14.67128     0.10270     0.23261    -1.14184
  largest force 26.6 meV/Å
point 6
DAV:  16    -0.439804852048E+03    0.11379E-05   -0.26344E-06 33705   0.530E-02
   1 F= -.43980485E+03 E0= -.43980485E+03  d E =0.000000E+00
  in kB      33.72078    41.99516   -15.34035     0.05188     0.12382    -1.24615
  largest force 12.3 meV/Å
point 7
DAV:  16    -0.439805123499E+03   -0.45265E-06   -0.30854E-06 33000   0.406E-02
   1 F= -.43980512E+03 E0= -.43980512E+03  d E =0.000000E+00
  in kB      34.28886    42.71368   -14.67893     0.13391     0.07426    -1.25410
  largest force 18.3 meV/Å
point 8
DAV:  22    -0.439803695299E+03   -0.36108E-06   -0.95795E-07 30330   0.169E-02
   1 F= -.43980370E+03 E0= -.43980370E+03  d E =0.000000E+00
  in kB      33.79467    42.71947   -15.20459     0.69393    -0.06507    -1.08196
  largest force 35.2 meV/Å
point 9
DAV:  59    -0.439803915545E+03   -0.13702E-05   -0.17947E-06 29265   0.495E-02
   1 F= -.43980392E+03 E0= -.43980392E+03  d E =0.000000E+00
  in kB      37.79820    46.97811   -11.26302     0.67795     0.01254    -1.08384
  largest force 43.8 meV/Å
point 10
DAV:  17    -0.439804909171E+03   -0.31773E-06   -0.10896E-05 47805   0.112E-01
   1 F= -.43980491E+03 E0= -.43980491E+03  d E =0.000000E+00
  in kB      32.57154    41.11927   -16.85353     0.96647    -0.18945    -1.04206
  largest force 34.0 meV/Å
point 11
DAV:  19    -0.439804176578E+03    0.40414E-06   -0.48117E-06 38580   0.820E-02
   1 F= -.43980418E+03 E0= -.43980418E+03  d E =0.000000E+00
  in kB      32.83924    40.49016   -15.87542     1.60147    -0.31442    -0.70314
  largest force 38.1 meV/Å
point 12
DAV:  23    -0.439787600397E+03   -0.11403E-06   -0.15850E-06 32235   0.383E-02
   1 F= -.43978760E+03 E0= -.43978760E+03  d E =0.000000E+00
  in kB      34.49616    40.66155   -11.89091     3.07547    -0.62555    -0.98246
  largest force 144.1 meV/Å
point 13
DAV:  20    -0.439806284312E+03   -0.10113E-05   -0.59220E-06 46320   0.517E-02
   1 F= -.43980628E+03 E0= -.43980628E+03  d E =0.000000E+00
  in kB      33.43399    40.75703   -14.11984     1.99778    -0.38509    -0.68441
  largest force 54.1 meV/Å
point 14
DAV:  20    -0.439811797861E+03   -0.83206E-06   -0.10403E-05 51255   0.604E-02
   1 F= -.43981180E+03 E0= -.43981180E+03  d E =0.000000E+00
  in kB      35.38704    42.70301   -10.10247     2.54490    -0.30561    -1.29442
  largest force 68.3 meV/Å
point 15
DAV:  21    -0.439815645044E+03   -0.13248E-05   -0.33276E-06 37590   0.244E-02
   1 F= -.43981565E+03 E0= -.43981565E+03  d E =0.000000E+00
  in kB      37.38590    44.72452    -6.03276     3.11832    -0.13144    -2.23858
  largest force 83.9 meV/Å
point 16
DAV:  48    -0.439815643304E+03    0.58931E-06   -0.18095E-06 33090   0.300E-02
   1 F= -.43981564E+03 E0= -.43981564E+03  d E =0.000000E+00
  in kB      37.75812    45.08254    -5.64610     3.11553    -0.13034    -2.24120
  largest force 84.0 meV/Å
point 17
DAV:  21    -0.439831496932E+03    0.34407E-06   -0.18344E-06 34275   0.228E-02
   1 F= -.43983150E+03 E0= -.43983150E+03  d E =0.000000E+00
  in kB      31.73961    39.96650   -14.21008     2.69599    -0.26322    -1.04402
  largest force 27.5 meV/Å
point 18
DAV:  18    -0.439835035969E+03    0.15564E-05   -0.51740E-06 40530   0.345E-02
   1 F= -.43983504E+03 E0= -.43983504E+03  d E =0.000000E+00
  in kB      31.48713    39.55825   -15.00071     2.80377    -0.24443    -1.31513
  largest force 18.0 meV/Å
point 19
DAV:  21    -0.439834178496E+03   -0.97594E-06   -0.83818E-06 50115   0.734E-02
   1 F= -.43983418E+03 E0= -.43983418E+03  d E =0.000000E+00
  in kB      30.59263    39.06348   -15.28495     2.87588    -0.08536    -1.88405
  largest force 25.8 meV/Å
point 20
DAV:  19    -0.439837799332E+03   -0.44165E-06   -0.39788E-06 37440   0.289E-02
   1 F= -.43983780E+03 E0= -.43983780E+03  d E =0.000000E+00
  in kB      31.52943    39.67871   -14.34687     2.79641    -0.20598    -1.19644
  largest force 14.1 meV/Å
point 21
DAV:  20    -0.439837006428E+03    0.33608E-06   -0.17252E-06 30825   0.232E-02
   1 F= -.43983701E+03 E0= -.43983701E+03  d E =0.000000E+00
  in kB      32.21594    40.22547   -13.61083     2.64472    -0.25133    -1.18776
  largest force 8.9 meV/Å
```

The last point's cell, positions and forces are:

```
  volume of cell :      474.09
      direct lattice vectors                 reciprocal lattice vectors
     3.696521022 -0.007596037  0.042542930     0.270644101 -0.000887716 -0.010538830
     0.014047007  4.645756314 -0.030588872     0.000535580  0.215195167 -0.008113074
     1.078613811  1.038317721 27.612053636    -0.000416398  0.000239763  0.036223317

 POSITION                                       TOTAL-FORCE (eV/Angst)
 -----------------------------------------------------------------------------------
      3.27845      1.52448     18.40610         0.003195      0.000131      0.001542
      1.51073      4.15200      9.21791        -0.003195     -0.000131     -0.001542
      3.34403      1.99006     10.56280        -0.000819     -0.001082      0.001872
      1.44516      3.68642     17.06121         0.000819      0.001082     -0.001872
      3.31150      5.00367     15.89933         0.000656     -0.002306      0.000594
      1.47769      0.67281     11.72468        -0.000656      0.002306     -0.000594
      1.51843      1.92551      7.69265        -0.002994      0.000082     -0.000341
      3.27075      3.75096     19.93136         0.002994     -0.000082      0.000341
      1.40696      1.60037     21.23074        -0.000138      0.001315      0.001208
      3.38222      4.07611      6.39326         0.000138     -0.001315     -0.001208
      1.53537      0.74198      5.21232        -0.000866     -0.000122     -0.004004
      3.25381      4.93450     22.41169         0.000866      0.000122      0.004004
      1.44169      1.34024     16.87183         0.000234     -0.004130      0.001614
      3.34749      4.33624     10.75218        -0.000234      0.004130     -0.001614
      1.42588      2.63947     19.14000        -0.000802      0.001523      0.001611
      1.43348      4.96144     19.10797        -0.000061     -0.003998      0.004813
      1.48696      2.92146     11.65304        -0.004150     -0.002695      0.000021
      3.30222      2.75502     15.97097         0.004150      0.002695     -0.000021
      3.37748      1.71650      6.24213         0.007871     -0.003867      0.001325
      1.41171      3.95998     21.38188        -0.007871      0.003867     -0.001325
      3.36330      3.03701      8.48401         0.000802     -0.001523     -0.001611
      3.35570      0.71503      8.51603         0.000061      0.003998     -0.004813
      3.24636      2.54376     22.27424        -0.006902     -0.001614     -0.001069
      1.54282      3.13272      5.34977         0.006902      0.001614      0.001069
      3.32205      3.89910     13.40905        -0.000205      0.003025      0.001988
      1.46713      1.77738     14.21495         0.000205     -0.003025     -0.001988
      2.80457      1.19509      0.40291        -0.000903      0.003693     -0.002571
      1.98461      4.48139     27.22110         0.000903     -0.003693      0.002571
      1.40215      3.54628     24.14253        -0.001264     -0.002033      0.002811
      1.50176      4.32281      2.61880         0.000009     -0.003709      0.000774
      3.38703      2.13020      3.48148         0.001264      0.002033     -0.002811
      3.28742      1.35367     25.00521        -0.000009      0.003709     -0.000774
 -----------------------------------------------------------------------------------
    total drift:                               -0.000000      0.000000      0.000000
```

At a misfit of +2.0% the points were:

```
point 1
DAV:  21    -0.439736453978E+03    0.59392E-06   -0.16048E-06 31785   0.237E-02
   1 F= -.43973645E+03 E0= -.43973645E+03  d E =0.000000E+00
  in kB     -56.88480   -61.18416    -7.04230    -0.53956    -4.48630    -0.07661
  largest force 114.8 meV/Å
point 2
DAV:  20    -0.439799000514E+03   -0.58353E-07   -0.53087E-06 39465   0.541E-02
   1 F= -.43979900E+03 E0= -.43979900E+03  d E =0.000000E+00
  in kB     -60.01688   -61.99482   -12.54504    -0.46171     0.04435    -0.09981
  largest force 66.3 meV/Å
point 3
DAV:  21    -0.439817388570E+03   -0.12361E-05   -0.25535E-06 33765   0.277E-02
   1 F= -.43981739E+03 E0= -.43981739E+03  d E =0.000000E+00
  in kB     -60.80534   -62.61647   -13.71709    -0.39884     0.76340    -0.18980
  largest force 38.6 meV/Å
point 4
DAV:  24    -0.439811495961E+03   -0.31487E-06   -0.29464E-06 34860   0.357E-02
   1 F= -.43981150E+03 E0= -.43981150E+03  d E =0.000000E+00
  in kB     -60.78014   -62.42962   -12.85820    -0.18939     0.72694    -0.14034
  largest force 34.8 meV/Å
point 5
DAV:  21    -0.439821404670E+03    0.92477E-07   -0.22519E-06 34245   0.243E-02
   1 F= -.43982140E+03 E0= -.43982140E+03  d E =0.000000E+00
  in kB     -60.97151   -63.00208   -14.00252    -0.15636     0.42711    -0.11573
  largest force 13.4 meV/Å
point 6
DAV:  18    -0.439821606332E+03    0.13561E-05   -0.18192E-06 30450   0.448E-02
   1 F= -.43982161E+03 E0= -.43982161E+03  d E =0.000000E+00
  in kB     -61.23643   -63.34415   -14.12945    -0.04235     0.37183    -0.08252
  largest force 15.9 meV/Å
point 7
DAV:  24    -0.439781999344E+03   -0.13017E-05   -0.10678E-06 31695   0.262E-02
   1 F= -.43978200E+03 E0= -.43978200E+03  d E =0.000000E+00
  in kB     -59.50074   -61.41891    -9.34579     1.27777    -0.27717    -0.00762
  largest force 130.5 meV/Å
point 8
DAV:  21    -0.439818938659E+03   -0.35012E-07   -0.92547E-06 46665   0.553E-02
   1 F= -.43981894E+03 E0= -.43981894E+03  d E =0.000000E+00
  in kB     -60.33880   -62.48127   -12.83206     0.46318     0.28344    -0.19783
  largest force 16.0 meV/Å
point 9
DAV:  20    -0.439818944599E+03    0.97817E-06   -0.60846E-06 44130   0.644E-02
   1 F= -.43981894E+03 E0= -.43981894E+03  d E =0.000000E+00
  in kB     -61.64577   -63.77165   -14.16433     0.45849     0.29410    -0.17859
  largest force 22.5 meV/Å
point 10
DAV:  18    -0.439819163230E+03    0.77908E-06   -0.42755E-06 34485   0.759E-02
   1 F= -.43981916E+03 E0= -.43981916E+03  d E =0.000000E+00
  in kB     -60.83851   -62.92676   -13.00169     0.78817    -0.13063    -0.22494
  largest force 20.2 meV/Å
point 11
DAV:  26    -0.439751398067E+03    0.13169E-05   -0.18121E-06 33630   0.301E-02
   1 F= -.43975140E+03 E0= -.43975140E+03  d E =0.000000E+00
  in kB     -57.39148   -60.60546    -8.11962     2.67634    -3.14771    -0.58619
  largest force 176.7 meV/Å
point 12
DAV:  24    -0.439818153746E+03   -0.12928E-05   -0.77317E-07 31230   0.174E-02
   1 F= -.43981815E+03 E0= -.43981815E+03  d E =0.000000E+00
  in kB     -60.63324   -62.45954   -12.69015     0.93451    -0.34584    -0.18412
  largest force 33.9 meV/Å
point 13
DAV:  16    -0.439819115695E+03    0.94384E-07   -0.14344E-06 28710   0.448E-02
   1 F= -.43981912E+03 E0= -.43981912E+03  d E =0.000000E+00
  in kB     -60.81160   -62.72494   -12.84475     0.77579    -0.26908    -0.16611
  largest force 29.9 meV/Å
point 14
DAV:  22    -0.439806767238E+03   -0.14140E-06   -0.15568E-06 30690   0.256E-02
   1 F= -.43980677E+03 E0= -.43980677E+03  d E =0.000000E+00
  in kB     -61.85501   -64.18921   -14.14780    -0.76602     0.57585    -0.14637
  largest force 73.4 meV/Å
point 15
DAV:  22    -0.439820559301E+03   -0.15135E-05   -0.10386E-06 31770   0.258E-02
   1 F= -.43982056E+03 E0= -.43982056E+03  d E =0.000000E+00
  in kB     -61.02348   -63.12979   -13.29704     0.14996    -0.06893    -0.16005
  largest force 21.9 meV/Å
point 16
DAV:  57    -0.439820556242E+03    0.14560E-05   -0.12028E-06 30690   0.298E-02
   1 F= -.43982056E+03 E0= -.43982056E+03  d E =0.000000E+00
  in kB     -61.01532   -63.12608   -13.26437     0.14865    -0.08178    -0.15947
  largest force 22.4 meV/Å
point 17
DAV:  18    -0.439821650684E+03   -0.29001E-06   -0.25838E-06 31260   0.589E-02
   1 F= -.43982165E+03 E0= -.43982165E+03  d E =0.000000E+00
  in kB     -60.82911   -63.04452   -13.41511     0.07059    -0.09001    -0.22606
  largest force 20.3 meV/Å
point 18
DAV:  23    -0.439775460117E+03   -0.10975E-05   -0.39578E-06 32400   0.963E-02
   1 F= -.43977546E+03 E0= -.43977546E+03  d E =0.000000E+00
  in kB     -59.47336   -62.07675   -14.76129    -1.90394    -0.12817     0.06427
  largest force 184.1 meV/Å
point 19
DAV:  21    -0.439821030463E+03    0.11395E-05   -0.43378E-06 39105   0.458E-02
   1 F= -.43982103E+03 E0= -.43982103E+03  d E =0.000000E+00
  in kB     -60.27326   -62.31727   -13.04502    -0.20040     0.12540    -0.21350
  largest force 30.1 meV/Å
point 20
DAV:  19    -0.439821886848E+03   -0.86290E-06   -0.14074E-06 29400   0.285E-02
   1 F= -.43982189E+03 E0= -.43982189E+03  d E =0.000000E+00
  in kB     -61.04857   -63.18852   -13.88848    -0.00773     0.02678    -0.16046
  largest force 14.6 meV/Å
```

The last point's cell, positions and forces are:

```
  volume of cell :      493.51
      direct lattice vectors                 reciprocal lattice vectors
     3.845711917 -0.007960488 -0.044826443     0.259979517 -0.000845436 -0.004170408
     0.015703908  4.834522828 -0.001099956     0.000313587  0.206842392 -0.009829005
     0.429814626  1.260450679 26.538740139     0.000439143  0.000007145  0.037673312

 POSITION                                       TOTAL-FORCE (eV/Angst)
 -----------------------------------------------------------------------------------
      3.15578      1.68811     17.68237         0.000213      0.000650      0.000877
      1.13545      4.39891      8.81045        -0.000213     -0.000650     -0.000877
      3.06678      2.14673     10.10595        -0.000733      0.000187      0.000355
      1.22445      3.94028     16.38686         0.000733     -0.000187     -0.000355
      3.14037      5.30250     15.27535         0.000917      0.000484      0.000367
      1.15086      0.78451     11.21747        -0.000917     -0.000484     -0.000367
      1.11020      2.11444      7.36080        -0.000329     -0.000394     -0.000358
      3.18103      3.97257     19.13201         0.000329      0.000394      0.000358
      1.27077      1.70611     20.47171         0.002227     -0.000661     -0.000769
      3.02047      4.38090      6.02110        -0.002227      0.000661      0.000769
      1.07340      0.90764      4.93763        -0.001871      0.000209      0.000203
      3.21783      5.17938     21.55518         0.001871     -0.000209     -0.000203
      1.21588      1.47044     16.18928        -0.010467     -0.002862     -0.004202
      3.07535      4.61657     10.30353         0.010467      0.002862      0.004202
      1.24569      2.83149     18.42463        -0.000197     -0.010829     -0.003699
      1.24963      5.24864     18.41690         0.010548     -0.007894     -0.001153
      1.15813      3.10619     11.10411         0.009685      0.003706     -0.000047
      3.13310      2.98082     15.38870        -0.009685     -0.003706      0.000047
      3.00989      1.89247      5.84371         0.009410     -0.004024      0.008989
      1.28134      4.19454     20.64910        -0.009410      0.004024     -0.008989
      3.04554      3.25552      8.06818         0.000197      0.010829      0.003699
      3.04160      0.83837      8.07592        -0.010548      0.007894      0.001153
      3.20799      2.67399     21.32990        -0.011560      0.008646     -0.001896
      1.08324      3.41302      5.16291         0.011560     -0.008646      0.001896
      3.10445      4.12251     12.84007         0.000989      0.000020      0.000169
      1.18678      1.96451     13.65274        -0.000989     -0.000020     -0.000169
      2.90340      1.31489      0.42119        -0.000020     -0.000697      0.000029
      1.38783      4.77213     26.07163         0.000020      0.000697     -0.000029
      1.30972      3.61279     23.22448         0.000823      0.001171      0.000298
      1.04529      4.65080      2.41238        -0.001013     -0.000029     -0.001022
      2.98151      2.47422      3.26834        -0.000823     -0.001171     -0.000298
      3.24594      1.43621     24.08044         0.001013      0.000029      0.001022
 -----------------------------------------------------------------------------------
    total drift:                               -0.000000      0.000000     -0.000000
```

The stress that the unstrained cell keeps does work on any strain, which would favour one sign. So the strain energy is the energy less V₀ σ₀:ε, where ε is the whole strain of the relaxed cell. Together, the points are:

| misfit (%) | energy (meV/atom) | strain energy (meV/atom) | from the elastic tensor (meV/atom) | mean tension in the plane (GPa) | strain along the normal (%) | space group |
| --- | --- | --- | --- | --- | --- | --- |
| -2.0 | 8.89 | 8.55 | 9.72 | -5.031 | 2.30 | P-1 |
| 0.0 | 0.00 | 0.00 | 0.00 | 0.000 | 0.00 | P-1 |
| 2.0 | 9.37 | 9.36 | 9.72 | 4.859 | -1.70 | P-1 |

The elastic tensor gives this plane a biaxial modulus M of 258.3 GPa, an energy of M e² per volume, and a strain along the normal of -0.96 e. The strain energies depart from that as the response stops being linear.

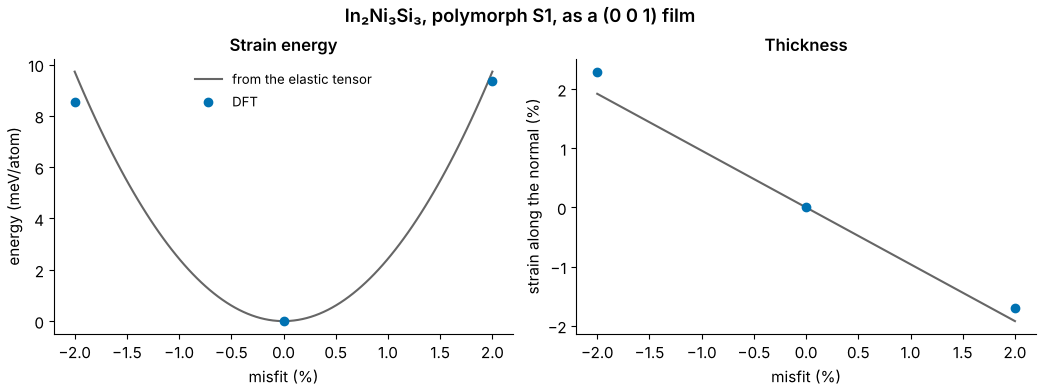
The strain energy of polymorph S1 when its (0 0 1) plane is stretched or squeezed equally in all directions (left), and its strain along the normal (right). The grey lines are what the elastic tensor predicts.

### How far to trust it

The error bars are those of the fits, and leave out the functional's error and the effect of temperature. These runs follow this polymorph alone, in its own cell and symmetry, so they would miss most transitions.

## Ideal strength of In2Ni3Si3, polymorph S1

The ideal strength is the highest stress that a perfect crystal bears before it gives way. A real one fails at its flaws far sooner, but the ideal strength sets the limit, and shows which bonds go first and whether shear or tension is the easier way to fail.

The settings and the unstrained structure are those of the elastic constants: VASP with plane waves up to 600 eV and r²SCAN+rVV10, in a cell of 32 atoms with a 11×9×2 k-mesh. In this calculation the cell at rest has no gap, so every cell's levels are filled by linear tetrahedra, whether or not its distortion opens one. There is no spin polarisation or spin–orbit coupling. A load is applied in steps, each to the last one's relaxed cell. One strain is imposed, and the other five and the atoms relax until those stresses match the unstrained cell's, to forces under 10 meV/Å, or 20 after eight points. A relaxation starts from a guess in the open learned potential PET-OMat, where that stays near the start. That guess could break a bond too soon, so where the stress falls by over 3% straight after its highest, the step is done again without it. So only the first peak is found, which may be a slip or a change of structure rather than a fracture. The first pull is across the most widely spaced planes. The shear slides the most widely spaced planes along their shortest repeat, in one sense only. The cell keeps whatever symmetry the load leaves it, so a weaker way of failing that breaks that symmetry, or needs a larger cell, would be missed. The numbers of k-points and of points in the Fourier grids stay as they were, so along a stretch the k-mesh gets finer and the grids coarser.

For each point the listings have VASP's last cycle, its energy in eV and its stress, and then the largest force. The stress is in kbar, in the order xx, yy, zz, xy, yz, zx, and is positive in compression. In the tables it is multiplied by −0.1 and resolved on the load. It is the true stress, and the strain is the engineering one. Normal stresses first have the finite basis's offset taken off, which is 1.381 GPa, with tension positive, times the unstrained volume over the cell's own. The unstrained cell keeps a stress of 0.025 -0.019 0.005 0.006 0.075 0.044 GPa, with tension positive and in the order xx, yy, zz, yz, xz, xy. Indices are the conventional cell's, and Cartesian directions refer to the frame that has y along b. The unstrained cell's last point was:

```
DAV:  14    -0.440121621043E+03   -0.10249E-06   -0.33389E-07 28035   0.106E-02
   1 F= -.44012162E+03 E0= -.44012162E+03  d E =0.000000E+00
  in kB     -14.05661   -13.61769   -13.86350    -0.44407    -0.06064    -0.75074
```

### The pull across (0 0 1)

In Cartesian axes the pull is along (0.01, 0.00, 1.00). Each step adds a strain of 4% to the last cell.

Step 1:

```
point 1
DAV:  33    -0.439901833575E+03   -0.59069E-06   -0.66169E-06 47085   0.428E-02
   1 F= -.43990183E+03 E0= -.43990183E+03  d E =0.000000E+00
  in kB      -9.16241   -12.79106   -43.99641    -0.57687     1.29380    -0.90898
  largest force 69.9 meV/Å
point 2
DAV:  17    -0.439911102690E+03    0.15064E-06   -0.14358E-05 56280   0.125E-01
   1 F= -.43991110E+03 E0= -.43991110E+03  d E =0.000000E+00
  in kB     -14.46329   -13.54720   -44.40690    -0.41406    -0.37609    -1.02489
  largest force 18.8 meV/Å
point 3
DAV:  18    -0.439911905424E+03   -0.12593E-06   -0.19394E-06 29355   0.697E-02
   1 F= -.43991191E+03 E0= -.43991191E+03  d E =0.000000E+00
  in kB     -14.53359   -13.85627   -45.30947    -0.43034    -0.29661    -1.20350
  largest force 16.6 meV/Å
point 4
DAV:  17    -0.439912071772E+03    0.10744E-05   -0.14382E-05 57795   0.917E-02
   1 F= -.43991207E+03 E0= -.43991207E+03  d E =0.000000E+00
  in kB     -12.82061   -12.70245   -44.66469    -0.46325    -0.06248    -1.27892
  largest force 19.4 meV/Å
point 5
DAV:  20    -0.439912274601E+03   -0.37838E-06   -0.13708E-06 28710   0.242E-02
   1 F= -.43991227E+03 E0= -.43991227E+03  d E =0.000000E+00
  in kB     -13.69616   -13.35303   -44.87954    -0.44711    -0.15016    -1.18269
  largest force 9.6 meV/Å
```

The last point's cell, positions and forces are:

```
  volume of cell :      494.65
      direct lattice vectors                 reciprocal lattice vectors
     3.741694373 -0.008177258 -0.045092075     0.267206992 -0.000832559 -0.004131383
     0.014251711  4.708414655 -0.027079765     0.000365913  0.212337769 -0.008143491
     0.437286898  1.075614891 28.065809861     0.000429663  0.000203540  0.035616046

 POSITION                                       TOTAL-FORCE (eV/Angst)
 -----------------------------------------------------------------------------------
      3.09760      1.56578     18.58310        -0.000201     -0.000542     -0.000456
      1.09563      4.21007      9.41054         0.000201      0.000542      0.000456
      2.98098      2.02276     10.72036        -0.000036      0.000109      0.000933
      1.21225      3.75309     17.27328         0.000036     -0.000109     -0.000933
      3.07331      5.08811     16.07968        -0.000028      0.000059      0.001638
      1.11992      0.68774     11.91396         0.000028     -0.000059     -0.001638
      1.06851      1.95797      7.88852         0.000085      0.001882     -0.000377
      3.12473      3.81788     20.10512        -0.000085     -0.001882      0.000377
      1.26642      1.62882     21.45040        -0.000078     -0.001772     -0.000464
      2.92681      4.14704      6.54324         0.000078      0.001772      0.000464
      1.03242      0.76250      5.38736        -0.000126      0.000920      0.001164
      3.16082      5.01335     22.60628         0.000126     -0.000920     -0.001164
      1.20320      1.37042     17.07869         0.000073      0.004406     -0.002282
      2.99003      4.40543     10.91495        -0.000073     -0.004406      0.002282
      1.24039      2.69362     19.35483        -0.000111      0.009426      0.001111
      1.24743      5.04691     19.32731         0.000168      0.007408     -0.006172
      1.12722      2.96003     11.83217         0.000236     -0.003370      0.003355
      3.06602      2.81582     16.16146        -0.000236      0.003370     -0.003355
      2.91829      1.74128      6.38314         0.000978     -0.001281      0.002321
      1.27495      4.03457     21.61049        -0.000978      0.001281     -0.002321
      2.95284      3.08223      8.63881         0.000111     -0.009426     -0.001111
      2.94580      0.72895      8.66633        -0.000168     -0.007408      0.006172
      3.15255      2.58528     22.39804        -0.001752      0.004545     -0.006516
      1.04068      3.19057      5.59560         0.001752     -0.004545      0.006516
      3.02641      3.95810     13.56920        -0.000029     -0.000277     -0.001430
      1.16682      1.81775     14.42444         0.000029      0.000277      0.001430
      2.82166      1.23625      0.53737        -0.000193      0.000061     -0.002617
      1.37157      4.53960     27.45627         0.000193     -0.000061      0.002617
      1.30708      3.50692     24.34279         0.000223     -0.001347     -0.000115
      1.00542      4.46885      2.67835        -0.000150     -0.003429     -0.001203
      2.88616      2.26893      3.65085        -0.000223      0.001347      0.000115
      3.18781      1.30701     25.31529         0.000150      0.003429      0.001203
 -----------------------------------------------------------------------------------
    total drift:                               -0.000000      0.000000      0.000000
```

Step 2:

```
point 1
DAV:  23    -0.439154466460E+03    0.67095E-06   -0.50806E-07 31620   0.153E-02
   1 F= -.43915447E+03 E0= -.43915447E+03  d E =0.000000E+00
  in kB     -42.91861   -38.21799   -99.48861    -0.40027    -1.62271    -1.21930
  largest force 348.9 meV/Å
point 2
DAV:  24    -0.439409205606E+03   -0.14047E-05   -0.84511E-06 44925   0.362E-02
   1 F= -.43940921E+03 E0= -.43940921E+03  d E =0.000000E+00
  in kB     -13.48471   -12.31548   -65.00131    -0.47049    -0.08130    -1.38444
  largest force 60.9 meV/Å
point 3
DAV:  24    -0.439449616579E+03    0.14709E-05   -0.13987E-06 31530   0.294E-02
   1 F= -.43944962E+03 E0= -.43944962E+03  d E =0.000000E+00
  in kB     -12.18106   -10.32754   -54.39864    -0.46190    -0.02615    -1.34905
  largest force 47.4 meV/Å
point 4
DAV:  22    -0.439456542684E+03    0.76793E-06   -0.12101E-06 31470   0.230E-02
   1 F= -.43945654E+03 E0= -.43945654E+03  d E =0.000000E+00
  in kB     -13.26787   -12.94620   -51.57338    -0.46422     0.04204    -1.16448
  largest force 42.8 meV/Å
point 5
DAV:  25    -0.439468333957E+03   -0.18417E-06   -0.12329E-06 29775   0.227E-02
   1 F= -.43946833E+03 E0= -.43946833E+03  d E =0.000000E+00
  in kB     -14.15348   -14.98851   -51.83171    -0.48134     0.30587    -1.11716
  largest force 41.8 meV/Å
point 6
DAV:  23    -0.439487261618E+03   -0.33523E-06   -0.23745E-06 33705   0.312E-02
   1 F= -.43948726E+03 E0= -.43948726E+03  d E =0.000000E+00
  in kB     -15.48345   -16.60178   -52.61151    -0.51491     0.04528    -1.05627
  largest force 63.7 meV/Å
point 7
DAV:  24    -0.439508224820E+03    0.23480E-06   -0.12543E-06 31500   0.419E-02
   1 F= -.43950822E+03 E0= -.43950822E+03  d E =0.000000E+00
  in kB     -14.48856   -14.85701   -52.40343    -0.53838    -0.53677    -1.12254
  largest force 70.0 meV/Å
point 8
DAV:  35    -0.439525101496E+03   -0.14746E-05   -0.14992E-06 31485   0.244E-02
   1 F= -.43952510E+03 E0= -.43952510E+03  d E =0.000000E+00
  in kB     -19.24097   -18.37464   -56.94119    -0.61057    -0.54098    -1.12038
  largest force 54.8 meV/Å
point 9
DAV:  23    -0.439525062676E+03    0.18545E-06   -0.95475E-07 31500   0.195E-02
   1 F= -.43952506E+03 E0= -.43952506E+03  d E =0.000000E+00
  in kB     -14.52968   -13.78517   -52.22825    -0.60610    -0.39549    -1.04821
  largest force 51.9 meV/Å
point 10
DAV:  20    -0.439540581630E+03    0.13920E-05   -0.64741E-06 44580   0.702E-02
   1 F= -.43954058E+03 E0= -.43954058E+03  d E =0.000000E+00
  in kB     -13.14050   -12.51043   -48.78132    -0.41491     0.38636    -0.62787
  largest force 19.1 meV/Å
point 11
DAV:  22    -0.439545817572E+03    0.64216E-06   -0.54319E-06 38760   0.405E-02
   1 F= -.43954582E+03 E0= -.43954582E+03  d E =0.000000E+00
  in kB     -12.51480   -11.99858   -42.46808    -0.36615     0.20178    -0.61177
  largest force 89.0 meV/Å
point 12
DAV:  22    -0.439562120848E+03   -0.73343E-06   -0.15412E-06 31545   0.404E-02
   1 F= -.43956212E+03 E0= -.43956212E+03  d E =0.000000E+00
  in kB     -11.74889   -11.06018   -39.89489    -0.53413     0.39038    -0.50314
  largest force 65.1 meV/Å
point 13
DAV:  25    -0.439590832037E+03   -0.83508E-06   -0.90479E-07 31500   0.161E-02
   1 F= -.43959083E+03 E0= -.43959083E+03  d E =0.000000E+00
  in kB     -13.16526   -13.45854   -41.92167    -0.67955    -0.07307    -1.48556
  largest force 43.0 meV/Å
point 14
DAV:  28    -0.439606440406E+03   -0.11286E-06   -0.94926E-07 29265   0.195E-02
   1 F= -.43960644E+03 E0= -.43960644E+03  d E =0.000000E+00
  in kB     -14.52290   -14.27289   -41.58779    -0.70426    -0.70148    -2.18698
  largest force 92.0 meV/Å
point 15
DAV:  49    -0.439606385298E+03    0.12618E-05   -0.13501E-05 55665   0.694E-02
   1 F= -.43960639E+03 E0= -.43960639E+03  d E =0.000000E+00
  in kB     -10.30360   -10.10672   -37.45322    -0.73901    -0.42216    -1.89408
  largest force 45.1 meV/Å
point 16
DAV:  18    -0.439614349977E+03    0.87575E-06   -0.50725E-06 39795   0.728E-02
   1 F= -.43961435E+03 E0= -.43961435E+03  d E =0.000000E+00
  in kB     -16.11776   -15.85227   -39.76072    -0.46724    -0.06716    -0.78664
  largest force 29.3 meV/Å
point 17
DAV:  21    -0.439639175579E+03    0.89919E-06   -0.46616E-06 36750   0.401E-02
   1 F= -.43963918E+03 E0= -.43963918E+03  d E =0.000000E+00
  in kB     -16.10851   -16.24499   -38.13333    -0.43519     0.27349     1.10854
  largest force 57.8 meV/Å
point 18
DAV:  22    -0.439659228911E+03   -0.62559E-07   -0.97720E-07 31710   0.194E-02
   1 F= -.43965923E+03 E0= -.43965923E+03  d E =0.000000E+00
  in kB     -15.53249   -14.86157   -36.42094    -0.19321     0.40511     1.00210
  largest force 122.2 meV/Å
point 19
DAV:  21    -0.439685718065E+03   -0.70706E-06   -0.17919E-06 33660   0.211E-02
   1 F= -.43968572E+03 E0= -.43968572E+03  d E =0.000000E+00
  in kB     -10.63706    -9.33932   -33.18321     0.28723    -0.27474    -1.83342
  largest force 87.3 meV/Å
point 20
DAV:  22    -0.439714029829E+03   -0.11800E-05   -0.33858E-06 31740   0.823E-02
   1 F= -.43971403E+03 E0= -.43971403E+03  d E =0.000000E+00
  in kB      -7.30312    -6.81401   -30.73699    -0.36504     0.19300    -0.81686
  largest force 63.1 meV/Å
```

The last point's cell, positions and forces are:

```
  volume of cell :      506.89
      direct lattice vectors                 reciprocal lattice vectors
     3.718342296 -0.015349664  0.146154379     0.269642225  0.000039048 -0.017936443
     0.013488006  4.688706884  0.212975443     0.001623640  0.214128557 -0.018818779
     1.946459979  2.557392359 29.267099610    -0.001358358 -0.001558399  0.034394574

 POSITION                                       TOTAL-FORCE (eV/Angst)
 -----------------------------------------------------------------------------------
      3.64546      2.08318     19.34844        -0.000843      0.002133      0.001261
      2.03283      5.14757     10.27779         0.000843     -0.002133     -0.001261
      3.85162      2.90691     11.55572         0.004324     -0.000517      0.000035
      1.82667      4.32383     18.07051        -0.004324      0.000517     -0.000035
      3.73311      5.70271     17.03570         0.000075     -0.001574      0.010992
      1.94518      1.52804     12.59053        -0.000075      0.001574     -0.010992
      2.07965      2.98120      8.64681         0.003132     -0.000034     -0.003327
      3.59864      4.24955     20.97942        -0.003132      0.000034      0.003327
      1.69032      2.00930     22.12752        -0.003688     -0.008640      0.009237
      3.98797      5.22145      7.49871         0.003688      0.008640     -0.009237
      2.16494      1.92665      6.10657         0.013343      0.001657      0.003094
      3.51335      5.30409     23.51966        -0.013343     -0.001657     -0.003094
      1.83027      1.95934     17.74759        -0.017989      0.005213      0.002549
      3.84802      5.27140     11.87864         0.017989     -0.005213     -0.002549
      1.76515      3.16899     20.09023        -0.022455     -0.000998      0.002442
      1.76925      5.51505     20.17664        -0.006655     -0.002097      0.005935
      1.95522      3.79429     12.61208         0.007604     -0.000703      0.038448
      3.72307      3.43646     17.01415        -0.007604      0.000703     -0.038448
      3.98636      2.84823      7.24014         0.042067      0.009936     -0.024239
      1.69193      4.38252     22.38609        -0.042067     -0.009936      0.024239
      3.91314      4.06176      9.53600         0.022455      0.000998     -0.002442
      3.90904      1.71570      9.44959         0.006655      0.002097     -0.005935
      3.51365      2.89248     23.27051        -0.034191      0.002846     -0.019119
      2.16464      4.33827      6.35572         0.034191     -0.002846      0.019119
      3.77208      4.69892     14.49289        -0.002519      0.005557     -0.010268
      1.90621      2.53182     15.13334         0.002519     -0.005557      0.010268
      2.79780      1.14442      0.55707        -0.018713     -0.026473      0.054087
      2.88049      6.08633     29.06916         0.018713      0.026473     -0.054087
      5.29446      3.77671     25.29329         0.004182      0.015126     -0.006909
      2.24346      1.07030      3.44137         0.010593      0.000279     -0.051331
      0.38383      3.45404      4.33294        -0.004182     -0.015126      0.006909
      3.43483      6.16045     26.18486        -0.010593     -0.000279      0.051331
 -----------------------------------------------------------------------------------
    total drift:                               -0.000000      0.000000      0.000000
```

The table follows the longest of each kind of bond that the unstrained crystal has, which are the contacts within 1.2 times an atom's nearest distance and under 1 Å longer than the sum of the covalent radii, or else under 1.1 times that sum, counting only a cation's distances to anions. Together, the steps are:

| strain (%) | stress (GPa) | energy (meV/atom) | volume (Å³/atom) | space group | longest In–Si (Å) | longest Ni–Si (Å) |
| --- | --- | --- | --- | --- | --- | --- |
| 0.00 | 0.007 | 0.00 | 15.080 | P-1 | 3.397 | 2.673 |
| 4.00 | 3.143 | 6.54 | 15.458 | P-1 | 3.449 | 2.725 |
| 8.30 | 1.760 | 12.74 | 15.840 | P-1 | 3.508 | 2.699 |

At step 2 the atoms were still moving when the relaxation stopped, with a force of 63 meV/Å, so that row is no relaxed state. In the relaxed steps the other five stresses stay within 0.007 GPa of the unstrained cell's. The first step's rise in stress over its strain is 78.5 GPa, where the elastic tensor, calculated separately, gives 105.7 for a very small one. The work of a step is the mean of stress times volume at its two ends, times its logarithmic strain, summed over the components. Up to step 1 that comes to 5.9 meV per atom, against a rise in energy of 6.5.

The stress was at its highest in the last relaxed step, and the next step did not settle, so that stress, 3.14 GPa at a strain of 4.0%, is only a lower bound on this path's strength.

### The shear on (0 0 −1) along [1 0 0]

In Cartesian axes the plane's normal is (-0.01, 0.00, -1.00), and the side that it faces slides along (1.00, 0.00, -0.01). Each step adds a strain of 5.3% to the last cell.

Step 1:

```
point 1
DAV:  49    -0.440092090235E+03    0.50887E-06   -0.24985E-06 36225   0.315E-02
   1 F= -.44009209E+03 E0= -.44009209E+03  d E =0.000000E+00
  in kB     -19.46127   -20.09841   -15.34466    -0.79246    -1.35299     3.48681
  largest force 80.0 meV/Å
point 2
DAV:  19    -0.440104317407E+03   -0.89979E-06   -0.85197E-06 50445   0.564E-02
   1 F= -.44010432E+03 E0= -.44010432E+03  d E =0.000000E+00
  in kB      -9.76077    -9.31140    -9.84908    -0.29939    -0.14897     3.01576
  largest force 38.2 meV/Å
point 3
DAV:  21    -0.440094871645E+03    0.14856E-05   -0.31416E-06 33870   0.643E-02
   1 F= -.44009487E+03 E0= -.44009487E+03  d E =0.000000E+00
  in kB      -7.13305    -6.03784   -12.26086    -0.08963     1.54303     2.05677
  largest force 102.8 meV/Å
point 4
DAV:  20    -0.440109507284E+03    0.12649E-05   -0.50423E-06 40185   0.325E-02
   1 F= -.44010951E+03 E0= -.44010951E+03  d E =0.000000E+00
  in kB     -12.28768   -11.83438   -12.89241    -0.30192     0.07435     2.55325
  largest force 20.4 meV/Å
point 5
DAV:  23    -0.440109504107E+03   -0.95346E-06   -0.13716E-06 31590   0.395E-02
   1 F= -.44010950E+03 E0= -.44010950E+03  d E =0.000000E+00
  in kB     -12.12722   -11.65863   -12.75960    -0.29793     0.07076     2.55230
  largest force 17.1 meV/Å
point 6
DAV:  16    -0.440110327987E+03   -0.94286E-06   -0.69331E-06 43725   0.944E-02
   1 F= -.44011033E+03 E0= -.44011033E+03  d E =0.000000E+00
  in kB     -14.03868   -13.83766   -13.82532    -0.40742    -0.08055     2.11340
  largest force 18.8 meV/Å
point 7
DAV:  18    -0.440110295328E+03   -0.28027E-06   -0.12752E-06 27405   0.183E-02
   1 F= -.44011030E+03 E0= -.44011030E+03  d E =0.000000E+00
  in kB     -14.14392   -13.75783   -14.00763    -0.44178    -0.11804     2.11690
  largest force 5.2 meV/Å
point 8
DAV:  19    -0.440109238394E+03   -0.44570E-06   -0.21239E-06 29175   0.257E-02
   1 F= -.44010924E+03 E0= -.44010924E+03  d E =0.000000E+00
  in kB     -14.02223   -13.45420   -13.92376    -0.43858    -0.08097     1.86955
  largest force 16.3 meV/Å
point 9
DAV:  24    -0.440081530251E+03    0.15987E-05   -0.67073E-07 30915   0.253E-02
   1 F= -.44008153E+03 E0= -.44008153E+03  d E =0.000000E+00
  in kB     -13.95996   -13.53902   -13.69351    -0.51454    -0.08110     0.10692
  largest force 112.1 meV/Å
point 10
DAV:  21    -0.440109243086E+03    0.94526E-06   -0.78323E-06 44400   0.615E-02
   1 F= -.44010924E+03 E0= -.44010924E+03  d E =0.000000E+00
  in kB     -13.57208   -13.01778   -13.46151    -0.43297    -0.06056     1.86505
  largest force 27.1 meV/Å
point 11
DAV:  19    -0.440110373111E+03    0.12442E-05   -0.21318E-06 32730   0.285E-02
   1 F= -.44011037E+03 E0= -.44011037E+03  d E =0.000000E+00
  in kB     -14.49113   -14.30737   -14.52351    -0.46926     0.00486     1.65214
  largest force 17.6 meV/Å
```

The last point's cell, positions and forces are:

```
  volume of cell :      483.62
      direct lattice vectors                 reciprocal lattice vectors
     3.766065523 -0.017893040 -0.046922652     0.265653976 -0.000089035  0.010056412
     0.002310480  4.733109450 -0.019129619     0.000894065  0.211241619 -0.008794221
    -1.026993244  1.134193207 27.139482942     0.000459931  0.000148742  0.036857874

 POSITION                                       TOTAL-FORCE (eV/Angst)
 -----------------------------------------------------------------------------------
      2.35309      1.57928     18.04216         0.000056     -0.000003     -0.001619
      0.38830      4.27013      9.03127        -0.000056      0.000003      0.001619
      2.28069      2.06009     10.33150        -0.000074      0.000623     -0.000649
      0.46069      3.78932     16.74193         0.000074     -0.000623      0.000649
      2.32770      5.12352     15.57967        -0.000504      0.000551     -0.001450
      0.41368      0.72589     11.49376         0.000504     -0.000551      0.001450
      0.36806      2.01748      7.54793         0.000015      0.001697      0.001581
      2.37332      3.83193     19.52550        -0.000015     -0.001697     -0.001581
      0.50560      1.63826     20.87464        -0.000939      0.000043      0.002809
      2.23579      4.21115      6.19879         0.000939     -0.000043     -0.002809
      0.33774      0.82105      5.10096        -0.001482      0.002888      0.010760
      2.40364      5.02836     21.97247         0.001482     -0.002888     -0.010760
      0.45483      1.38644     16.54984        -0.001994     -0.000998     -0.004940
      2.28655      4.46297     10.52359         0.001994      0.000998      0.004940
      0.48007      2.71257     18.80027         0.004179     -0.001935     -0.016948
      0.47816      5.07892     18.77953         0.000282      0.000085     -0.008901
      0.41022      3.00988     11.39527         0.001379     -0.003950      0.002706
      2.33116      2.83953     15.67816        -0.001379      0.003950     -0.002706
      2.22812      1.79890      6.04588        -0.003545      0.000329     -0.009460
      0.51326      4.05051     21.02755         0.003545     -0.000329      0.009460
      2.26131      3.13684      8.27316        -0.004179      0.001935      0.016948
      2.26323      0.77049      8.29390        -0.000282     -0.000085      0.008901
      2.40325      2.58560     21.80649         0.007888      0.003769      0.004079
      0.33813      3.26381      5.26694        -0.007888     -0.003769     -0.004079
      2.31414      3.99117     13.11769         0.000000      0.000540      0.000681
      0.42724      1.85824     13.95574        -0.000000     -0.000540     -0.000681
      2.78647      1.21918      0.31421         0.001433      0.002431      0.001856
     -0.04509      4.63023     26.75922        -0.001433     -0.002431     -0.001856
      0.51896      3.61897     23.72724         0.000876      0.006562      0.000558
      0.39389      4.44809      2.55609        -0.001870     -0.001217      0.003081
      2.22242      2.23044      3.34619        -0.000876     -0.006562     -0.000558
      2.34750      1.40132     24.51734         0.001870      0.001217     -0.003081
 -----------------------------------------------------------------------------------
    total drift:                                0.000000      0.000000      0.000000
```

Step 2:

```
point 1
DAV:  30    -0.439818188216E+03    0.73922E-06   -0.37875E-06 35025   0.346E-02
   1 F= -.43981819E+03 E0= -.43981819E+03  d E =0.000000E+00
  in kB      -7.66984   -13.31666   -10.74184     1.75167     0.38343    34.76249
  largest force 386.2 meV/Å
point 2
DAV:  31    -0.439947234841E+03   -0.11547E-06   -0.91966E-07 28800   0.171E-02
   1 F= -.43994723E+03 E0= -.43994723E+03  d E =0.000000E+00
  in kB     -18.78601   -19.73677   -19.91380     0.05813    -0.02101    21.53647
  largest force 43.4 meV/Å
point 3
DAV:  24    -0.439975161900E+03    0.14773E-05   -0.10379E-06 31815   0.268E-02
   1 F= -.43997516E+03 E0= -.43997516E+03  d E =0.000000E+00
  in kB      -7.31050    -6.73735    -8.76957    -0.58536     0.43494    14.16220
  largest force 118.2 meV/Å
point 4
DAV:  20    -0.439992717594E+03    0.15553E-05   -0.15562E-06 31740   0.518E-02
   1 F= -.43999272E+03 E0= -.43999272E+03  d E =0.000000E+00
  in kB     -12.82843   -12.83391   -13.96370    -0.38027     0.33500    13.47843
  largest force 50.5 meV/Å
point 5
DAV:  17    -0.439996136129E+03   -0.53669E-06   -0.46484E-06 39675   0.685E-02
   1 F= -.43999614E+03 E0= -.43999614E+03  d E =0.000000E+00
  in kB     -15.40343   -15.21789   -15.16750    -0.30926    -0.22783    13.25530
  largest force 31.5 meV/Å
point 6
DAV:  20    -0.439997897803E+03   -0.62297E-06   -0.13007E-06 27945   0.242E-02
   1 F= -.43999790E+03 E0= -.43999790E+03  d E =0.000000E+00
  in kB     -14.68992   -14.36887   -14.49083    -0.42668    -0.16741    13.17864
  largest force 28.5 meV/Å
point 7
DAV:  17    -0.440000518927E+03    0.14159E-05   -0.23068E-06 34545   0.662E-02
   1 F= -.44000052E+03 E0= -.44000052E+03  d E =0.000000E+00
  in kB     -12.78827   -13.12525   -13.79079    -0.63905     0.05181    11.75195
  largest force 58.4 meV/Å
point 8
DAV:  21    -0.440004007965E+03    0.21639E-06   -0.78230E-06 43620   0.346E-02
   1 F= -.44000401E+03 E0= -.44000401E+03  d E =0.000000E+00
  in kB     -11.31957   -11.95501   -12.83836    -0.60540     0.05587    10.72603
  largest force 56.7 meV/Å
point 9
DAV:  23    -0.440007890917E+03   -0.61822E-06   -0.53120E-06 39690   0.209E-02
   1 F= -.44000789E+03 E0= -.44000789E+03  d E =0.000000E+00
  in kB     -15.89715   -15.94016   -17.24186    -0.30935     0.21111     8.84384
  largest force 61.7 meV/Å
point 10
DAV:  29    -0.440007874423E+03    0.59081E-05   -0.71379E-06 31530   0.862E-02
   1 F= -.44000787E+03 E0= -.44000787E+03  d E =0.000000E+00
  in kB      -9.55400    -9.80578   -11.06674    -0.31245     0.20258     8.83828
  largest force 66.2 meV/Å
point 11
DAV:  20    -0.440018526210E+03    0.13484E-05   -0.97918E-06 45585   0.370E-02
   1 F= -.44001853E+03 E0= -.44001853E+03  d E =0.000000E+00
  in kB     -14.96211   -15.52912   -15.16931    -0.29253    -0.40880     8.02637
  largest force 39.5 meV/Å
point 12
DAV:  20    -0.440021947949E+03   -0.79464E-06   -0.10749E-06 31500   0.429E-02
   1 F= -.44002195E+03 E0= -.44002195E+03  d E =0.000000E+00
  in kB     -15.74627   -14.46574   -14.95635    -0.60084     0.38157     6.51725
  largest force 45.1 meV/Å
point 13
DAV:  20    -0.440025228595E+03    0.13983E-05   -0.27510E-06 34590   0.427E-02
   1 F= -.44002523E+03 E0= -.44002523E+03  d E =0.000000E+00
  in kB     -14.40164   -13.11379   -13.91919    -0.48101    -0.03581     4.60764
  largest force 25.7 meV/Å
point 14
DAV:  19    -0.440026157100E+03   -0.15332E-05   -0.10331E-05 46020   0.389E-02
   1 F= -.44002616E+03 E0= -.44002616E+03  d E =0.000000E+00
  in kB     -12.92587   -12.85111   -13.29479    -0.38711    -0.32926     4.51300
  largest force 30.6 meV/Å
point 15
DAV:  22    -0.439986032310E+03   -0.94587E-09   -0.49821E-06 44760   0.472E-02
   1 F= -.43998603E+03 E0= -.43998603E+03  d E =0.000000E+00
  in kB      -8.95121   -13.37290   -12.14335     0.07206    -1.27163     4.10956
  largest force 146.2 meV/Å
point 16
DAV:  20    -0.440026159523E+03   -0.85701E-06   -0.52230E-06 43485   0.477E-02
   1 F= -.44002616E+03 E0= -.44002616E+03  d E =0.000000E+00
  in kB     -13.07263   -13.04521   -13.48073    -0.39243    -0.34219     4.51866
  largest force 17.1 meV/Å
point 17
DAV:  17    -0.440026575967E+03   -0.89957E-06   -0.11452E-06 32640   0.278E-02
   1 F= -.44002658E+03 E0= -.44002658E+03  d E =0.000000E+00
  in kB     -14.04577   -13.62283   -14.09105    -0.45508     0.02124     4.95310
  largest force 7.7 meV/Å
```

The last point's cell, positions and forces are:

```
  volume of cell :      483.58
      direct lattice vectors                 reciprocal lattice vectors
     3.765401375 -0.013696463 -0.047025221     0.265875218 -0.000695457  0.024166532
     0.008831703  4.725245491  0.038817164     0.000628438  0.211721241 -0.011345239
    -2.470438858  1.466014226 27.221449291     0.000458405 -0.000303111  0.036793663

 POSITION                                       TOTAL-FORCE (eV/Angst)
 -----------------------------------------------------------------------------------
      1.61307      1.70814     18.09166        -0.001118     -0.000487      0.000498
     -0.30927      4.46943      9.12158         0.001118      0.000487     -0.000498
      1.57459      2.25101     10.39414         0.000655      0.000313     -0.000954
     -0.27080      3.92655     16.81910        -0.000655     -0.000313      0.000954
      1.60116      5.27410     15.67345        -0.000623     -0.000434     -0.000358
     -0.29737      0.90347     11.53979         0.000623      0.000434      0.000358
     -0.32375      2.23600      7.62409         0.000706      0.000872     -0.000013
      1.62754      3.94156     19.58915        -0.000706     -0.000872      0.000013
     -0.25794      1.73756     20.93539         0.000424     -0.000286      0.001146
      1.56173      4.44001      6.27785        -0.000424      0.000286     -0.001146
     -0.33288      1.08451      5.18513        -0.000871      0.003047      0.006201
      1.63667      5.09305     22.02811         0.000871     -0.003047     -0.006201
     -0.27872      1.53119     16.59670        -0.005063     -0.003637     -0.000657
      1.58252      4.64637     10.61654         0.005063      0.003637      0.000657
     -0.26119      2.82704     18.86435        -0.002224     -0.001500      0.002135
     -0.25434      5.19142     18.87460        -0.001170     -0.000113      0.005436
     -0.29534      3.18461     11.46962         0.000552     -0.000581      0.001324
      1.59914      2.99295     15.74362        -0.000552      0.000581     -0.001324
      1.56237      2.05060      6.10774        -0.005240      0.000705     -0.000510
     -0.25857      4.12696     21.10550         0.005240     -0.000705      0.000510
      1.56498      3.35053      8.34889         0.002224      0.001500     -0.002135
      1.55813      0.98614      8.33864         0.001170      0.000113     -0.005436
      1.63605      2.65650     21.93233         0.002066      0.000279      0.007385
     -0.33226      3.52107      5.28091        -0.002066     -0.000279     -0.007385
      1.59996      4.15765     13.20337        -0.000496     -0.000146      0.000493
     -0.29616      2.01991     14.00987         0.000496      0.000146     -0.000493
      0.32165      2.68359     26.90835         0.003097     -0.000073     -0.000011
      0.98215      3.49398      0.30489        -0.003097      0.000073      0.000011
     -0.21589      3.68603     23.81882         0.000002      0.005262      0.001983
      3.34612      4.80473      2.60482         0.000438     -0.000519     -0.002867
      1.51968      2.49154      3.39442        -0.000002     -0.005262     -0.001983
     -2.04233      1.37284     24.60842        -0.000438      0.000519      0.002867
 -----------------------------------------------------------------------------------
    total drift:                                0.000000      0.000000     -0.000000
```

The table follows the longest of each kind of bond that the unstrained crystal has, which are the contacts within 1.2 times an atom's nearest distance and under 1 Å longer than the sum of the covalent radii, or else under 1.1 times that sum, counting only a cation's distances to anions. Together, the steps are:

| strain (%) | stress (GPa) | energy (meV/atom) | volume (Å³/atom) | space group | longest In–Si (Å) | longest Ni–Si (Å) |
| --- | --- | --- | --- | --- | --- | --- |
| 0.00 | -0.075 | 0.00 | 15.080 | P-1 | 3.397 | 2.673 |
| 5.33 | 0.165 | 0.35 | 15.113 | P-1 | 3.473 | 2.679 |
| 10.69 | 0.495 | 2.97 | 15.112 | P-1 | 3.480 | 2.677 |

In the relaxed steps the other five stresses stay within 0.072 GPa of the unstrained cell's. The first step's rise in stress over its strain is 4.5 GPa, where the elastic tensor, calculated separately, gives 2.6 for a very small one. The work of a step is the mean of stress times volume at its two ends, times its logarithmic strain, summed over the components. Up to step 2 that comes to 1.9 meV per atom, against a rise in energy of 3.0.

The stress was at its highest in the last relaxed step, and the steps ended there, so that stress, 0.50 GPa at a strain of 10.7%, is only a lower bound on this path's strength.

### All the loads

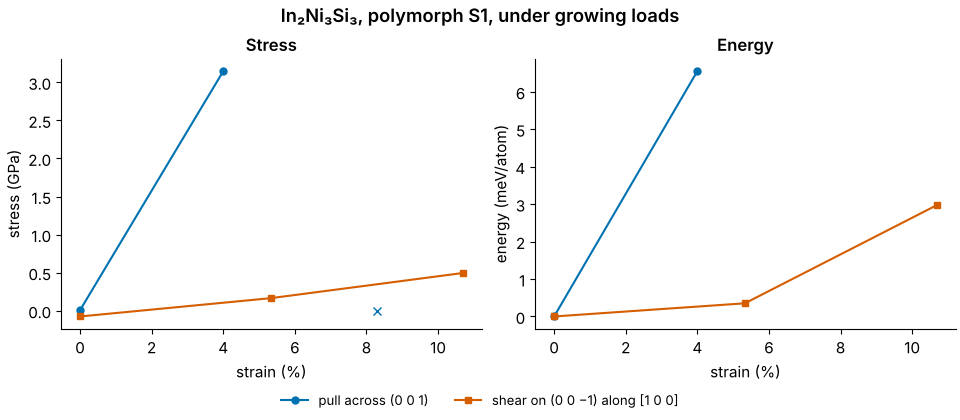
The stress (left) and the energy (right) of polymorph S1 along each load, with the other strains and the atoms relaxed at every step. A curve that ends without a peak gives only a lower bound on its strength. A cross at zero stress marks the strain of a further step, which isn't drawn since its atoms didn't settle.

In the pull across (0 0 1), the atoms were still moving when the last step stopped, with a force of 63 meV/Å. These strengths are for a perfect crystal at 0 K, with its symmetry kept, and along these loads alone. The weakest direction may be another, and vibrations and flaws would lower them all. Their ranges come from the steps' size alone, and leave out the k-mesh and the functional's error.

## Vibrations at the zone centre, in DFT: polymorph S1 of In2Ni3Si3

### The relaxed cell

Frequencies are curvatures of the energy at its minimum, and a low one moves a lot with a small error in the structure. So the cell and the atoms were relaxed again with the settings that give the forces: r²SCAN+rVV10 in our DFT code, with projector-augmented waves up to 500 eV and a mesh of 9×8×2 k-points through Γ. All the runs here are without spin polarisation or spin–orbit coupling, so what follows holds for the unpolarised crystal only. Our DFT code's steps follow, between which the energy can also shift slightly as the basis follows the cell. The aim was forces under 0.004 eV/Å and stresses under 0.01 GPa.

| Step | Energy above the lowest (meV/atom) | Largest force component (eV/Å) | Pressure (GPa) |
| --- | --- | --- | --- |
| 1 | 0.868 | 0.1197 | 0.068 |
| 2 | 0.257 | 0.0565 | 0.027 |
| 3 | 0.096 | 0.0278 | -0.097 |
| 4 | 0.078 | 0.0053 | -0.015 |
| 5 | 0.076 | 0.0011 | -0.004 |
| 6 | 0.076 | 0.0013 | 0.004 |
| 7 | 0.064 | 0.0041 | 0.021 |
| 8 | 0.019 | 0.0103 | -0.005 |
| 9 | 0.005 | 0.0052 | -0.005 |
| 10 | 0.000 | 0.0019 | 0.000 |
| 11 | 0.000 | 0.0006 | 0.000 |
| 12 | 0.000 | 0.0002 | 0.000 |

The volume went from 15.056 to 15.083 Å³ per atom. The total energy at rest is -3833.8816 eV per atom, which compares only with runs of the same build and settings. The space group is P-1 and the point group -1. The primitive cell that it returned, averaged over that symmetry, has these vectors, as rows in Å. They fix the Cartesian axes x, y and z of every tensor below:

```
 3.7699  -0.0087  -0.0446
 0.0140   4.7292  -0.0130
 0.4292   1.1618  27.0627
```

| Atom | Fractional coordinates in the primitive cell |
| --- | --- |
| Si1 | 0.74513 0.17764 0.66671 |
| Si2 | 0.25487 0.82236 0.33329 |
| Si3 | 0.75339 0.34605 0.38184 |
| Si4 | 0.24661 0.65395 0.61816 |
| Si5 | 0.74794 0.94841 0.57622 |
| Si6 | 0.25206 0.05159 0.42378 |
| Si7 | 0.25657 0.35972 0.27811 |
| Si8 | 0.74343 0.64028 0.72189 |
| Si9 | 0.24193 0.16163 0.77026 |
| Si10 | 0.75807 0.83837 0.22974 |
| Si11 | 0.25938 0.12982 0.18698 |
| Si12 | 0.74062 0.87018 0.81302 |
| Ni1 | 0.24698 0.14820 0.61030 |
| Ni2 | 0.75302 0.85180 0.38970 |
| Ni3 | 0.24430 0.40855 0.69403 |
| Ni4 | 0.24432 0.90850 0.69365 |
| Ni5 | 0.25229 0.53440 0.42066 |
| Ni6 | 0.74771 0.46560 0.57934 |
| Ni7 | 0.75852 0.32840 0.22285 |
| Ni8 | 0.24148 0.67160 0.77715 |
| Ni9 | 0.75570 0.59145 0.30597 |
| Ni10 | 0.75568 0.09150 0.30635 |
| Ni11 | 0.74089 0.35548 0.80521 |
| Ni12 | 0.25911 0.64452 0.19479 |
| In1 | 0.75031 0.73030 0.48514 |
| In2 | 0.24969 0.26970 0.51486 |
| In3 | 0.75145 0.26450 0.01723 |
| In4 | 0.24855 0.73550 0.98277 |
| In5 | 0.23967 0.53783 0.87474 |
| In6 | 0.25854 0.92957 0.09220 |
| In7 | 0.76033 0.46217 0.12526 |
| In8 | 0.74146 0.07043 0.90780 |

On the 9×8×2 k-mesh, r²SCAN+rVV10 gives this structure no gap. The levels are filled as a metal's, with a Gaussian smearing of 0.1 eV, and the frequencies can depend on both that width and the mesh. The response to an electric field wasn't calculated, as that is done here only for gaps above 0.3 eV.

### Displaced cells and force constants

Each atom that symmetry doesn't relate to an earlier one was moved by 0.015 Å, in as many directions as its site's symmetry needs, and in both senses unless symmetry turns one into the other. That takes 96 cells, where there would be 192 without symmetry. Our DFT code returned these energies in eV (at zero smearing) and forces along x, y and z in eV/Å, with the shifts in Å:

```
at rest; energy -122684.210332
Si1 -0.00003 0.00001 0.00002
Si2 0.00003 -0.00001 -0.00002
Si3 -0.00004 -0.00001 -0.00005
Si4 0.00004 0.00001 0.00005
Si5 0.00001 0.00000 0.00002
Si6 -0.00001 0.00000 -0.00002
Si7 0.00003 0.00006 0.00003
Si8 -0.00003 -0.00006 -0.00003
Si9 -0.00001 0.00001 -0.00004
Si10 0.00001 -0.00001 0.00004
Si11 -0.00011 -0.00006 -0.00004
Si12 0.00011 0.00006 0.00004
Ni1 -0.00008 -0.00003 -0.00004
Ni2 0.00008 0.00003 0.00004
Ni3 0.00001 -0.00002 -0.00002
Ni4 0.00023 0.00002 0.00004
Ni5 0.00000 -0.00005 0.00002
Ni6 0.00000 0.00005 -0.00002
Ni7 0.00003 -0.00007 0.00014
Ni8 -0.00003 0.00007 -0.00014
Ni9 -0.00001 0.00002 0.00002
Ni10 -0.00023 -0.00002 -0.00004
Ni11 0.00003 -0.00006 0.00016
Ni12 -0.00003 0.00006 -0.00016
In1 -0.00015 0.00005 0.00004
In2 0.00015 -0.00005 -0.00004
In3 -0.00013 -0.00007 0.00001
In4 0.00013 0.00007 -0.00001
In5 -0.00004 0.00012 0.00008
In6 -0.00001 -0.00010 -0.00001
In7 0.00004 -0.00012 -0.00008
In8 0.00001 0.00010 0.00001

Si1 moved by 0.01500 -0.00003 -0.00018; energy -122684.208816
Si1 -0.20153 0.00061 0.00146
Si2 0.00001 -0.00001 -0.00001
Si3 -0.00006 -0.00001 -0.00005
Si4 0.00483 -0.00001 -0.00007
Si5 0.00330 -0.00004 -0.00003
Si6 0.00036 -0.00001 -0.00002
Si7 0.00000 0.00006 0.00003
Si8 0.01961 -0.00019 -0.00011
Si9 0.00101 0.00001 -0.00001
Si10 0.00002 -0.00001 0.00004
Si11 -0.00008 -0.00006 -0.00004
Si12 0.00111 0.00006 0.00000
Ni1 0.03376 -0.00020 -0.00159
Ni2 0.00014 0.00003 0.00002
Ni3 0.08065 0.00150 0.00016
Ni4 0.05268 -0.00175 0.00037
Ni5 0.00004 -0.00005 0.00002
Ni6 0.00179 0.00005 -0.00009
Ni7 0.00001 -0.00007 0.00015
Ni8 0.00093 0.00009 -0.00015
Ni9 -0.00002 0.00002 0.00002
Ni10 -0.00014 -0.00002 -0.00004
Ni11 0.00061 -0.00008 0.00013
Ni12 -0.00003 0.00007 -0.00016
In1 -0.00006 0.00006 0.00004
In2 0.00057 -0.00006 -0.00006
In3 -0.00012 -0.00008 0.00001
In4 0.00020 0.00009 -0.00001
In5 0.00042 0.00011 0.00007
In6 -0.00003 -0.00009 -0.00002
In7 0.00001 -0.00012 -0.00007
In8 -0.00001 0.00009 0.00003

Si1 moved by -0.01500 0.00003 0.00018; energy -122684.208826
Si1 0.20145 -0.00106 -0.00287
Si2 0.00005 -0.00002 -0.00002
Si3 -0.00002 0.00000 -0.00005
Si4 -0.00476 0.00004 0.00004
Si5 -0.00329 -0.00002 0.00006
Si6 -0.00038 0.00000 -0.00003
Si7 0.00007 0.00007 0.00003
Si8 -0.01967 -0.00005 0.00032
Si9 -0.00104 0.00001 0.00001
Si10 0.00000 0.00000 0.00005
Si11 -0.00015 -0.00007 -0.00004
Si12 -0.00089 0.00005 0.00005
Ni1 -0.03395 -0.00012 -0.00110
Ni2 0.00001 0.00004 0.00004
Ni3 -0.08059 0.00216 0.00226
Ni4 -0.05220 -0.00106 0.00135
Ni5 -0.00004 -0.00005 0.00003
Ni6 -0.00179 0.00007 -0.00007
Ni7 0.00005 -0.00007 0.00013
Ni8 -0.00098 0.00010 -0.00016
Ni9 0.00000 0.00001 0.00001
Ni10 -0.00033 -0.00002 -0.00003
Ni11 -0.00055 -0.00007 0.00013
Ni12 -0.00004 0.00006 -0.00016
In1 -0.00024 0.00006 0.00005
In2 -0.00028 -0.00004 -0.00006
In3 -0.00015 -0.00006 0.00001
In4 0.00007 0.00006 -0.00001
In5 -0.00050 0.00012 0.00010
In6 0.00000 -0.00010 -0.00001
In7 0.00007 -0.00012 -0.00009
In8 0.00004 0.00010 0.00000

Si1 moved by 0.00004 0.01500 -0.00004; energy -122684.209715
Si1 -0.00036 -0.08759 -0.03089
Si2 0.00004 0.00003 0.00013
Si3 -0.00004 0.00002 -0.00013
Si4 0.00008 0.01091 0.00022
Si5 0.00010 0.00352 0.00710
Si6 -0.00001 -0.00042 -0.00042
Si7 0.00003 -0.00003 -0.00014
Si8 0.00010 0.02053 0.00878
Si9 -0.00002 -0.00165 0.00023
Si10 0.00002 0.00001 0.00005
Si11 -0.00012 0.00007 -0.00029
Si12 0.00012 -0.00006 0.00070
Ni1 -0.00008 0.00232 -0.00123
Ni2 0.00008 -0.00005 -0.00060
Ni3 0.00017 0.02914 0.01638
Ni4 0.00005 0.02504 -0.00858
Ni5 0.00001 0.00009 0.00103
Ni6 0.00007 -0.00209 0.00657
Ni7 0.00002 -0.00009 0.00040
Ni8 -0.00002 -0.00005 0.00003
Ni9 -0.00001 0.00008 -0.00016
Ni10 -0.00024 -0.00023 0.00000
Ni11 0.00005 0.00048 0.00070
Ni12 -0.00002 0.00009 -0.00007
In1 -0.00014 0.00145 0.00049
In2 0.00015 -0.00150 0.00023
In3 -0.00016 -0.00004 -0.00012
In4 0.00013 0.00014 -0.00026
In5 -0.00004 0.00011 -0.00037
In6 -0.00002 -0.00008 -0.00002
In7 0.00004 -0.00013 0.00001
In8 0.00004 -0.00001 0.00023

Si1 moved by -0.00004 -0.01500 0.00004; energy -122684.209636
Si1 0.00027 0.08763 0.02878
Si2 0.00002 -0.00006 -0.00014
Si3 -0.00004 -0.00003 0.00003
Si4 0.00000 -0.01090 -0.00036
Si5 -0.00009 -0.00356 -0.00718
Si6 0.00000 0.00041 0.00039
Si7 0.00004 0.00017 0.00019
Si8 -0.00016 -0.02046 -0.00784
Si9 -0.00001 0.00161 -0.00028
Si10 0.00001 -0.00002 0.00004
Si11 -0.00011 -0.00020 0.00021
Si12 0.00011 0.00028 -0.00064
Ni1 -0.00007 -0.00247 0.00128
Ni2 0.00008 0.00012 0.00065
Ni3 -0.00014 -0.02875 -0.01573
Ni4 0.00043 -0.02565 0.00938
Ni5 -0.00001 -0.00020 -0.00100
Ni6 -0.00006 0.00230 -0.00674
Ni7 0.00004 -0.00005 -0.00010
Ni8 -0.00003 0.00021 -0.00032
Ni9 -0.00001 -0.00004 0.00019
Ni10 -0.00023 0.00018 -0.00006
Ni11 0.00002 -0.00061 -0.00032
Ni12 -0.00005 0.00004 -0.00025
In1 -0.00015 -0.00134 -0.00040
In2 0.00015 0.00138 -0.00029
In3 -0.00011 -0.00010 0.00014
In4 0.00013 0.00001 0.00024
In5 -0.00004 0.00012 0.00052
In6 0.00000 -0.00012 -0.00001
In7 0.00005 -0.00010 -0.00017
In8 -0.00001 0.00021 -0.00020

Si1 moved by 0.00024 0.00064 0.01498; energy -122684.209584
Si1 -0.00218 -0.03388 -0.09067
Si2 0.00004 0.00012 0.00058
Si3 -0.00003 0.00017 0.00039
Si4 0.00001 0.00310 -0.00667
Si5 0.00030 0.00939 0.02293
Si6 -0.00001 -0.00030 -0.00032
Si7 0.00003 0.00004 0.00012
Si8 0.00015 0.00971 0.00613
Si9 0.00012 -0.00003 0.01083
Si10 0.00001 -0.00015 0.00004
Si11 -0.00012 0.00013 -0.00010
Si12 0.00013 -0.00075 0.00175
Ni1 0.00044 0.00478 0.02272
Ni2 0.00006 0.00007 -0.00114
Ni3 0.00047 0.01518 0.01334
Ni4 0.00070 -0.00730 0.01337
Ni5 -0.00002 -0.00014 -0.00082
Ni6 0.00002 0.00012 -0.00131
Ni7 0.00003 -0.00014 0.00000
Ni8 0.00000 -0.00118 0.00286
Ni9 -0.00001 0.00000 -0.00029
Ni10 -0.00024 -0.00020 -0.00018
Ni11 0.00005 -0.00021 0.00107
Ni12 -0.00003 0.00007 -0.00009
In1 -0.00012 0.00140 0.00176
In2 0.00019 -0.00035 0.00311
In3 -0.00014 -0.00014 -0.00025
In4 0.00012 -0.00007 -0.00028
In5 -0.00003 0.00033 0.00081
In6 -0.00001 -0.00009 0.00013
In7 0.00005 -0.00014 0.00029
In8 0.00000 0.00043 -0.00011

Si1 moved by -0.00024 -0.00064 -0.01498; energy -122684.209683
Si1 0.00215 0.03376 0.09366
Si2 0.00002 -0.00016 -0.00055
Si3 -0.00005 -0.00017 -0.00047
Si4 0.00007 -0.00314 0.00699
Si5 -0.00029 -0.00999 -0.02383
Si6 -0.00001 0.00031 0.00032
Si7 0.00003 0.00009 -0.00008
Si8 -0.00022 -0.00925 -0.00614
Si9 -0.00014 -0.00004 -0.01075
Si10 0.00001 0.00013 0.00002
Si11 -0.00011 -0.00025 0.00001
Si12 0.00009 0.00085 -0.00171
Ni1 -0.00064 -0.00506 -0.02413
Ni2 0.00010 0.00001 0.00116
Ni3 -0.00043 -0.01495 -0.01364
Ni4 -0.00022 0.00723 -0.01336
Ni5 0.00002 0.00004 0.00083
Ni6 -0.00002 0.00039 0.00043
Ni7 0.00003 0.00000 0.00030
Ni8 -0.00006 0.00130 -0.00294
Ni9 -0.00001 0.00004 0.00032
Ni10 -0.00023 0.00015 0.00009
Ni11 0.00001 0.00007 -0.00069
Ni12 -0.00004 0.00005 -0.00023
In1 -0.00018 -0.00132 -0.00172
In2 0.00011 0.00026 -0.00329
In3 -0.00013 -0.00001 0.00028
In4 0.00015 0.00021 0.00027
In5 -0.00005 -0.00012 -0.00071
In6 -0.00001 -0.00010 -0.00015
In7 0.00003 -0.00010 -0.00043
In8 0.00002 -0.00022 0.00013

Si3 moved by 0.01500 -0.00003 -0.00018; energy -122684.209499
Si1 -0.00005 0.00001 0.00002
Si2 0.00483 0.00002 0.00001
Si3 -0.11085 0.00009 -0.00113
Si4 -0.00001 0.00001 0.00005
Si5 -0.00026 0.00001 0.00001
Si6 0.03804 -0.00117 0.00029
Si7 0.00108 0.00006 0.00002
Si8 -0.00001 -0.00007 -0.00003
Si9 -0.00004 0.00001 -0.00004
Si10 0.00015 -0.00001 0.00008
Si11 -0.00004 -0.00007 -0.00003
Si12 0.00010 0.00007 0.00003
Ni1 -0.00009 -0.00003 -0.00003
Ni2 -0.00648 0.00022 0.00015
Ni3 -0.00006 -0.00002 -0.00003
Ni4 0.00026 0.00002 0.00004
Ni5 0.05965 0.00083 0.00057
Ni6 0.00061 0.00005 -0.00003
Ni7 0.00190 -0.00007 0.00015
Ni8 0.00000 0.00007 -0.00014
Ni9 0.00167 -0.00001 0.00015
Ni10 0.00698 -0.00002 -0.00005
Ni11 0.00000 -0.00007 0.00017
Ni12 -0.00019 0.00006 -0.00018
In1 0.00216 0.00009 -0.00003
In2 0.00088 -0.00007 -0.00003
In3 -0.00016 -0.00008 0.00001
In4 0.00015 0.00008 -0.00001
In5 -0.00005 0.00012 0.00007
In6 0.00002 -0.00011 -0.00001
In7 -0.00018 -0.00011 -0.00007
In8 0.00000 0.00010 0.00001

Si3 moved by -0.01500 0.00003 0.00018; energy -122684.209502
Si1 -0.00001 0.00001 0.00002
Si2 -0.00476 0.00002 0.00007
Si3 0.11071 -0.00088 -0.00373
Si4 0.00009 0.00001 0.00005
Si5 0.00028 0.00000 0.00003
Si6 -0.03803 -0.00062 0.00098
Si7 -0.00101 0.00007 0.00003
Si8 -0.00005 -0.00006 -0.00003
Si9 0.00001 0.00000 -0.00005
Si10 -0.00013 -0.00002 0.00008
Si11 -0.00018 -0.00007 -0.00005
Si12 0.00012 0.00006 0.00004
Ni1 -0.00006 -0.00003 -0.00005
Ni2 0.00664 0.00014 -0.00001
Ni3 0.00008 -0.00001 -0.00002
Ni4 0.00021 0.00002 0.00003
Ni5 -0.05963 0.00126 0.00213
Ni6 -0.00060 0.00006 -0.00003
Ni7 -0.00184 -0.00007 0.00020
Ni8 -0.00006 0.00007 -0.00014
Ni9 -0.00169 -0.00003 0.00024
Ni10 -0.00745 0.00002 0.00015
Ni11 0.00007 -0.00006 0.00016
Ni12 0.00012 0.00006 -0.00016
In1 -0.00245 0.00010 0.00004
In2 -0.00058 -0.00006 -0.00001
In3 -0.00011 -0.00005 0.00001
In4 0.00012 0.00005 -0.00002
In5 -0.00003 0.00012 0.00009
In6 -0.00004 -0.00008 0.00000
In7 0.00026 -0.00013 -0.00008
In8 0.00002 0.00010 0.00001

Si3 moved by 0.00004 0.01500 -0.00004; energy -122684.209061
Si1 -0.00003 0.00004 0.00019
Si2 0.00008 0.01094 0.00262
Si3 -0.00023 -0.17090 0.00400
Si4 0.00004 -0.00009 0.00005
Si5 0.00002 0.00020 0.00115
Si6 -0.00034 0.02280 -0.01893
Si7 0.00004 -0.00186 0.00031
Si8 -0.00003 -0.00004 0.00002
Si9 -0.00002 -0.00005 -0.00017
Si10 0.00000 0.00381 -0.00192
Si11 -0.00012 -0.00018 0.00003
Si12 0.00011 0.00000 0.00014
Ni1 -0.00008 0.00017 0.00036
Ni2 0.00033 0.08071 0.00080
Ni3 0.00001 -0.00010 0.00009
Ni4 0.00024 0.00022 -0.00011
Ni5 0.00025 0.02222 0.02149
Ni6 0.00000 0.00031 -0.00043
Ni7 0.00004 0.00136 0.00044
Ni8 -0.00003 0.00010 -0.00007
Ni9 -0.00025 0.01216 -0.02307
Ni10 -0.00007 0.01185 0.01089
Ni11 0.00004 -0.00004 0.00013
Ni12 -0.00004 -0.00002 0.00008
In1 -0.00011 0.00644 0.00148
In2 0.00016 -0.00031 0.00061
In3 -0.00013 -0.00005 0.00014
In4 0.00013 0.00007 -0.00009
In5 -0.00004 0.00014 0.00005
In6 -0.00002 -0.00013 -0.00007
In7 0.00005 0.00016 -0.00017
In8 0.00002 0.00005 -0.00004

Si3 moved by -0.00004 -0.01500 0.00004; energy -122684.209026
Si1 -0.00003 -0.00001 -0.00014
Si2 -0.00002 -0.01088 -0.00273
Si3 0.00015 0.17276 -0.00465
Si4 0.00004 0.00011 0.00006
Si5 -0.00001 -0.00022 -0.00110
Si6 0.00033 -0.02300 0.01946
Si7 0.00003 0.00192 -0.00018
Si8 -0.00004 -0.00009 -0.00009
Si9 -0.00001 0.00005 0.00008
Si10 0.00002 -0.00381 0.00195
Si11 -0.00011 0.00003 -0.00011
Si12 0.00012 0.00013 -0.00006
Ni1 -0.00008 -0.00023 -0.00046
Ni2 -0.00017 -0.08218 0.00001
Ni3 0.00001 0.00007 -0.00013
Ni4 0.00023 -0.00018 0.00019
Ni5 -0.00025 -0.02217 -0.02077
Ni6 0.00001 -0.00022 0.00040
Ni7 0.00002 -0.00150 -0.00009
Ni8 -0.00002 0.00003 -0.00021
Ni9 0.00022 -0.01212 0.02229
Ni10 -0.00040 -0.01216 -0.01169
Ni11 0.00003 -0.00009 0.00020
Ni12 -0.00003 0.00015 -0.00039
In1 -0.00018 -0.00637 -0.00128
In2 0.00014 0.00022 -0.00069
In3 -0.00014 -0.00009 -0.00012
In4 0.00014 0.00007 0.00007
In5 -0.00004 0.00010 0.00010
In6 0.00000 -0.00007 0.00004
In7 0.00003 -0.00040 0.00001
In8 0.00001 0.00015 0.00007

Si3 moved by 0.00024 0.00064 0.01498; energy -122684.209178
Si1 -0.00002 -0.00006 0.00045
Si2 -0.00003 0.00075 -0.00664
Si3 -0.00226 -0.00393 -0.14824
Si4 0.00004 0.00000 0.00013
Si5 0.00004 0.00035 0.00276
Si6 0.00039 -0.01341 0.01423
Si7 0.00017 0.00037 0.01090
Si8 -0.00004 -0.00023 0.00002
Si9 -0.00002 -0.00004 -0.00010
Si10 0.00014 -0.00180 0.01093
Si11 -0.00011 0.00064 0.00091
Si12 0.00012 0.00017 0.00002
Ni1 -0.00009 -0.00070 -0.00058
Ni2 0.00013 0.00393 0.00719
Ni3 0.00001 0.00007 0.00003
Ni4 0.00023 0.00012 -0.00062
Ni5 0.00056 0.02047 0.02831
Ni6 -0.00001 0.00035 -0.00133
Ni7 0.00004 -0.00018 0.00154
Ni8 -0.00002 0.00004 -0.00005
Ni9 0.00045 -0.01827 0.04408
Ni10 0.00010 0.01065 0.02190
Ni11 0.00002 -0.00014 0.00007
Ni12 -0.00004 0.00042 -0.00087
In1 -0.00004 0.00183 0.00876
In2 0.00022 -0.00126 0.00573
In3 -0.00013 0.00012 -0.00015
In4 0.00014 0.00000 0.00000
In5 -0.00003 0.00004 0.00030
In6 -0.00002 -0.00012 0.00004
In7 0.00004 -0.00039 0.00013
In8 0.00000 0.00020 0.00016

Si3 moved by -0.00024 -0.00064 -0.01498; energy -122684.209232
Si1 -0.00004 0.00009 -0.00043
Si2 0.00009 -0.00073 0.00681
Si3 0.00220 0.00298 0.15323
Si4 0.00004 0.00002 -0.00003
Si5 -0.00003 -0.00035 -0.00269
Si6 -0.00040 0.01302 -0.01439
Si7 -0.00011 -0.00024 -0.01095
Si8 -0.00003 0.00009 -0.00008
Si9 -0.00001 0.00006 0.00002
Si10 -0.00012 0.00179 -0.01114
Si11 -0.00012 -0.00076 -0.00099
Si12 0.00011 -0.00005 0.00006
Ni1 -0.00007 0.00063 0.00058
Ni2 0.00002 -0.00373 -0.00749
Ni3 0.00002 -0.00011 -0.00006
Ni4 0.00024 -0.00007 0.00070
Ni5 -0.00054 -0.01989 -0.02785
Ni6 0.00002 -0.00025 0.00127
Ni7 0.00002 0.00001 -0.00128
Ni8 -0.00004 0.00010 -0.00024
Ni9 -0.00049 0.02020 -0.04712
Ni10 -0.00060 -0.01214 -0.02405
Ni11 0.00005 0.00001 0.00026
Ni12 -0.00003 -0.00030 0.00057
In1 -0.00025 -0.00162 -0.00859
In2 0.00008 0.00111 -0.00566
In3 -0.00014 -0.00028 0.00017
In4 0.00012 0.00015 -0.00001
In5 -0.00005 0.00019 -0.00015
In6 -0.00001 -0.00008 -0.00007
In7 0.00004 0.00016 -0.00025
In8 0.00002 0.00000 -0.00014

Si5 moved by 0.01500 -0.00003 -0.00018; energy -122684.209278
Si1 0.00327 0.00001 -0.00005
Si2 0.00040 -0.00002 -0.00001
Si3 -0.00031 0.00000 -0.00004
Si4 0.03808 -0.00107 0.00036
Si5 -0.14019 -0.00063 -0.00020
Si6 0.00322 -0.00002 -0.00006
Si7 0.00004 0.00007 0.00003
Si8 0.00123 -0.00008 -0.00009
Si9 -0.00008 0.00000 -0.00004
Si10 0.00005 -0.00001 0.00003
Si11 -0.00006 -0.00006 -0.00004
Si12 -0.00016 0.00007 0.00003
Ni1 0.08115 0.00118 0.00033
Ni2 0.00113 0.00002 -0.00002
Ni3 -0.00214 0.00001 0.00002
Ni4 0.00173 0.00005 0.00003
Ni5 -0.00120 -0.00006 0.00002
Ni6 -0.00217 0.00028 0.00002
Ni7 0.00010 -0.00007 0.00015
Ni8 0.00001 0.00007 -0.00012
Ni9 0.00009 0.00002 0.00001
Ni10 0.00003 -0.00003 -0.00004
Ni11 0.00045 -0.00006 0.00017
Ni12 -0.00002 0.00007 -0.00015
In1 -0.00288 0.00010 0.00024
In2 0.01811 0.00015 -0.00057
In3 -0.00012 -0.00007 0.00001
In4 0.00017 0.00008 -0.00001
In5 0.00015 0.00012 0.00007
In6 -0.00001 -0.00011 -0.00001
In7 -0.00001 -0.00011 -0.00008
In8 -0.00003 0.00010 0.00002

Si5 moved by -0.01500 0.00003 0.00018; energy -122684.209282
Si1 -0.00333 0.00003 0.00006
Si2 -0.00034 -0.00002 -0.00001
Si3 0.00023 0.00000 -0.00006
Si4 -0.03799 -0.00051 0.00104
Si5 0.14015 -0.00189 -0.00337
Si6 -0.00324 0.00003 -0.00001
Si7 0.00003 0.00006 0.00003
Si8 -0.00130 -0.00007 -0.00004
Si9 0.00006 0.00000 -0.00004
Si10 -0.00002 0.00000 0.00005
Si11 -0.00017 -0.00007 -0.00003
Si12 0.00038 0.00006 0.00003
Ni1 -0.08126 0.00181 0.00251
Ni2 -0.00098 0.00003 0.00006
Ni3 0.00217 -0.00001 -0.00004
Ni4 -0.00126 0.00006 0.00003
Ni5 0.00119 -0.00006 -0.00001
Ni6 0.00218 0.00020 -0.00007
Ni7 -0.00004 -0.00007 0.00013
Ni8 -0.00006 0.00007 -0.00011
Ni9 -0.00011 0.00001 0.00001
Ni10 -0.00050 -0.00002 -0.00003
Ni11 -0.00038 -0.00006 0.00016
Ni12 -0.00005 0.00006 -0.00017
In1 0.00259 0.00003 0.00013
In2 -0.01782 0.00034 -0.00025
In3 -0.00014 -0.00007 0.00001
In4 0.00010 0.00007 -0.00001
In5 -0.00023 0.00012 0.00008
In6 -0.00001 -0.00009 -0.00002
In7 0.00009 -0.00012 -0.00008
In8 0.00005 0.00009 0.00001

Si5 moved by 0.00004 0.01500 -0.00004; energy -122684.209071
Si1 0.00009 0.00346 0.00961
Si2 0.00002 -0.00043 -0.00031
Si3 -0.00003 0.00020 0.00029
Si4 -0.00024 0.02287 -0.01386
Si5 -0.00041 -0.17349 -0.01951
Si6 -0.00003 0.00153 -0.00139
Si7 0.00003 0.00003 0.00003
Si8 -0.00004 -0.00025 -0.00074
Si9 -0.00001 -0.00006 0.00068
Si10 0.00002 0.00007 0.00028
Si11 -0.00011 -0.00001 0.00001
Si12 0.00013 0.00050 0.00017
Ni1 0.00020 0.03001 0.02400
Ni2 0.00008 0.00079 0.00004
Ni3 0.00004 0.00214 0.00214
Ni4 0.00023 0.00159 -0.00022
Ni5 0.00000 -0.00058 -0.00009
Ni6 0.00020 0.09268 -0.00593
Ni7 0.00002 -0.00013 -0.00031
Ni8 -0.00004 -0.00019 -0.00080
Ni9 -0.00001 0.00012 -0.00020
Ni10 -0.00023 -0.00009 0.00006
Ni11 0.00003 -0.00002 -0.00005
Ni12 -0.00003 0.00006 -0.00002
In1 0.00012 0.00584 0.02072
In2 -0.00003 0.01352 -0.01449
In3 -0.00014 -0.00006 -0.00006
In4 0.00013 0.00009 -0.00002
In5 -0.00004 -0.00007 0.00016
In6 -0.00002 -0.00012 -0.00002
In7 0.00004 -0.00013 -0.00006
In8 0.00002 0.00013 -0.00007

Si5 moved by -0.00004 -0.01500 0.00004; energy -122684.208967
Si1 -0.00015 -0.00363 -0.00935
Si2 0.00004 0.00040 0.00027
Si3 -0.00005 -0.00021 -0.00038
Si4 0.00033 -0.02295 0.01463
Si5 0.00042 0.17642 0.01860
Si6 0.00002 -0.00154 0.00132
Si7 0.00004 0.00010 0.00004
Si8 -0.00003 0.00018 0.00068
Si9 -0.00001 0.00005 -0.00072
Si10 0.00001 -0.00008 -0.00018
Si11 -0.00011 -0.00012 -0.00010
Si12 0.00010 -0.00037 -0.00009
Ni1 -0.00035 -0.02990 -0.02337
Ni2 0.00007 -0.00073 -0.00003
Ni3 -0.00002 -0.00214 -0.00209
Ni4 0.00023 -0.00156 0.00025
Ni5 0.00000 0.00047 0.00018
Ni6 -0.00020 -0.09557 0.00606
Ni7 0.00004 -0.00001 0.00059
Ni8 -0.00002 0.00035 0.00050
Ni9 -0.00001 -0.00008 0.00023
Ni10 -0.00023 0.00004 -0.00014
Ni11 0.00004 -0.00012 0.00037
Ni12 -0.00004 0.00007 -0.00031
In1 -0.00042 -0.00556 -0.02108
In2 0.00032 -0.01368 0.01401
In3 -0.00013 -0.00008 0.00008
In4 0.00014 0.00006 0.00000
In5 -0.00004 0.00030 0.00000
In6 -0.00001 -0.00007 0.00000
In7 0.00004 -0.00011 -0.00010
In8 0.00001 0.00007 0.00010

Si5 moved by 0.00024 0.00064 0.01498; energy -122684.209487
Si1 0.00028 0.00768 0.02395
Si2 0.00003 -0.00044 -0.00033
Si3 -0.00002 0.00114 0.00267
Si4 0.00042 -0.01848 0.01447
Si5 -0.00196 -0.02689 -0.10857
Si6 0.00009 -0.00126 0.00583
Si7 0.00004 0.00017 -0.00021
Si8 -0.00001 0.00042 0.00138
Si9 0.00000 0.00030 0.00107
Si10 0.00002 -0.00006 0.00034
Si11 -0.00013 0.00009 -0.00039
Si12 0.00011 0.00003 -0.00095
Ni1 0.00045 0.02018 0.02025
Ni2 0.00005 -0.00006 -0.00225
Ni3 0.00000 0.00095 -0.00208
Ni4 0.00030 0.00116 0.00675
Ni5 -0.00012 -0.00078 -0.00833
Ni6 -0.00001 0.01224 -0.00302
Ni7 0.00002 -0.00039 0.00013
Ni8 -0.00002 -0.00138 0.00170
Ni9 -0.00002 0.00028 -0.00020
Ni10 -0.00023 -0.00014 0.00059
Ni11 0.00002 0.00002 -0.00062
Ni12 -0.00003 0.00006 -0.00041
In1 0.00035 0.01795 0.03801
In2 0.00037 -0.01242 0.01040
In3 -0.00013 -0.00029 0.00010
In4 0.00013 0.00018 0.00032
In5 -0.00004 -0.00029 -0.00037
In6 -0.00001 -0.00016 -0.00016
In7 0.00004 -0.00016 -0.00013
In8 0.00001 0.00037 0.00009

Si5 moved by -0.00024 -0.00064 -0.01498; energy -122684.209516
Si1 -0.00033 -0.00703 -0.02301
Si2 0.00003 0.00040 0.00031
Si3 -0.00006 -0.00113 -0.00272
Si4 -0.00033 0.01784 -0.01457
Si5 0.00198 0.02683 0.11059
Si6 -0.00010 0.00128 -0.00601
Si7 0.00003 -0.00004 0.00029
Si8 -0.00006 -0.00061 -0.00139
Si9 -0.00002 -0.00029 -0.00115
Si10 0.00001 0.00004 -0.00024
Si11 -0.00010 -0.00021 0.00032
Si12 0.00012 0.00008 0.00103
Ni1 -0.00058 -0.01961 -0.02018
Ni2 0.00010 0.00011 0.00228
Ni3 0.00003 -0.00100 0.00216
Ni4 0.00016 -0.00111 -0.00671
Ni5 0.00012 0.00067 0.00829
Ni6 0.00002 -0.01172 0.00277
Ni7 0.00004 0.00025 0.00012
Ni8 -0.00004 0.00152 -0.00197
Ni9 -0.00001 -0.00023 0.00023
Ni10 -0.00024 0.00007 -0.00067
Ni11 0.00005 -0.00014 0.00092
Ni12 -0.00004 0.00007 0.00008
In1 -0.00067 -0.01912 -0.04025
In2 -0.00008 0.01272 -0.01065
In3 -0.00014 0.00015 -0.00008
In4 0.00013 -0.00004 -0.00033
In5 -0.00004 0.00052 0.00051
In6 -0.00001 -0.00004 0.00013
In7 0.00004 -0.00008 -0.00002
In8 0.00001 -0.00016 -0.00007

Si7 moved by 0.01500 -0.00003 -0.00018; energy -122684.208816
Si1 -0.00006 0.00001 0.00001
Si2 0.01967 -0.00013 -0.00011
Si3 0.00101 0.00000 -0.00002
Si4 0.00006 0.00001 0.00005
Si5 0.00001 0.00000 0.00002
Si6 0.00126 -0.00001 -0.00005
Si7 -0.20204 0.00066 0.00143
Si8 -0.00015 -0.00006 -0.00003
Si9 0.00005 0.00000 -0.00005
Si10 0.00458 -0.00003 -0.00008
Si11 0.00339 -0.00009 -0.00011
Si12 0.00004 0.00008 0.00005
Ni1 -0.00006 -0.00004 -0.00003
Ni2 0.00086 0.00005 0.00001
Ni3 0.00003 -0.00001 -0.00001
Ni4 0.00028 0.00002 0.00004
Ni5 0.00083 -0.00007 -0.00001
Ni6 -0.00005 0.00005 -0.00003
Ni7 0.04041 -0.00026 -0.00147
Ni8 0.00003 0.00006 -0.00013
Ni9 0.07761 0.00151 0.00022
Ni10 0.04936 -0.00174 0.00034
Ni11 0.00007 -0.00006 0.00016
Ni12 0.00144 0.00005 -0.00018
In1 0.00037 0.00005 0.00004
In2 0.00006 -0.00005 -0.00003
In3 0.00010 -0.00007 0.00000
In4 0.00012 0.00006 -0.00001
In5 0.00000 0.00012 0.00010
In6 0.00018 -0.00009 -0.00001
In7 0.00054 -0.00014 -0.00011
In8 -0.00002 0.00010 0.00001

Si7 moved by -0.01500 0.00003 0.00018; energy -122684.208817
Si1 0.00000 0.00001 0.00001
Si2 -0.01961 0.00002 0.00032
Si3 -0.00108 -0.00001 0.00000
Si4 0.00002 0.00001 0.00006
Si5 0.00000 0.00000 0.00001
Si6 -0.00127 -0.00001 -0.00003
Si7 0.20209 -0.00097 -0.00266
Si8 0.00008 -0.00006 -0.00003
Si9 -0.00008 0.00001 -0.00003
Si10 -0.00456 0.00003 0.00006
Si11 -0.00362 -0.00011 0.00002
Si12 0.00019 0.00005 0.00003
Ni1 -0.00009 -0.00003 -0.00003
Ni2 -0.00071 0.00007 0.00004
Ni3 -0.00001 -0.00002 -0.00003
Ni4 0.00019 0.00002 0.00004
Ni5 -0.00084 -0.00006 0.00002
Ni6 0.00005 0.00005 -0.00002
Ni7 -0.04040 -0.00017 -0.00110
Ni8 -0.00009 0.00007 -0.00015
Ni9 -0.07760 0.00210 0.00224
Ni10 -0.04980 -0.00104 0.00126
Ni11 0.00000 -0.00007 0.00016
Ni12 -0.00151 0.00007 -0.00019
In1 -0.00067 0.00006 0.00004
In2 0.00023 -0.00005 -0.00003
In3 -0.00037 -0.00008 0.00002
In4 0.00015 0.00008 0.00000
In5 -0.00008 0.00011 0.00005
In6 -0.00020 -0.00010 0.00000
In7 -0.00046 -0.00009 -0.00009
In8 0.00004 0.00010 0.00002

Si7 moved by 0.00004 0.01500 -0.00004; energy -122684.209756
Si1 -0.00003 -0.00009 -0.00002
Si2 0.00017 0.02058 0.00908
Si3 -0.00004 -0.00193 0.00031
Si4 0.00003 0.00003 -0.00011
Si5 0.00001 -0.00004 0.00013
Si6 0.00000 -0.00016 0.00048
Si7 -0.00027 -0.08500 -0.02661
Si8 -0.00003 0.00012 0.00015
Si9 -0.00002 -0.00005 -0.00005
Si10 0.00007 0.01039 0.00050
Si11 -0.00004 0.00340 0.00622
Si12 0.00012 -0.00007 0.00019
Ni1 -0.00008 0.00005 0.00012
Ni2 0.00009 -0.00030 0.00031
Ni3 0.00001 -0.00019 -0.00003
Ni4 0.00024 0.00026 -0.00003
Ni5 0.00000 0.00048 0.00016
Ni6 0.00001 0.00001 0.00023
Ni7 0.00004 0.00235 -0.00023
Ni8 -0.00002 0.00008 -0.00001
Ni9 0.00020 0.02786 0.01717
Ni10 -0.00045 0.02368 -0.00889
Ni11 -0.00001 -0.00006 -0.00003
Ni12 -0.00006 -0.00121 0.00069
In1 -0.00015 0.00042 -0.00048
In2 0.00015 -0.00046 -0.00007
In3 -0.00016 -0.00005 0.00025
In4 0.00018 -0.00020 -0.00002
In5 -0.00004 0.00020 0.00014
In6 0.00000 0.00048 0.00075
In7 0.00005 -0.00075 -0.00034
In8 0.00002 0.00017 0.00004

Si7 moved by -0.00004 -0.01500 0.00004; energy -122684.209637
Si1 -0.00003 0.00011 0.00003
Si2 -0.00010 -0.02041 -0.00811
Si3 -0.00004 0.00185 -0.00040
Si4 0.00004 -0.00002 0.00021
Si5 0.00000 0.00004 -0.00009
Si6 -0.00001 0.00026 -0.00056
Si7 0.00031 0.08514 0.02462
Si8 -0.00004 -0.00025 -0.00020
Si9 0.00000 0.00006 -0.00003
Si10 -0.00005 -0.01043 -0.00065
Si11 -0.00019 -0.00357 -0.00642
Si12 0.00010 0.00019 -0.00010
Ni1 -0.00007 -0.00011 -0.00017
Ni2 0.00007 0.00039 -0.00025
Ni3 0.00001 0.00016 -0.00001
Ni4 0.00023 -0.00021 0.00010
Ni5 -0.00001 -0.00058 -0.00005
Ni6 0.00000 0.00010 -0.00026
Ni7 0.00002 -0.00256 0.00067
Ni8 -0.00004 0.00006 -0.00029
Ni9 -0.00021 -0.02744 -0.01646
Ni10 -0.00001 -0.02434 0.00952
Ni11 0.00008 -0.00007 0.00035
Ni12 -0.00001 0.00147 -0.00124
In1 -0.00014 -0.00030 0.00055
In2 0.00015 0.00035 0.00001
In3 -0.00011 -0.00011 -0.00022
In4 0.00009 0.00035 -0.00001
In5 -0.00004 0.00003 0.00002
In6 -0.00002 -0.00068 -0.00076
In7 0.00003 0.00052 0.00019
In8 0.00000 0.00002 -0.00001

Si7 moved by 0.00024 0.00064 0.01498; energy -122684.209451
Si1 -0.00003 -0.00015 0.00010
Si2 0.00021 0.00944 0.00614
Si3 0.00010 0.00014 0.01094
Si4 0.00004 0.00006 0.00008
Si5 0.00000 -0.00001 -0.00023
Si6 0.00000 -0.00072 0.00139
Si7 -0.00230 -0.02961 -0.09698
Si8 -0.00004 0.00011 -0.00024
Si9 -0.00003 0.00012 0.00007
Si10 0.00001 0.00271 -0.00607
Si11 0.00011 0.00833 0.02167
Si12 0.00013 -0.00012 0.00008
Ni1 -0.00008 -0.00008 -0.00051
Ni2 0.00013 -0.00103 0.00259
Ni3 -0.00001 0.00005 0.00002
Ni4 0.00023 -0.00001 0.00032
Ni5 0.00001 -0.00035 0.00067
Ni6 0.00001 -0.00011 -0.00010
Ni7 0.00061 0.00556 0.02346
Ni8 0.00001 0.00022 -0.00013
Ni9 0.00046 0.01472 0.01339
Ni10 0.00021 -0.00789 0.01299
Ni11 -0.00003 -0.00018 0.00007
Ni12 0.00012 -0.00230 0.00563
In1 -0.00014 0.00020 0.00034
In2 0.00015 0.00020 -0.00001
In3 -0.00015 -0.00054 -0.00061
In4 0.00019 0.00060 0.00096
In5 -0.00002 -0.00007 -0.00033
In6 0.00001 -0.00014 0.00081
In7 0.00007 0.00031 0.00288
In8 0.00001 0.00052 0.00060

Si7 moved by -0.00024 -0.00064 -0.01498; energy -122684.209726
Si1 -0.00003 0.00018 -0.00011
Si2 -0.00015 -0.00895 -0.00616
Si3 -0.00018 -0.00024 -0.01092
Si4 0.00004 -0.00005 0.00001
Si5 0.00001 0.00001 0.00026
Si6 -0.00002 0.00072 -0.00149
Si7 0.00241 0.02941 0.10031
Si8 -0.00003 -0.00025 0.00017
Si9 0.00001 -0.00010 -0.00015
Si10 0.00001 -0.00278 0.00643
Si11 -0.00036 -0.00901 -0.02268
Si12 0.00010 0.00023 0.00000
Ni1 -0.00007 0.00000 0.00048
Ni2 0.00002 0.00106 -0.00226
Ni3 0.00003 -0.00009 -0.00005
Ni4 0.00024 0.00005 -0.00023
Ni5 -0.00001 0.00024 -0.00055
Ni6 0.00000 0.00022 0.00008
Ni7 -0.00061 -0.00590 -0.02455
Ni8 -0.00007 -0.00009 -0.00017
Ni9 -0.00046 -0.01444 -0.01361
Ni10 -0.00067 0.00772 -0.01314
Ni11 0.00010 0.00005 0.00026
Ni12 -0.00020 0.00304 -0.00712
In1 -0.00015 -0.00011 -0.00030
In2 0.00015 -0.00030 -0.00004
In3 -0.00012 0.00039 0.00060
In4 0.00007 -0.00044 -0.00100
In5 -0.00006 0.00030 0.00050
In6 -0.00004 -0.00008 -0.00085
In7 0.00001 -0.00052 -0.00314
In8 0.00002 -0.00031 -0.00058

Si9 moved by 0.01500 -0.00003 -0.00018; energy -122684.209385
Si1 0.00099 0.00001 -0.00001
Si2 0.00004 -0.00001 -0.00002
Si3 -0.00006 -0.00001 -0.00006
Si4 0.00018 0.00000 0.00009
Si5 -0.00006 -0.00001 0.00001
Si6 0.00003 0.00000 -0.00002
Si7 0.00010 0.00006 0.00001
Si8 0.00454 -0.00002 0.00000
Si9 -0.12665 -0.00023 -0.00099
Si10 -0.00008 0.00000 0.00003
Si11 0.00002 -0.00007 -0.00005
Si12 0.03689 -0.00105 0.00035
Ni1 0.00180 -0.00003 -0.00003
Ni2 0.00004 0.00003 0.00004
Ni3 0.00128 -0.00005 0.00008
Ni4 0.00690 0.00004 0.00000
Ni5 0.00003 -0.00005 0.00002
Ni6 -0.00019 0.00005 -0.00002
Ni7 0.00000 -0.00005 0.00019
Ni8 -0.00590 0.00029 -0.00010
Ni9 0.00002 0.00001 0.00002
Ni10 -0.00028 -0.00002 -0.00002
Ni11 0.07797 0.00100 0.00066
Ni12 -0.00008 0.00006 -0.00013
In1 -0.00016 0.00005 0.00004
In2 -0.00002 -0.00006 -0.00004
In3 -0.00016 -0.00008 0.00005
In4 -0.00027 0.00007 -0.00005
In5 0.00309 0.00019 -0.00001
In6 0.00001 -0.00006 -0.00003
In7 0.00008 -0.00013 -0.00010
In8 -0.00011 0.00005 0.00005

Si9 moved by -0.01500 0.00003 0.00018; energy -122684.209378
Si1 -0.00105 0.00002 0.00002
Si2 0.00002 -0.00002 -0.00001
Si3 -0.00002 -0.00001 -0.00005
Si4 -0.00010 -0.00001 0.00010
Si5 0.00008 0.00000 0.00002
Si6 -0.00005 0.00000 -0.00002
Si7 -0.00003 0.00007 0.00005
Si8 -0.00460 -0.00005 0.00001
Si9 0.12656 -0.00119 -0.00405
Si10 0.00010 -0.00001 0.00005
Si11 -0.00024 -0.00005 -0.00003
Si12 -0.03665 -0.00055 0.00105
Ni1 -0.00195 -0.00003 0.00003
Ni2 0.00011 0.00004 0.00003
Ni3 -0.00126 -0.00005 0.00017
Ni4 -0.00643 0.00005 0.00022
Ni5 -0.00004 -0.00005 0.00002
Ni6 0.00020 0.00005 -0.00004
Ni7 0.00006 -0.00009 0.00009
Ni8 0.00584 0.00022 -0.00012
Ni9 -0.00004 0.00002 0.00002
Ni10 -0.00019 -0.00003 -0.00005
Ni11 -0.07787 0.00159 0.00260
Ni12 0.00001 0.00006 -0.00019
In1 -0.00014 0.00005 0.00004
In2 0.00032 -0.00006 -0.00004
In3 -0.00011 -0.00007 -0.00002
In4 0.00054 0.00008 0.00003
In5 -0.00317 0.00011 0.00013
In6 -0.00003 -0.00014 0.00000
In7 0.00000 -0.00010 -0.00006
In8 0.00013 0.00013 0.00000

Si9 moved by 0.00004 0.01500 -0.00004; energy -122684.209048
Si1 -0.00003 -0.00164 0.00010
Si2 0.00002 0.00000 -0.00016
Si3 -0.00004 -0.00005 -0.00010
Si4 0.00003 0.00382 -0.00195
Si5 0.00001 -0.00007 0.00031
Si6 -0.00001 0.00007 -0.00008
Si7 0.00003 0.00001 0.00015
Si8 0.00000 0.01038 0.00224
Si9 -0.00027 -0.17492 0.00321
Si10 0.00002 0.00006 0.00012
Si11 -0.00014 -0.00009 -0.00017
Si12 -0.00016 0.02149 -0.01897
Ni1 -0.00007 0.00137 0.00054
Ni2 0.00008 0.00011 0.00016
Ni3 -0.00021 0.01191 -0.02257
Ni4 0.00036 0.01064 0.00881
Ni5 0.00000 -0.00005 0.00000
Ni6 0.00000 -0.00027 -0.00022
Ni7 0.00001 -0.00012 0.00020
Ni8 0.00022 0.08353 -0.00058
Ni9 -0.00001 0.00000 -0.00001
Ni10 -0.00024 -0.00001 -0.00001
Ni11 0.00037 0.02789 0.02648
Ni12 -0.00003 0.00010 -0.00030
In1 -0.00014 0.00000 -0.00002
In2 0.00014 0.00018 -0.00021
In3 -0.00015 -0.00009 0.00033
In4 0.00016 0.00020 0.00053
In5 -0.00003 0.00558 0.00172
In6 0.00001 -0.00007 -0.00005
In7 0.00002 -0.00009 -0.00010
In8 0.00006 0.00010 0.00060

Si9 moved by -0.00004 -0.01500 0.00004; energy -122684.208974
Si1 -0.00003 0.00162 0.00002
Si2 0.00004 -0.00003 0.00012
Si3 -0.00004 0.00004 -0.00001
Si4 0.00005 -0.00380 0.00202
Si5 0.00001 0.00004 -0.00027
Si6 0.00000 -0.00007 0.00003
Si7 0.00004 0.00012 -0.00007
Si8 -0.00007 -0.01045 -0.00239
Si9 0.00025 0.17745 -0.00395
Si10 0.00001 -0.00007 -0.00003
Si11 -0.00009 -0.00004 0.00009
Si12 0.00040 -0.02158 0.01962
Ni1 -0.00009 -0.00143 -0.00056
Ni2 0.00007 -0.00004 -0.00009
Ni3 0.00022 -0.01196 0.02173
Ni4 0.00010 -0.01081 -0.00940
Ni5 0.00000 -0.00006 0.00005
Ni6 0.00000 0.00038 0.00017
Ni7 0.00005 -0.00002 0.00008
Ni8 -0.00028 -0.08562 0.00098
Ni9 -0.00001 0.00003 0.00005
Ni10 -0.00023 -0.00004 -0.00005
Ni11 -0.00029 -0.02783 -0.02540
Ni12 -0.00004 0.00003 -0.00003
In1 -0.00015 0.00010 0.00009
In2 0.00015 -0.00029 0.00013
In3 -0.00012 -0.00006 -0.00030
In4 0.00011 -0.00006 -0.00052
In5 -0.00005 -0.00536 -0.00148
In6 -0.00003 -0.00014 0.00002
In7 0.00006 -0.00014 -0.00007
In8 -0.00003 0.00008 -0.00059

Si9 moved by 0.00024 0.00064 0.01498; energy -122684.209289
Si1 0.00011 0.00024 0.01073
Si2 0.00003 -0.00001 -0.00001
Si3 -0.00004 -0.00013 -0.00011
Si4 0.00017 -0.00172 0.01094
Si5 0.00002 0.00069 0.00111
Si6 -0.00001 0.00023 0.00025
Si7 0.00003 0.00006 0.00015
Si8 -0.00010 0.00096 -0.00613
Si9 -0.00215 -0.00487 -0.13976
Si10 0.00000 0.00007 0.00026
Si11 -0.00008 -0.00025 -0.00005
Si12 0.00049 -0.01506 0.01478
Ni1 -0.00005 0.00025 0.00197
Ni2 0.00007 -0.00019 -0.00028
Ni3 0.00045 -0.01778 0.04144
Ni4 0.00051 0.00863 0.01903
Ni5 0.00000 -0.00002 -0.00002
Ni6 0.00000 0.00021 -0.00069
Ni7 0.00004 -0.00003 0.00051
Ni8 -0.00003 0.00409 0.00405
Ni9 -0.00002 0.00010 -0.00002
Ni10 -0.00023 -0.00001 -0.00040
Ni11 0.00064 0.02331 0.02743
Ni12 -0.00006 0.00024 -0.00070
In1 -0.00014 0.00008 0.00000
In2 0.00013 -0.00033 -0.00013
In3 -0.00011 -0.00067 0.00028
In4 0.00018 0.00095 0.00146
In5 0.00004 0.00219 0.00877
In6 0.00003 -0.00001 0.00022
In7 0.00004 -0.00031 0.00030
In8 0.00004 -0.00089 0.00463

Si9 moved by -0.00024 -0.00064 -0.01498; energy -122684.209242
Si1 -0.00017 -0.00019 -0.01084
Si2 0.00003 -0.00002 -0.00001
Si3 -0.00004 0.00012 0.00001
Si4 -0.00009 0.00176 -0.01112
Si5 0.00000 -0.00070 -0.00108
Si6 0.00000 -0.00024 -0.00030
Si7 0.00004 0.00007 -0.00008
Si8 0.00004 -0.00105 0.00620
Si9 0.00214 0.00386 0.14472
Si10 0.00002 -0.00008 -0.00017
Si11 -0.00015 0.00013 -0.00002
Si12 -0.00025 0.01475 -0.01473
Ni1 -0.00010 -0.00035 -0.00206
Ni2 0.00008 0.00026 0.00033
Ni3 -0.00045 0.01958 -0.04441
Ni4 -0.00007 -0.00991 -0.02090
Ni5 -0.00001 -0.00009 0.00006
Ni6 0.00001 -0.00011 0.00067
Ni7 0.00002 -0.00011 -0.00022
Ni8 -0.00003 -0.00374 -0.00464
Ni9 -0.00001 -0.00007 0.00006
Ni10 -0.00024 -0.00003 0.00032
Ni11 -0.00054 -0.02280 -0.02698
Ni12 -0.00001 -0.00011 0.00036
In1 -0.00016 0.00003 0.00006
In2 0.00016 0.00023 0.00007
In3 -0.00016 0.00051 -0.00024
In4 0.00009 -0.00081 -0.00144
In5 -0.00012 -0.00184 -0.00848
In6 -0.00005 -0.00020 -0.00025
In7 0.00004 0.00008 -0.00045
In8 -0.00001 0.00105 -0.00446

Si11 moved by 0.01500 -0.00003 -0.00018; energy -122684.209387
Si1 0.00001 0.00001 0.00001
Si2 0.00103 -0.00003 -0.00005
Si3 0.00003 -0.00002 -0.00006
Si4 0.00003 0.00000 0.00006
Si5 0.00006 0.00000 0.00001
Si6 -0.00028 0.00002 -0.00002
Si7 0.00354 0.00007 -0.00004
Si8 -0.00011 -0.00005 -0.00002
Si9 0.00012 -0.00002 -0.00001
Si10 0.03679 -0.00100 0.00037
Si11 -0.12889 -0.00064 -0.00027
Si12 -0.00031 0.00010 0.00010
Ni1 -0.00013 -0.00002 -0.00002
Ni2 0.00009 0.00003 0.00009
Ni3 0.00001 -0.00002 -0.00001
Ni4 0.00024 0.00003 0.00001
Ni5 0.00046 -0.00006 0.00000
Ni6 0.00000 0.00005 -0.00001
Ni7 0.07372 0.00093 0.00053
Ni8 -0.00027 0.00003 -0.00022
Ni9 -0.00220 0.00004 0.00007
Ni10 0.00177 0.00001 -0.00004
Ni11 0.00029 -0.00006 0.00016
Ni12 -0.00178 0.00028 -0.00017
In1 0.00001 0.00005 0.00004
In2 0.00013 -0.00004 -0.00005
In3 0.00063 -0.00015 0.00003
In4 0.00009 0.00014 -0.00020
In5 -0.00009 0.00021 0.00017
In6 0.00057 0.00013 0.00028
In7 0.01425 -0.00006 -0.00075
In8 0.00018 0.00004 0.00002

Si11 moved by -0.01500 0.00003 0.00018; energy -122684.209346
Si1 -0.00007 0.00001 0.00002
Si2 -0.00097 -0.00002 -0.00002
Si3 -0.00011 -0.00001 -0.00005
Si4 0.00005 0.00001 0.00005
Si5 -0.00005 0.00000 0.00003
Si6 0.00026 -0.00001 -0.00004
Si7 -0.00347 0.00010 0.00016
Si8 0.00004 -0.00007 -0.00004
Si9 -0.00014 0.00003 -0.00007
Si10 -0.03675 -0.00058 0.00106
Si11 0.12861 -0.00161 -0.00344
Si12 0.00054 0.00003 -0.00001
Ni1 -0.00002 -0.00005 -0.00004
Ni2 0.00006 0.00003 0.00002
Ni3 0.00002 -0.00002 -0.00003
Ni4 0.00023 0.00002 0.00006
Ni5 -0.00047 -0.00005 0.00006
Ni6 0.00001 0.00005 -0.00003
Ni7 -0.07364 0.00168 0.00254
Ni8 0.00021 0.00010 -0.00006
Ni9 0.00217 0.00003 -0.00001
Ni10 -0.00223 0.00000 -0.00008
Ni11 -0.00022 -0.00007 0.00016
Ni12 0.00171 0.00018 -0.00021
In1 -0.00031 0.00006 0.00002
In2 0.00016 -0.00006 -0.00002
In3 -0.00090 0.00000 -0.00003
In4 0.00018 0.00000 0.00013
In5 0.00001 0.00003 0.00000
In6 -0.00059 -0.00029 -0.00009
In7 -0.01417 0.00032 -0.00003
In8 -0.00016 0.00016 0.00001

Si11 moved by 0.00004 0.01500 -0.00004; energy -122684.209172
Si1 -0.00002 0.00015 0.00020
Si2 0.00003 -0.00019 -0.00083
Si3 -0.00003 -0.00012 0.00064
Si4 0.00004 -0.00006 0.00017
Si5 0.00001 0.00005 0.00017
Si6 -0.00001 0.00045 -0.00006
Si7 0.00017 0.00349 0.00860
Si8 -0.00002 -0.00019 -0.00021
Si9 -0.00002 -0.00002 -0.00024
Si10 -0.00026 0.02148 -0.01551
Si11 -0.00052 -0.16133 -0.01095
Si12 0.00015 0.00028 0.00006
Ni1 -0.00008 -0.00007 0.00000
Ni2 0.00007 -0.00034 -0.00069
Ni3 0.00001 0.00007 0.00009
Ni4 0.00023 -0.00006 -0.00001
Ni5 -0.00001 0.00000 -0.00001
Ni6 0.00000 0.00003 -0.00019
Ni7 0.00018 0.02785 0.02253
Ni8 0.00001 0.00004 -0.00036
Ni9 0.00001 0.00226 0.00183
Ni10 -0.00024 0.00112 -0.00023
Ni11 0.00007 -0.00001 0.00066
Ni12 0.00011 0.08899 -0.00628
In1 -0.00014 -0.00006 -0.00013
In2 0.00014 -0.00003 -0.00029
In3 -0.00010 -0.00004 -0.00093
In4 0.00005 0.00053 -0.00066
In5 0.00001 0.00011 -0.00025
In6 0.00016 0.00363 0.01488
In7 0.00001 0.01167 -0.01223
In8 -0.00001 0.00032 0.00020

Si11 moved by -0.00004 -0.01500 0.00004; energy -122684.209053
Si1 -0.00004 -0.00012 -0.00017
Si2 0.00003 0.00016 0.00076
Si3 -0.00005 0.00009 -0.00076
Si4 0.00004 0.00007 -0.00006
Si5 0.00000 -0.00006 -0.00013
Si6 -0.00001 -0.00042 0.00002
Si7 -0.00009 -0.00349 -0.00832
Si8 -0.00005 0.00007 0.00013
Si9 0.00000 0.00003 0.00015
Si10 0.00029 -0.02162 0.01626
Si11 0.00027 0.16382 0.00927
Si12 0.00008 -0.00015 0.00004
Ni1 -0.00007 0.00000 -0.00007
Ni2 0.00009 0.00041 0.00075
Ni3 0.00001 -0.00010 -0.00012
Ni4 0.00024 0.00010 0.00007
Ni5 0.00001 -0.00012 0.00007
Ni6 0.00001 0.00008 0.00014
Ni7 -0.00012 -0.02782 -0.02162
Ni8 -0.00006 0.00011 0.00009
Ni9 -0.00003 -0.00222 -0.00169
Ni10 -0.00023 -0.00116 0.00015
Ni11 0.00000 -0.00013 -0.00035
Ni12 -0.00018 -0.09155 0.00666
In1 -0.00015 0.00017 0.00021
In2 0.00016 -0.00007 0.00022
In3 -0.00017 -0.00011 0.00090
In4 0.00022 -0.00038 0.00063
In5 -0.00009 0.00013 0.00041
In6 -0.00018 -0.00370 -0.01518
In7 0.00007 -0.01187 0.01170
In8 0.00004 -0.00013 -0.00017

Si11 moved by 0.00024 0.00064 0.01498; energy -122684.209530
Si1 -0.00003 -0.00023 -0.00002
Si2 0.00004 0.00063 0.00168
Si3 -0.00002 0.00006 0.00092
Si4 0.00004 0.00011 0.00003
Si5 0.00000 0.00005 -0.00034
Si6 -0.00002 0.00015 -0.00102
Si7 0.00031 0.00687 0.02278
Si8 -0.00003 0.00008 -0.00002
Si9 -0.00002 -0.00013 -0.00006
Si10 0.00038 -0.01864 0.01489
Si11 -0.00185 -0.01755 -0.10510
Si12 0.00018 0.00009 0.00108
Ni1 -0.00007 0.00000 0.00049
Ni2 0.00009 -0.00141 0.00165
Ni3 0.00002 0.00023 0.00028
Ni4 0.00023 -0.00006 -0.00018
Ni5 -0.00001 -0.00006 -0.00065
Ni6 0.00000 0.00001 -0.00021
Ni7 0.00033 0.01742 0.02114
Ni8 0.00000 0.00007 -0.00131
Ni9 -0.00006 0.00120 -0.00183
Ni10 -0.00016 0.00112 0.00594
Ni11 0.00006 -0.00042 0.00040
Ni12 0.00004 0.00876 0.00068
In1 -0.00016 -0.00006 -0.00028
In2 0.00015 -0.00016 -0.00012
In3 -0.00009 -0.00111 0.00078
In4 0.00013 0.00177 0.00021
In5 0.00001 -0.00030 -0.00046
In6 0.00031 0.01414 0.02912
In7 0.00019 -0.01185 0.00988
In8 -0.00001 -0.00080 -0.00033

Si11 moved by -0.00024 -0.00064 -0.01498; energy -122684.209537
Si1 -0.00003 0.00026 0.00005
Si2 0.00002 -0.00070 -0.00165
Si3 -0.00006 -0.00008 -0.00103
Si4 0.00004 -0.00009 0.00007
Si5 0.00002 -0.00006 0.00037
Si6 0.00001 -0.00014 0.00096
Si7 -0.00023 -0.00619 -0.02175
Si8 -0.00004 -0.00020 -0.00006
Si9 -0.00001 0.00014 -0.00002
Si10 -0.00034 0.01799 -0.01492
Si11 0.00161 0.01721 0.10659
Si12 0.00005 0.00004 -0.00096
Ni1 -0.00008 -0.00007 -0.00054
Ni2 0.00006 0.00146 -0.00158
Ni3 0.00001 -0.00026 -0.00031
Ni4 0.00023 0.00011 0.00027
Ni5 0.00000 -0.00005 0.00067
Ni6 0.00000 0.00010 0.00014
Ni7 -0.00025 -0.01698 -0.02068
Ni8 -0.00006 0.00006 0.00099
Ni9 0.00004 -0.00116 0.00194
Ni10 -0.00031 -0.00116 -0.00607
Ni11 0.00000 0.00028 -0.00009
Ni12 -0.00011 -0.00824 -0.00141
In1 -0.00013 0.00015 0.00036
In2 0.00014 0.00006 0.00005
In3 -0.00019 0.00094 -0.00082
In4 0.00015 -0.00161 -0.00018
In5 -0.00009 0.00051 0.00061
In6 -0.00037 -0.01530 -0.03125
In7 -0.00011 0.01198 -0.01013
In8 0.00003 0.00101 0.00038

Ni1 moved by 0.01500 -0.00003 -0.00018; energy -122684.209340
Si1 0.03385 0.00003 0.00097
Si2 0.00009 0.00000 -0.00002
Si3 -0.00005 -0.00002 -0.00006
Si4 -0.00652 0.00027 0.00008
Si5 0.08120 -0.00192 -0.00244
Si6 0.00105 0.00000 -0.00005
Si7 0.00005 0.00005 0.00004
Si8 0.00075 -0.00005 -0.00002
Si9 0.00186 0.00000 -0.00008
Si10 -0.00002 0.00000 0.00004
Si11 -0.00017 -0.00007 -0.00004
Si12 0.00013 0.00006 0.00004
Ni1 -0.13222 0.00046 0.00285
Ni2 -0.00018 0.00002 0.00002
Ni3 -0.00994 -0.00004 0.00000
Ni4 -0.01357 0.00021 -0.00009
Ni5 0.00020 -0.00006 0.00003
Ni6 0.04914 0.00107 -0.00138
Ni7 0.00003 -0.00006 0.00013
Ni8 -0.00077 0.00007 -0.00012
Ni9 0.00017 0.00002 0.00002
Ni10 -0.00021 -0.00003 -0.00004
Ni11 0.00063 -0.00008 0.00014
Ni12 0.00003 0.00006 -0.00016
In1 0.00008 0.00007 0.00002
In2 -0.00573 -0.00009 0.00011
In3 -0.00016 -0.00008 0.00001
In4 0.00016 0.00008 -0.00001
In5 -0.00001 0.00012 0.00009
In6 0.00001 -0.00009 -0.00002
In7 0.00010 -0.00012 -0.00007
In8 0.00002 0.00009 0.00003

Ni1 moved by -0.01500 0.00003 0.00018; energy -122684.209340
Si1 -0.03387 0.00022 0.00153
Si2 -0.00003 -0.00001 0.00000
Si3 -0.00002 0.00000 -0.00005
Si4 0.00660 0.00012 -0.00005
Si5 -0.08122 -0.00129 -0.00036
Si6 -0.00106 0.00000 -0.00003
Si7 0.00002 0.00006 0.00004
Si8 -0.00082 -0.00006 -0.00005
Si9 -0.00189 0.00001 -0.00003
Si10 0.00005 -0.00001 0.00004
Si11 -0.00006 -0.00006 -0.00004
Si12 0.00010 0.00006 0.00004
Ni1 0.13208 -0.00046 -0.00028
Ni2 0.00033 0.00004 0.00002
Ni3 0.00996 -0.00008 -0.00024
Ni4 0.01403 0.00006 -0.00032
Ni5 -0.00020 -0.00006 0.00002
Ni6 -0.04914 0.00151 -0.00024
Ni7 0.00003 -0.00008 0.00013
Ni8 0.00071 0.00007 -0.00014
Ni9 -0.00019 0.00002 0.00001
Ni10 -0.00026 -0.00003 -0.00004
Ni11 -0.00056 -0.00007 0.00017
Ni12 -0.00010 0.00006 -0.00016
In1 -0.00038 0.00006 0.00003
In2 0.00603 -0.00010 -0.00002
In3 -0.00011 -0.00006 0.00001
In4 0.00011 0.00007 -0.00001
In5 -0.00007 0.00012 0.00009
In6 -0.00003 -0.00011 -0.00001
In7 -0.00002 -0.00011 -0.00007
In8 0.00000 0.00010 0.00001

Ni1 moved by 0.00004 0.01500 -0.00004; energy -122684.209101
Si1 0.00009 0.00244 0.00463
Si2 0.00003 -0.00009 0.00002
Si3 -0.00004 0.00019 -0.00072
Si4 0.00025 0.08080 0.00069
Si5 0.00022 0.02988 0.01831
Si6 -0.00001 0.00077 -0.00013
Si7 0.00003 0.00014 -0.00001
Si8 -0.00005 -0.00039 -0.00103
Si9 0.00000 0.00140 0.00018
Si10 0.00001 0.00007 -0.00018
Si11 -0.00010 -0.00010 0.00000
Si12 0.00009 -0.00031 -0.00140
Ni1 -0.00015 -0.16322 0.02036
Ni2 0.00007 0.00061 0.00018
Ni3 0.00018 0.00608 0.01296
Ni4 -0.00008 0.00569 -0.02696
Ni5 0.00001 -0.00021 0.00084
Ni6 -0.00020 0.03659 -0.01993
Ni7 0.00004 -0.00011 0.00033
Ni8 -0.00005 -0.00124 -0.00026
Ni9 -0.00001 0.00006 -0.00009
Ni10 -0.00023 -0.00001 0.00037
Ni11 0.00004 -0.00007 0.00110
Ni12 -0.00004 0.00008 -0.00012
In1 -0.00016 -0.00017 -0.00077
In2 0.00005 0.00109 -0.00859
In3 -0.00012 -0.00017 -0.00004
In4 0.00012 0.00012 -0.00010
In5 -0.00005 -0.00003 0.00017
In6 0.00000 -0.00003 0.00007
In7 0.00004 -0.00013 -0.00009
In8 0.00002 0.00027 0.00020

Ni1 moved by -0.00004 -0.01500 0.00004; energy -122684.209105
Si1 -0.00016 -0.00239 -0.00487
Si2 0.00003 0.00007 -0.00006
Si3 -0.00003 -0.00020 0.00063
Si4 -0.00017 -0.08210 0.00006
Si5 -0.00021 -0.02999 -0.01883
Si6 -0.00001 -0.00074 0.00009
Si7 0.00004 -0.00001 0.00008
Si8 -0.00002 0.00030 0.00104
Si9 -0.00003 -0.00141 -0.00029
Si10 0.00002 -0.00008 0.00027
Si11 -0.00013 -0.00003 -0.00008
Si12 0.00013 0.00044 0.00145
Ni1 0.00000 0.16421 -0.02023
Ni2 0.00008 -0.00055 -0.00013
Ni3 -0.00015 -0.00591 -0.01244
Ni4 0.00055 -0.00549 0.02741
Ni5 -0.00002 0.00011 -0.00083
Ni6 0.00020 -0.03637 0.01884
Ni7 0.00002 -0.00002 -0.00006
Ni8 -0.00001 0.00135 -0.00002
Ni9 -0.00001 -0.00002 0.00013
Ni10 -0.00024 -0.00004 -0.00044
Ni11 0.00003 -0.00008 -0.00074
Ni12 -0.00003 0.00005 -0.00021
In1 -0.00013 0.00031 0.00077
In2 0.00025 -0.00135 0.00869
In3 -0.00015 0.00003 0.00006
In4 0.00015 0.00002 0.00008
In5 -0.00003 0.00027 -0.00003
In6 -0.00002 -0.00017 -0.00009
In7 0.00004 -0.00010 -0.00007
In8 0.00000 -0.00008 -0.00017

Ni1 moved by 0.00024 0.00064 0.01498; energy -122684.209158
Si1 0.00055 -0.00098 0.02424
Si2 0.00000 -0.00064 -0.00112
Si3 -0.00004 0.00041 -0.00068
Si4 0.00011 0.00399 0.00726
Si5 0.00047 0.02468 0.01993
Si6 -0.00005 0.00008 -0.00228
Si7 0.00003 0.00020 -0.00047
Si8 -0.00001 0.00025 0.00240
Si9 0.00001 0.00062 0.00200
Si10 0.00001 0.00012 -0.00028
Si11 -0.00010 -0.00003 0.00048
Si12 0.00017 -0.00067 0.00162
Ni1 -0.00239 0.01294 -0.15562
Ni2 0.00012 0.00021 0.00387
Ni3 0.00022 0.00844 0.02096
Ni4 0.00067 -0.02251 0.04942
Ni5 0.00000 0.00093 -0.00131
Ni6 0.00010 -0.02018 -0.00676
Ni7 0.00002 -0.00026 0.00013
Ni8 -0.00010 0.00004 -0.00792
Ni9 0.00000 -0.00003 0.00003
Ni10 -0.00023 0.00002 0.00045
Ni11 0.00003 -0.00014 0.00143
Ni12 -0.00002 0.00031 0.00026
In1 -0.00012 -0.00245 0.00283
In2 0.00058 -0.00509 0.03943
In3 -0.00014 0.00009 0.00018
In4 0.00011 -0.00024 0.00010
In5 -0.00005 0.00051 -0.00001
In6 0.00000 -0.00022 -0.00015
In7 0.00002 -0.00018 -0.00020
In8 0.00003 -0.00022 -0.00019

Ni1 moved by -0.00024 -0.00064 -0.01498; energy -122684.209194
Si1 -0.00057 0.00120 -0.02313
Si2 0.00006 0.00062 0.00112
Si3 -0.00004 -0.00043 0.00057
Si4 -0.00004 -0.00384 -0.00741
Si5 -0.00048 -0.02533 -0.02007
Si6 0.00004 -0.00004 0.00226
Si7 0.00004 -0.00009 0.00055
Si8 -0.00006 -0.00030 -0.00234
Si9 -0.00004 -0.00062 -0.00200
Si10 0.00001 -0.00013 0.00035
Si11 -0.00013 -0.00009 -0.00054
Si12 0.00006 0.00080 -0.00155
Ni1 0.00223 -0.01274 0.15400
Ni2 0.00003 -0.00016 -0.00392
Ni3 -0.00019 -0.00739 -0.01949
Ni4 -0.00018 0.02113 -0.04682
Ni5 0.00000 -0.00106 0.00144
Ni6 -0.00010 0.02027 0.00691
Ni7 0.00004 0.00012 0.00015
Ni8 0.00004 0.00004 0.00746
Ni9 -0.00002 0.00007 -0.00001
Ni10 -0.00024 -0.00005 -0.00059
Ni11 0.00004 -0.00009 -0.00112
Ni12 -0.00005 -0.00018 -0.00060
In1 -0.00018 0.00244 -0.00295
In2 -0.00031 0.00560 -0.04258
In3 -0.00013 -0.00022 -0.00015
In4 0.00016 0.00039 -0.00009
In5 -0.00004 -0.00025 0.00016
In6 -0.00003 0.00000 0.00012
In7 0.00007 -0.00006 0.00005
In8 0.00000 0.00041 0.00021

Ni3 moved by 0.01500 -0.00003 -0.00018; energy -122684.209509
Si1 0.08058 -0.00216 -0.00209
Si2 0.00002 -0.00001 -0.00001
Si3 -0.00011 0.00000 -0.00006
Si4 0.00172 -0.00004 0.00020
Si5 -0.00215 0.00002 0.00003
Si6 0.00009 0.00000 -0.00003
Si7 0.00006 0.00006 0.00002
Si8 0.07759 0.00142 0.00008
Si9 0.00126 0.00007 -0.00028
Si10 0.00004 -0.00001 0.00004
Si11 -0.00012 -0.00007 -0.00004
Si12 -0.00207 0.00005 0.00009
Ni1 -0.01003 0.00001 0.00021
Ni2 0.00026 0.00004 0.00004
Ni3 -0.10958 0.00043 0.00155
Ni4 -0.03237 0.00024 0.00042
Ni5 0.00015 -0.00006 0.00003
Ni6 0.00243 0.00005 -0.00005
Ni7 0.00000 -0.00007 0.00013
Ni8 -0.01014 0.00007 -0.00020
Ni9 -0.00015 0.00002 0.00003
Ni10 -0.00018 -0.00003 -0.00003
Ni11 0.00215 -0.00010 0.00010
Ni12 -0.00004 0.00007 -0.00015
In1 -0.00010 0.00006 0.00003
In2 0.00040 -0.00006 -0.00003
In3 -0.00013 -0.00007 0.00000
In4 0.00009 0.00005 -0.00002
In5 0.00013 0.00012 0.00006
In6 0.00000 -0.00009 -0.00002
In7 0.00004 -0.00011 -0.00008
In8 0.00014 0.00009 0.00004

Ni3 moved by -0.01500 0.00003 0.00018; energy -122684.209510
Si1 -0.08067 -0.00147 -0.00007
Si2 0.00004 -0.00001 -0.00002
Si3 0.00003 -0.00001 -0.00005
Si4 -0.00164 -0.00005 0.00030
Si5 0.00216 0.00001 -0.00005
Si6 -0.00011 0.00000 -0.00003
Si7 0.00001 0.00007 0.00006
Si8 -0.07763 0.00200 0.00198
Si9 -0.00129 0.00004 -0.00021
Si10 -0.00002 0.00000 0.00005
Si11 -0.00011 -0.00007 -0.00004
Si12 0.00230 0.00004 0.00007
Ni1 0.00988 -0.00005 0.00000
Ni2 -0.00011 0.00003 0.00002
Ni3 0.10960 -0.00035 -0.00150
Ni4 0.03284 -0.00018 -0.00033
Ni5 -0.00016 -0.00006 0.00003
Ni6 -0.00242 0.00007 0.00001
Ni7 0.00006 -0.00006 0.00013
Ni8 0.01009 0.00005 -0.00036
Ni9 0.00013 0.00001 0.00001
Ni10 -0.00029 -0.00002 -0.00004
Ni11 -0.00208 -0.00006 0.00019
Ni12 -0.00003 0.00006 -0.00017
In1 -0.00020 0.00007 0.00004
In2 -0.00010 -0.00008 -0.00001
In3 -0.00014 -0.00008 0.00001
In4 0.00018 0.00010 0.00001
In5 -0.00021 0.00014 0.00007
In6 -0.00002 -0.00011 -0.00001
In7 0.00004 -0.00012 -0.00007
In8 -0.00012 0.00009 0.00000

Ni3 moved by 0.00004 0.01500 -0.00004; energy -122684.208175
Si1 0.00011 0.02879 0.01330
Si2 0.00004 0.00005 -0.00003
Si3 -0.00004 -0.00009 0.00004
Si4 -0.00016 0.01215 -0.02033
Si5 0.00003 0.00211 0.00081
Si6 0.00000 0.00009 0.00023
Si7 0.00004 -0.00011 0.00011
Si8 0.00013 0.02773 0.01389
Si9 -0.00021 0.01197 -0.01890
Si10 0.00001 -0.00002 0.00013
Si11 -0.00011 0.00002 0.00020
Si12 0.00013 0.00231 0.00122
Ni1 0.00001 0.00579 0.00733
Ni2 0.00008 0.00007 -0.00004
Ni3 -0.00069 -0.28956 -0.00802
Ni4 0.00082 0.19245 0.00677
Ni5 -0.00001 -0.00019 -0.00037
Ni6 -0.00002 -0.00007 -0.00214
Ni7 0.00003 -0.00015 -0.00016
Ni8 0.00008 0.00654 0.00898
Ni9 -0.00001 0.00013 0.00023
Ni10 -0.00024 0.00006 -0.00031
Ni11 0.00004 -0.00035 -0.00198
Ni12 -0.00003 0.00004 -0.00037
In1 -0.00016 -0.00012 -0.00057
In2 0.00015 0.00030 0.00020
In3 -0.00015 -0.00004 0.00000
In4 0.00016 0.00027 0.00038
In5 -0.00005 0.00024 0.00031
In6 -0.00003 -0.00029 -0.00028
In7 0.00006 -0.00018 -0.00004
In8 -0.00001 0.00004 -0.00057

Ni3 moved by -0.00004 -0.01500 0.00004; energy -122684.208150
Si1 -0.00018 -0.02909 -0.01433
Si2 0.00002 -0.00007 0.00002
Si3 -0.00003 0.00008 -0.00014
Si4 0.00023 -0.01214 0.01944
Si5 -0.00001 -0.00216 -0.00096
Si6 -0.00002 -0.00011 -0.00028
Si7 0.00003 0.00024 -0.00004
Si8 -0.00019 -0.02756 -0.01287
Si9 0.00019 -0.01192 0.01974
Si10 0.00001 0.00000 -0.00004
Si11 -0.00012 -0.00015 -0.00028
Si12 0.00010 -0.00216 -0.00096
Ni1 -0.00017 -0.00617 -0.00787
Ni2 0.00008 -0.00001 0.00007
Ni3 0.00071 0.28954 0.00806
Ni4 -0.00035 -0.19239 -0.00673
Ni5 0.00001 0.00008 0.00043
Ni6 0.00003 0.00016 0.00222
Ni7 0.00002 0.00002 0.00044
Ni8 -0.00013 -0.00610 -0.00876
Ni9 -0.00002 -0.00010 -0.00019
Ni10 -0.00022 -0.00011 0.00023
Ni11 0.00003 0.00022 0.00218
Ni12 -0.00004 0.00009 0.00005
In1 -0.00014 0.00024 0.00065
In2 0.00015 -0.00042 -0.00025
In3 -0.00012 -0.00010 0.00001
In4 0.00011 -0.00012 -0.00041
In5 -0.00003 0.00001 -0.00016
In6 0.00001 0.00008 0.00025
In7 0.00002 -0.00004 -0.00011
In8 0.00003 0.00015 0.00060

Ni3 moved by 0.00024 0.00064 0.01498; energy -122684.209283
Si1 0.00037 0.01715 0.01348
Si2 0.00003 -0.00019 -0.00031
Si3 -0.00005 0.00010 -0.00001
Si4 0.00050 -0.02104 0.04428
Si5 -0.00002 0.00221 -0.00226
Si6 -0.00001 -0.00022 -0.00022
Si7 0.00005 0.00006 0.00008
Si8 0.00038 0.01815 0.01325
Si9 0.00043 -0.02246 0.04440
Si10 0.00001 -0.00004 0.00001
Si11 -0.00010 0.00005 0.00025
Si12 0.00010 0.00192 -0.00179
Ni1 0.00014 0.01237 0.01929
Ni2 0.00008 -0.00007 0.00002
Ni3 -0.00184 -0.02088 -0.13566
Ni4 -0.00023 0.00078 -0.03091
Ni5 0.00000 0.00001 0.00046
Ni6 0.00009 0.00003 0.00744
Ni7 0.00002 -0.00015 -0.00010
Ni8 0.00022 0.01444 0.02134
Ni9 0.00000 0.00023 0.00013
Ni10 -0.00024 -0.00012 -0.00024
Ni11 0.00012 -0.00029 0.00809
Ni12 -0.00003 0.00004 -0.00012
In1 -0.00015 -0.00064 0.00001
In2 0.00015 -0.00036 -0.00017
In3 -0.00015 0.00006 -0.00021
In4 0.00014 0.00001 0.00023
In5 -0.00003 -0.00067 -0.00030
In6 -0.00003 -0.00049 -0.00054
In7 0.00004 -0.00007 -0.00009
In8 0.00001 0.00008 0.00017

Ni3 moved by -0.00024 -0.00064 -0.01498; energy -122684.209334
Si1 -0.00045 -0.01748 -0.01331
Si2 0.00003 0.00016 0.00029
Si3 -0.00003 -0.00011 -0.00010
Si4 -0.00045 0.02303 -0.04717
Si5 0.00003 -0.00219 0.00209
Si6 -0.00001 0.00021 0.00016
Si7 0.00002 0.00009 0.00000
Si8 -0.00043 -0.01790 -0.01346
Si9 -0.00044 0.02057 -0.04170
Si10 0.00001 0.00002 0.00009
Si11 -0.00013 -0.00017 -0.00034
Si12 0.00013 -0.00179 0.00204
Ni1 -0.00031 -0.01365 -0.02072
Ni2 0.00007 0.00014 -0.00003
Ni3 0.00186 0.02072 0.13580
Ni4 0.00070 -0.00073 0.03100
Ni5 -0.00001 -0.00012 -0.00036
Ni6 -0.00008 0.00002 -0.00741
Ni7 0.00003 0.00001 0.00039
Ni8 -0.00026 -0.01306 -0.02018
Ni9 -0.00002 -0.00020 -0.00010
Ni10 -0.00023 0.00007 0.00015
Ni11 -0.00005 0.00021 -0.00784
Ni12 -0.00004 0.00008 -0.00021
In1 -0.00014 0.00078 0.00009
In2 0.00015 0.00020 0.00015
In3 -0.00012 -0.00021 0.00020
In4 0.00013 0.00012 -0.00023
In5 -0.00005 0.00092 0.00041
In6 0.00001 0.00027 0.00050
In7 0.00004 -0.00015 -0.00006
In8 0.00002 0.00013 -0.00013

Ni4 moved by 0.01500 -0.00003 -0.00018; energy -122684.209889
Si1 0.05241 0.00109 -0.00115
Si2 0.00012 -0.00001 -0.00002
Si3 -0.00002 -0.00001 -0.00005
Si4 0.00726 0.00000 0.00014
Si5 0.00150 -0.00001 0.00007
Si6 0.00026 0.00000 -0.00002
Si7 0.00008 0.00007 0.00003
Si8 0.04956 -0.00167 0.00016
Si9 0.00664 -0.00003 -0.00025
Si10 -0.00003 -0.00001 0.00005
Si11 -0.00011 -0.00007 -0.00004
Si12 0.00211 0.00005 -0.00005
Ni1 -0.01387 -0.00004 0.00026
Ni2 0.00010 0.00004 0.00003
Ni3 -0.03259 0.00015 0.00037
Ni4 -0.05900 0.00037 0.00061
Ni5 0.00011 -0.00005 0.00002
Ni6 -0.00060 0.00000 -0.00007
Ni7 0.00002 -0.00007 0.00015
Ni8 -0.01348 0.00016 -0.00024
Ni9 0.00004 0.00001 0.00001
Ni10 -0.00021 -0.00002 -0.00003
Ni11 0.00008 0.00000 0.00019
Ni12 -0.00003 0.00007 -0.00015
In1 0.00052 0.00006 0.00002
In2 -0.00074 -0.00006 -0.00002
In3 -0.00013 -0.00006 0.00000
In4 0.00015 0.00006 -0.00002
In5 -0.00068 0.00010 0.00009
In6 0.00003 -0.00010 -0.00001
In7 0.00003 -0.00011 -0.00007
In8 0.00044 0.00010 0.00002

Ni4 moved by -0.01500 0.00003 0.00018; energy -122684.209889
Si1 -0.05249 0.00169 -0.00015
Si2 -0.00006 -0.00001 -0.00002
Si3 -0.00006 -0.00001 -0.00006
Si4 -0.00717 0.00004 0.00026
Si5 -0.00149 0.00000 0.00014
Si6 -0.00027 0.00001 -0.00001
Si7 -0.00001 0.00005 0.00004
Si8 -0.04961 -0.00104 0.00109
Si9 -0.00667 0.00002 -0.00012
Si10 0.00006 0.00000 0.00003
Si11 -0.00012 -0.00005 -0.00005
Si12 -0.00189 0.00006 0.00001
Ni1 0.01372 -0.00011 0.00002
Ni2 0.00005 0.00003 0.00003
Ni3 0.03261 -0.00017 -0.00044
Ni4 0.05946 -0.00045 -0.00051
Ni5 -0.00012 -0.00006 0.00001
Ni6 0.00060 -0.00002 -0.00007
Ni7 0.00004 -0.00007 0.00013
Ni8 0.01342 0.00005 -0.00042
Ni9 -0.00007 0.00002 0.00002
Ni10 -0.00026 -0.00002 -0.00004
Ni11 -0.00001 -0.00001 0.00023
Ni12 -0.00004 0.00007 -0.00017
In1 -0.00082 0.00006 0.00003
In2 0.00104 -0.00005 -0.00005
In3 -0.00014 -0.00009 0.00002
In4 0.00012 0.00008 -0.00001
In5 0.00060 0.00012 0.00008
In6 -0.00006 -0.00009 -0.00001
In7 0.00005 -0.00013 -0.00008
In8 -0.00042 0.00010 0.00002

Ni4 moved by 0.00004 0.01500 -0.00004; energy -122684.208183
Si1 -0.00026 0.02579 -0.00884
Si2 0.00003 -0.00022 -0.00018
Si3 -0.00004 0.00019 0.00004
Si4 0.00019 0.01188 0.01043
Si5 0.00003 0.00156 0.00111
Si6 -0.00001 -0.00006 -0.00011
Si7 0.00003 0.00030 -0.00001
Si8 -0.00028 0.02354 -0.00846
Si9 0.00013 0.01085 0.00910
Si10 0.00002 0.00001 0.00005
Si11 -0.00011 -0.00014 -0.00013
Si12 0.00014 0.00122 0.00107
Ni1 -0.00030 0.00555 -0.02251
Ni2 0.00008 0.00005 0.00006
Ni3 0.00048 0.19236 -0.00741
Ni4 0.00034 -0.28319 0.04450
Ni5 0.00000 0.00009 -0.00003
Ni6 0.00001 0.00219 0.00076
Ni7 0.00003 -0.00002 0.00005
Ni8 -0.00025 0.00582 -0.02169
Ni9 -0.00001 0.00010 -0.00008
Ni10 -0.00023 -0.00021 0.00028
Ni11 0.00003 0.00233 0.00153
Ni12 -0.00004 0.00005 0.00003
In1 -0.00015 0.00007 0.00006
In2 0.00016 -0.00018 0.00049
In3 -0.00012 0.00014 0.00009
In4 0.00011 -0.00024 -0.00025
In5 -0.00002 0.00012 0.00029
In6 -0.00001 -0.00003 0.00014
In7 0.00003 -0.00017 -0.00017
In8 0.00000 0.00026 -0.00019

Ni4 moved by -0.00004 -0.01500 0.00004; energy -122684.208233
Si1 0.00019 -0.02491 0.00796
Si2 0.00003 0.00020 0.00015
Si3 -0.00004 -0.00021 -0.00014
Si4 -0.00012 -0.01213 -0.01122
Si5 -0.00001 -0.00159 -0.00099
Si6 0.00000 0.00007 0.00009
Si7 0.00003 -0.00017 0.00007
Si8 0.00022 -0.02448 0.00931
Si9 -0.00015 -0.01061 -0.00841
Si10 0.00001 -0.00002 0.00004
Si11 -0.00012 0.00002 0.00003
Si12 0.00009 -0.00108 -0.00108
Ni1 0.00014 -0.00567 0.02188
Ni2 0.00008 0.00002 -0.00001
Ni3 -0.00046 -0.19240 0.00744
Ni4 0.00013 0.28326 -0.04434
Ni5 -0.00001 -0.00020 0.00007
Ni6 -0.00001 -0.00210 -0.00086
Ni7 0.00003 -0.00012 0.00024
Ni8 0.00020 -0.00564 0.02194
Ni9 -0.00001 -0.00007 0.00012
Ni10 -0.00024 0.00016 -0.00035
Ni11 0.00004 -0.00244 -0.00114
Ni12 -0.00003 0.00008 -0.00036
In1 -0.00015 0.00002 -0.00001
In2 0.00014 0.00008 -0.00054
In3 -0.00015 -0.00029 -0.00006
In4 0.00016 0.00038 0.00022
In5 -0.00006 0.00010 -0.00013
In6 -0.00001 -0.00017 -0.00016
In7 0.00005 -0.00006 0.00002
In8 0.00002 -0.00005 0.00024

Ni4 moved by 0.00024 0.00064 0.01498; energy -122684.209141
Si1 0.00043 -0.00766 0.01341
Si2 0.00002 0.00001 -0.00015
Si3 -0.00004 -0.00015 -0.00070
Si4 0.00034 0.01110 0.02199
Si5 0.00011 -0.00013 0.00692
Si6 0.00000 0.00010 0.00063
Si7 0.00004 0.00000 0.00030
Si8 0.00042 -0.00838 0.01303
Si9 0.00026 0.01033 0.02084
Si10 0.00002 0.00002 -0.00032
Si11 -0.00014 -0.00010 -0.00028
Si12 0.00024 -0.00008 0.00601
Ni1 0.00032 -0.02597 0.04704
Ni2 0.00008 0.00044 0.00051
Ni3 -0.00046 0.01491 -0.03163
Ni4 -0.00189 0.03191 -0.15503
Ni5 0.00001 0.00012 0.00106
Ni6 0.00003 -0.00110 0.00254
Ni7 0.00001 -0.00017 0.00074
Ni8 0.00043 -0.02644 0.05021
Ni9 -0.00001 -0.00025 -0.00017
Ni10 -0.00023 0.00029 -0.00022
Ni11 0.00006 -0.00112 0.00408
Ni12 0.00000 0.00019 0.00000
In1 -0.00014 -0.00088 0.00049
In2 0.00014 0.00176 -0.00072
In3 -0.00019 -0.00027 -0.00054
In4 0.00016 0.00036 0.00039
In5 -0.00006 0.00164 -0.00082
In6 -0.00001 -0.00020 -0.00048
In7 0.00002 0.00009 0.00006
In8 0.00004 -0.00036 0.00082

Ni4 moved by -0.00024 -0.00064 -0.01498; energy -122684.209216
Si1 -0.00050 0.00803 -0.01337
Si2 0.00004 -0.00003 0.00014
Si3 -0.00004 0.00013 0.00061
Si4 -0.00029 -0.01264 -0.02394
Si5 -0.00009 0.00016 -0.00665
Si6 -0.00001 -0.00009 -0.00062
Si7 0.00003 0.00011 -0.00025
Si8 -0.00047 0.00789 -0.01313
Si9 -0.00026 -0.00892 -0.01907
Si10 0.00000 -0.00002 0.00041
Si11 -0.00009 -0.00001 0.00017
Si12 -0.00001 0.00017 -0.00611
Ni1 -0.00049 0.02764 -0.04963
Ni2 0.00007 -0.00037 -0.00051
Ni3 0.00049 -0.01491 0.03151
Ni4 0.00236 -0.03172 0.15534
Ni5 -0.00002 -0.00023 -0.00105
Ni6 -0.00003 0.00120 -0.00279
Ni7 0.00005 0.00003 -0.00041
Ni8 -0.00047 0.02487 -0.04790
Ni9 -0.00002 0.00028 0.00020
Ni10 -0.00023 -0.00033 0.00015
Ni11 0.00001 0.00098 -0.00358
Ni12 -0.00007 -0.00007 -0.00035
In1 -0.00015 0.00096 -0.00048
In2 0.00015 -0.00185 0.00063
In3 -0.00008 0.00010 0.00056
In4 0.00011 -0.00020 -0.00042
In5 -0.00002 -0.00142 0.00098
In6 -0.00002 0.00001 0.00047
In7 0.00006 -0.00033 -0.00020
In8 -0.00002 0.00059 -0.00072

Ni5 moved by 0.01500 -0.00003 -0.00018; energy -122684.209334
Si1 0.00001 0.00000 0.00000
Si2 0.00182 0.00004 -0.00003
Si3 0.05959 -0.00148 -0.00212
Si4 0.00064 0.00001 0.00005
Si5 -0.00119 -0.00001 0.00000
Si6 -0.00219 0.00021 -0.00006
Si7 0.00087 0.00006 0.00005
Si8 -0.00008 -0.00006 -0.00003
Si9 0.00002 0.00001 -0.00004
Si10 -0.00018 0.00000 0.00005
Si11 0.00035 -0.00008 -0.00004
Si12 0.00011 0.00006 0.00004
Ni1 0.00012 -0.00003 -0.00001
Ni2 0.04921 0.00105 -0.00121
Ni3 0.00017 -0.00002 -0.00003
Ni4 0.00035 0.00002 0.00004
Ni5 -0.13334 -0.00010 0.00313
Ni6 0.00236 0.00005 -0.00002
Ni7 0.00042 -0.00006 0.00013
Ni8 -0.00001 0.00007 -0.00015
Ni9 0.00242 0.00002 -0.00001
Ni10 -0.00084 -0.00002 -0.00006
Ni11 0.00001 -0.00006 0.00015
Ni12 -0.00068 0.00006 -0.00017
In1 0.01972 0.00034 0.00038
In2 0.00042 -0.00008 -0.00008
In3 -0.00016 -0.00008 0.00002
In4 0.00012 0.00007 -0.00002
In5 -0.00005 0.00012 0.00009
In6 0.00004 -0.00008 -0.00002
In7 -0.00011 -0.00013 -0.00008
In8 0.00006 0.00009 0.00002

Ni5 moved by -0.01500 0.00003 0.00018; energy -122684.209330
Si1 -0.00007 0.00001 0.00002
Si2 -0.00176 0.00007 -0.00003
Si3 -0.05970 -0.00103 -0.00059
Si4 -0.00057 0.00001 0.00007
Si5 0.00121 -0.00002 0.00000
Si6 0.00217 0.00009 -0.00011
Si7 -0.00080 0.00006 0.00007
Si8 0.00001 -0.00006 -0.00004
Si9 -0.00005 0.00001 -0.00005
Si10 0.00021 -0.00001 0.00003
Si11 -0.00058 -0.00006 -0.00003
Si12 0.00012 0.00006 0.00004
Ni1 -0.00028 -0.00004 -0.00004
Ni2 -0.04907 0.00145 -0.00012
Ni3 -0.00015 -0.00001 -0.00002
Ni4 0.00012 0.00002 0.00004
Ni5 0.13336 -0.00101 -0.00009
Ni6 -0.00235 0.00006 0.00002
Ni7 -0.00036 -0.00005 0.00014
Ni8 -0.00005 0.00007 -0.00013
Ni9 -0.00244 0.00004 0.00008
Ni10 0.00037 -0.00001 -0.00007
Ni11 0.00006 -0.00007 0.00017
Ni12 0.00061 0.00006 -0.00017
In1 -0.02000 0.00043 0.00086
In2 -0.00013 -0.00007 -0.00005
In3 -0.00011 -0.00007 0.00000
In4 0.00015 0.00008 -0.00001
In5 -0.00003 0.00012 0.00007
In6 -0.00006 -0.00011 0.00000
In7 0.00019 -0.00011 -0.00007
In8 -0.00004 0.00010 0.00001

Ni5 moved by 0.00004 0.01500 -0.00004; energy -122684.209182
Si1 -0.00003 0.00015 -0.00009
Si2 0.00002 -0.00211 -0.00018
Si3 0.00020 0.02200 0.01873
Si4 0.00004 0.00028 0.00033
Si5 0.00000 -0.00053 -0.00066
Si6 0.00033 0.09273 0.00799
Si7 0.00003 0.00057 -0.00026
Si8 -0.00004 -0.00010 -0.00019
Si9 -0.00001 0.00001 -0.00001
Si10 0.00002 -0.00032 0.00022
Si11 -0.00012 0.00000 -0.00004
Si12 0.00011 0.00004 0.00000
Ni1 -0.00006 -0.00019 0.00100
Ni2 -0.00017 0.03650 -0.02227
Ni3 0.00001 -0.00015 0.00005
Ni4 0.00024 0.00016 0.00020
Ni5 -0.00040 -0.15497 -0.00819
Ni6 0.00001 0.00083 0.00010
Ni7 0.00003 -0.00020 0.00025
Ni8 -0.00003 0.00010 -0.00005
Ni9 -0.00001 -0.00009 0.00003
Ni10 -0.00024 0.00211 -0.00133
Ni11 0.00003 0.00002 0.00016
Ni12 -0.00004 0.00020 -0.00014
In1 0.00001 0.00116 0.01203
In2 0.00006 0.00187 -0.00825
In3 -0.00014 -0.00006 0.00003
In4 0.00013 -0.00005 -0.00010
In5 -0.00004 0.00007 0.00024
In6 0.00000 -0.00009 0.00023
In7 0.00004 -0.00013 0.00010
In8 0.00001 0.00017 0.00008

Ni5 moved by -0.00004 -0.01500 0.00004; energy -122684.209133
Si1 -0.00003 -0.00014 0.00010
Si2 0.00004 0.00232 -0.00012
Si3 -0.00028 -0.02238 -0.01961
Si4 0.00004 -0.00026 -0.00025
Si5 0.00002 0.00052 0.00070
Si6 -0.00036 -0.09561 -0.00792
Si7 0.00004 -0.00049 0.00039
Si8 -0.00003 -0.00002 0.00013
Si9 -0.00001 0.00000 -0.00008
Si10 0.00001 0.00032 -0.00012
Si11 -0.00011 -0.00012 -0.00004
Si12 0.00012 0.00009 0.00008
Ni1 -0.00009 0.00013 -0.00102
Ni2 0.00032 -0.03645 0.02132
Ni3 0.00001 0.00012 -0.00009
Ni4 0.00023 -0.00012 -0.00012
Ni5 0.00042 0.15800 0.00971
Ni6 0.00000 -0.00072 -0.00010
Ni7 0.00003 0.00007 0.00002
Ni8 -0.00003 0.00003 -0.00023
Ni9 -0.00001 0.00012 0.00005
Ni10 -0.00023 -0.00216 0.00117
Ni11 0.00004 -0.00015 0.00016
Ni12 -0.00003 -0.00008 -0.00019
In1 -0.00031 -0.00108 -0.01178
In2 0.00024 -0.00201 0.00844
In3 -0.00014 -0.00008 -0.00001
In4 0.00014 0.00020 0.00007
In5 -0.00004 0.00017 -0.00008
In6 -0.00002 -0.00010 -0.00026
In7 0.00004 -0.00012 -0.00025
In8 0.00001 0.00002 -0.00005

Ni5 moved by 0.00024 0.00064 0.01498; energy -122684.209855
Si1 -0.00004 0.00101 -0.00089
Si2 0.00005 0.00678 -0.00159
Si3 0.00048 0.02164 0.02780
Si4 0.00003 -0.00040 -0.00126
Si5 -0.00010 -0.00018 -0.00837
Si6 -0.00003 -0.00177 -0.00246
Si7 0.00004 0.00015 0.00061
Si8 -0.00004 0.00019 -0.00014
Si9 -0.00001 -0.00002 -0.00008
Si10 0.00001 -0.00022 -0.00061
Si11 -0.00014 -0.00010 -0.00068
Si12 0.00012 -0.00010 -0.00013
Ni1 -0.00009 0.00079 -0.00142
Ni2 0.00015 -0.01780 -0.00675
Ni3 0.00002 -0.00042 0.00039
Ni4 0.00025 -0.00002 0.00113
Ni5 -0.00130 -0.01574 -0.06661
Ni6 0.00013 0.00021 0.00916
Ni7 0.00004 0.00111 0.00152
Ni8 -0.00002 0.00058 0.00024
Ni9 0.00008 -0.00213 0.00754
Ni10 -0.00021 0.00082 0.00250
Ni11 0.00003 -0.00009 0.00028
Ni12 -0.00002 0.00018 0.00117
In1 0.00021 0.00674 0.02241
In2 0.00035 -0.00164 0.01608
In3 -0.00014 -0.00010 -0.00008
In4 0.00013 0.00004 0.00002
In5 -0.00005 0.00034 -0.00011
In6 0.00000 -0.00024 0.00002
In7 0.00003 0.00025 0.00002
In8 0.00003 0.00015 0.00029

Ni5 moved by -0.00024 -0.00064 -0.01498; energy -122684.209805
Si1 -0.00002 -0.00103 0.00086
Si2 0.00000 -0.00631 0.00072
Si3 -0.00059 -0.02265 -0.02819
Si4 0.00005 0.00042 0.00128
Si5 0.00011 0.00018 0.00829
Si6 0.00001 0.00215 0.00215
Si7 0.00003 -0.00010 -0.00058
Si8 -0.00003 -0.00029 0.00007
Si9 -0.00001 0.00003 -0.00001
Si10 0.00002 0.00020 0.00072
Si11 -0.00009 -0.00002 0.00064
Si12 0.00011 0.00023 0.00021
Ni1 -0.00007 -0.00085 0.00132
Ni2 -0.00001 0.01783 0.00712
Ni3 0.00000 0.00038 -0.00046
Ni4 0.00022 0.00006 -0.00100
Ni5 0.00131 0.01593 0.06595
Ni6 -0.00012 -0.00011 -0.00880
Ni7 0.00002 -0.00121 -0.00128
Ni8 -0.00004 -0.00044 -0.00051
Ni9 -0.00010 0.00220 -0.00750
Ni10 -0.00026 -0.00099 -0.00267
Ni11 0.00003 -0.00004 0.00005
Ni12 -0.00005 -0.00005 -0.00156
In1 -0.00049 -0.00622 -0.02161
In2 -0.00004 0.00115 -0.01506
In3 -0.00013 -0.00004 0.00011
In4 0.00014 0.00010 -0.00004
In5 -0.00003 -0.00010 0.00026
In6 -0.00002 0.00005 -0.00004
In7 0.00005 -0.00050 -0.00016
In8 -0.00001 0.00004 -0.00026

Ni7 moved by 0.01500 -0.00003 -0.00018; energy -122684.209303
Si1 -0.00005 0.00000 0.00001
Si2 0.00099 0.00000 -0.00004
Si3 0.00183 -0.00001 -0.00011
Si4 0.00007 0.00000 0.00006
Si5 0.00008 0.00000 0.00002
Si6 0.00003 0.00000 -0.00004
Si7 0.04047 0.00009 0.00109
Si8 0.00003 -0.00005 0.00001
Si9 -0.00004 -0.00002 -0.00004
Si10 -0.00586 0.00026 0.00007
Si11 0.07356 -0.00190 -0.00255
Si12 -0.00012 0.00010 0.00009
Ni1 -0.00008 -0.00003 -0.00005
Ni2 -0.00066 0.00002 0.00008
Ni3 -0.00002 -0.00001 -0.00002
Ni4 0.00022 0.00003 0.00000
Ni5 0.00039 -0.00006 0.00001
Ni6 0.00002 0.00005 -0.00003
Ni7 -0.13768 0.00029 0.00308
Ni8 -0.00010 0.00005 -0.00019
Ni9 -0.01013 -0.00001 0.00005
Ni10 -0.01368 0.00014 -0.00012
Ni11 0.00002 -0.00007 0.00016
Ni12 0.05506 0.00123 -0.00157
In1 -0.00016 0.00006 0.00005
In2 0.00019 -0.00005 -0.00002
In3 0.00013 -0.00017 0.00001
In4 0.00019 0.00013 -0.00007
In5 -0.00011 0.00019 0.00012
In6 -0.00014 -0.00005 -0.00005
In7 -0.00419 -0.00020 0.00000
In8 -0.00024 0.00001 -0.00002

Ni7 moved by -0.01500 0.00003 0.00018; energy -122684.209293
Si1 -0.00001 0.00002 0.00001
Si2 -0.00093 0.00000 -0.00001
Si3 -0.00191 -0.00001 -0.00003
Si4 0.00001 0.00001 0.00004
Si5 -0.00006 0.00000 0.00004
Si6 -0.00004 0.00000 -0.00002
Si7 -0.04035 0.00030 0.00173
Si8 -0.00009 -0.00007 -0.00007
Si9 0.00002 0.00002 -0.00004
Si10 0.00589 0.00009 0.00001
Si11 -0.07381 -0.00111 -0.00026
Si12 0.00035 0.00003 -0.00001
Ni1 -0.00008 -0.00004 -0.00002
Ni2 0.00082 0.00005 0.00001
Ni3 0.00004 -0.00002 -0.00001
Ni4 0.00024 0.00002 0.00006
Ni5 -0.00040 -0.00006 0.00003
Ni6 -0.00002 0.00005 -0.00003
Ni7 0.13772 -0.00092 -0.00066
Ni8 0.00005 0.00009 -0.00009
Ni9 0.01010 -0.00004 -0.00019
Ni10 0.01322 0.00001 -0.00040
Ni11 0.00005 -0.00007 0.00015
Ni12 -0.05514 0.00161 -0.00029
In1 -0.00013 0.00006 0.00003
In2 0.00011 -0.00006 -0.00002
In3 -0.00040 0.00001 -0.00001
In4 0.00008 0.00003 0.00006
In5 0.00003 0.00005 0.00003
In6 0.00012 -0.00015 0.00000
In7 0.00427 -0.00010 -0.00009
In8 0.00026 0.00019 0.00005

Ni7 moved by 0.00004 0.01500 -0.00004; energy -122684.209047
Si1 -0.00003 -0.00001 -0.00005
Si2 0.00002 -0.00014 -0.00122
Si3 -0.00003 0.00142 -0.00022
Si4 0.00004 0.00004 0.00002
Si5 0.00000 -0.00006 -0.00030
Si6 -0.00003 -0.00026 -0.00148
Si7 0.00018 0.00254 0.00552
Si8 -0.00004 -0.00005 0.00012
Si9 0.00001 -0.00005 0.00000
Si10 0.00023 0.08357 0.00063
Si11 -0.00001 0.02771 0.01564
Si12 0.00008 0.00003 0.00005
Ni1 -0.00007 -0.00008 -0.00022
Ni2 0.00007 -0.00128 0.00011
Ni3 0.00001 -0.00010 -0.00009
Ni4 0.00024 0.00007 -0.00007
Ni5 0.00001 -0.00019 0.00120
Ni6 0.00001 0.00009 0.00048
Ni7 0.00005 -0.16942 0.01902
Ni8 -0.00005 0.00001 -0.00024
Ni9 0.00014 0.00646 0.01374
Ni10 -0.00051 0.00576 -0.02593
Ni11 0.00004 0.00001 0.00049
Ni12 -0.00018 0.04236 -0.01934
In1 -0.00015 -0.00016 0.00016
In2 0.00015 0.00019 0.00022
In3 -0.00015 0.00025 0.00039
In4 0.00008 0.00006 -0.00088
In5 -0.00004 0.00062 0.00001
In6 0.00001 -0.00058 -0.00025
In7 -0.00006 0.00131 -0.00723
In8 -0.00001 -0.00011 -0.00028

Ni7 moved by -0.00004 -0.01500 0.00004; energy -122684.209062
Si1 -0.00003 0.00003 0.00008
Si2 0.00004 0.00013 0.00126
Si3 -0.00004 -0.00144 0.00010
Si4 0.00004 -0.00003 0.00008
Si5 0.00001 0.00005 0.00034
Si6 0.00001 0.00028 0.00141
Si7 -0.00012 -0.00241 -0.00559
Si8 -0.00003 -0.00008 -0.00019
Si9 -0.00003 0.00006 -0.00009
Si10 -0.00021 -0.08560 0.00009
Si11 -0.00022 -0.02793 -0.01630
Si12 0.00015 0.00010 0.00003
Ni1 -0.00008 0.00002 0.00016
Ni2 0.00008 0.00131 -0.00005
Ni3 0.00002 0.00007 0.00006
Ni4 0.00023 -0.00003 0.00014
Ni5 -0.00002 0.00007 -0.00113
Ni6 0.00000 0.00002 -0.00053
Ni7 0.00001 0.17090 -0.01857
Ni8 -0.00001 0.00013 -0.00004
Ni9 -0.00016 -0.00621 -0.01311
Ni10 0.00005 -0.00568 0.02615
Ni11 0.00003 -0.00015 -0.00015
Ni12 0.00010 -0.04200 0.01797
In1 -0.00015 0.00028 -0.00009
In2 0.00014 -0.00029 -0.00029
In3 -0.00012 -0.00041 -0.00039
In4 0.00018 0.00010 0.00086
In5 -0.00003 -0.00039 0.00014
In6 -0.00003 0.00043 0.00014
In7 0.00014 -0.00166 0.00718
In8 0.00003 0.00032 0.00032

Ni7 moved by 0.00024 0.00064 0.01498; energy -122684.209338
Si1 -0.00002 0.00026 -0.00015
Si2 0.00009 0.00021 0.00288
Si3 -0.00002 0.00031 0.00138
Si4 0.00004 0.00007 0.00014
Si5 0.00002 -0.00045 0.00004
Si6 0.00001 -0.00067 0.00176
Si7 0.00080 -0.00009 0.02488
Si8 -0.00002 0.00007 0.00000
Si9 0.00004 0.00006 0.00031
Si10 -0.00001 0.00292 0.00434
Si11 0.00032 0.02291 0.02045
Si12 0.00002 -0.00015 -0.00110
Ni1 -0.00007 0.00016 -0.00005
Ni2 -0.00002 -0.00019 -0.00773
Ni3 0.00001 -0.00032 -0.00025
Ni4 0.00025 -0.00007 0.00059
Ni5 0.00001 0.00002 0.00147
Ni6 0.00000 0.00014 0.00036
Ni7 -0.00196 0.01118 -0.14577
Ni8 -0.00008 -0.00004 -0.00005
Ni9 0.00019 0.00977 0.02174
Ni10 0.00019 -0.02216 0.05014
Ni11 0.00012 -0.00002 0.00028
Ni12 0.00010 -0.01820 -0.00344
In1 -0.00013 0.00041 0.00058
In2 0.00013 -0.00025 -0.00024
In3 -0.00019 -0.00034 -0.00204
In4 -0.00006 -0.00064 -0.00160
In5 -0.00004 0.00091 0.00036
In6 -0.00003 0.00097 0.00316
In7 0.00037 -0.00687 0.02809
In8 -0.00004 0.00008 -0.00051

Ni7 moved by -0.00024 -0.00064 -0.01498; energy -122684.209165
Si1 -0.00004 -0.00023 0.00018
Si2 -0.00002 -0.00015 -0.00280
Si3 -0.00006 -0.00035 -0.00141
Si4 0.00004 -0.00007 -0.00005
Si5 0.00000 0.00045 0.00002
Si6 -0.00003 0.00065 -0.00185
Si7 -0.00068 0.00046 -0.02365
Si8 -0.00005 -0.00020 -0.00004
Si9 -0.00007 -0.00006 -0.00041
Si10 0.00003 -0.00279 -0.00444
Si11 -0.00057 -0.02371 -0.02084
Si12 0.00021 0.00031 0.00118
Ni1 -0.00008 -0.00022 0.00000
Ni2 0.00017 0.00021 0.00763
Ni3 0.00002 0.00029 0.00022
Ni4 0.00022 0.00012 -0.00056
Ni5 -0.00002 -0.00021 -0.00143
Ni6 0.00001 -0.00004 -0.00041
Ni7 0.00199 -0.01100 0.14338
Ni8 0.00002 0.00017 -0.00018
Ni9 -0.00019 -0.00862 -0.02018
Ni10 -0.00063 0.02070 -0.04761
Ni11 -0.00005 -0.00010 0.00003
Ni12 -0.00017 0.01823 0.00335
In1 -0.00017 -0.00029 -0.00048
In2 0.00016 0.00015 0.00018
In3 -0.00008 0.00021 0.00213
In4 0.00033 0.00080 0.00148
In5 -0.00003 -0.00068 -0.00015
In6 0.00000 -0.00124 -0.00334
In7 -0.00032 0.00712 -0.03047
In8 0.00006 0.00012 0.00050

Ni11 moved by 0.01500 -0.00003 -0.00018; energy -122684.209220
Si1 0.00055 0.00001 0.00003
Si2 0.00004 0.00000 -0.00002
Si3 -0.00007 0.00000 -0.00006
Si4 -0.00011 0.00001 0.00006
Si5 0.00042 -0.00002 0.00001
Si6 0.00001 0.00001 -0.00002
Si7 0.00007 0.00002 -0.00003
Si8 0.00144 -0.00003 0.00002
Si9 0.07789 -0.00184 -0.00250
Si10 -0.00003 0.00000 0.00003
Si11 0.00014 -0.00004 -0.00001
Si12 -0.00164 0.00028 0.00003
Ni1 0.00052 -0.00002 -0.00007
Ni2 0.00015 0.00002 0.00004
Ni3 0.00213 0.00002 -0.00004
Ni4 0.00028 0.00001 0.00000
Ni5 -0.00003 -0.00005 0.00002
Ni6 -0.00064 0.00005 -0.00002
Ni7 0.00002 -0.00007 0.00023
Ni8 0.05506 0.00122 -0.00148
Ni9 -0.00002 0.00003 0.00003
Ni10 -0.00023 -0.00003 0.00000
Ni11 -0.14859 0.00023 0.00379
Ni12 -0.00016 0.00008 -0.00009
In1 -0.00005 0.00006 0.00004
In2 -0.00007 -0.00006 -0.00002
In3 0.00009 -0.00004 0.00007
In4 -0.00064 0.00000 -0.00011
In5 0.01469 0.00028 0.00014
In6 -0.00024 0.00001 -0.00008
In7 0.00005 -0.00013 -0.00009
In8 -0.00100 -0.00001 0.00009

Ni11 moved by -0.01500 0.00003 0.00018; energy -122684.209214
Si1 -0.00061 0.00000 0.00003
Si2 0.00002 -0.00003 -0.00002
Si3 -0.00001 -0.00001 -0.00004
Si4 0.00019 0.00001 0.00005
Si5 -0.00040 0.00000 0.00004
Si6 -0.00002 0.00000 -0.00003
Si7 0.00000 0.00011 0.00010
Si8 -0.00151 0.00004 -0.00012
Si9 -0.07795 -0.00129 -0.00048
Si10 0.00006 -0.00001 0.00006
Si11 -0.00037 -0.00009 -0.00006
Si12 0.00186 0.00023 -0.00012
Ni1 -0.00067 -0.00001 -0.00001
Ni2 0.00001 0.00004 0.00003
Ni3 -0.00210 -0.00003 0.00005
Ni4 0.00019 0.00005 0.00004
Ni5 0.00002 -0.00005 0.00002
Ni6 0.00065 0.00005 -0.00004
Ni7 0.00004 -0.00007 0.00006
Ni8 -0.05513 0.00159 -0.00018
Ni9 0.00000 0.00001 0.00001
Ni10 -0.00024 -0.00002 -0.00007
Ni11 0.14870 -0.00081 0.00009
Ni12 0.00009 0.00005 -0.00025
In1 -0.00025 0.00005 0.00004
In2 0.00036 -0.00005 -0.00004
In3 -0.00035 -0.00010 -0.00006
In4 0.00090 0.00014 0.00011
In5 -0.01476 0.00037 0.00085
In6 0.00022 -0.00023 0.00005
In7 0.00004 -0.00010 -0.00006
In8 0.00102 0.00016 -0.00004

Ni11 moved by 0.00004 0.01500 -0.00004; energy -122684.209159
Si1 -0.00003 0.00054 -0.00012
Si2 0.00003 0.00001 -0.00001
Si3 -0.00004 0.00002 -0.00012
Si4 0.00004 -0.00008 0.00042
Si5 0.00001 0.00005 0.00010
Si6 -0.00001 0.00000 -0.00003
Si7 0.00004 0.00007 -0.00008
Si8 -0.00008 -0.00130 -0.00288
Si9 0.00024 0.02767 0.02131
Si10 0.00002 0.00003 0.00021
Si11 -0.00011 -0.00001 -0.00040
Si12 0.00042 0.08906 0.00499
Ni1 -0.00008 -0.00002 -0.00006
Ni2 0.00008 0.00005 0.00028
Ni3 -0.00001 -0.00030 -0.00027
Ni4 0.00023 0.00240 -0.00115
Ni5 0.00000 0.00003 0.00000
Ni6 0.00000 0.00019 0.00008
Ni7 0.00003 0.00001 0.00017
Ni8 -0.00020 0.04229 -0.02068
Ni9 -0.00001 -0.00001 0.00000
Ni10 -0.00023 -0.00004 0.00009
Ni11 -0.00035 -0.15918 -0.00809
Ni12 -0.00002 0.00020 -0.00016
In1 -0.00015 0.00005 0.00027
In2 0.00015 -0.00012 0.00013
In3 -0.00013 -0.00008 -0.00016
In4 0.00008 -0.00098 -0.00036
In5 0.00001 -0.00124 0.00865
In6 -0.00001 0.00006 0.00044
In7 0.00004 -0.00019 -0.00003
In8 0.00002 0.00082 -0.00252

Ni11 moved by -0.00004 -0.01500 0.00004; energy -122684.209095
Si1 -0.00003 -0.00054 0.00020
Si2 0.00003 -0.00003 -0.00002
Si3 -0.00004 -0.00003 0.00002
Si4 0.00004 0.00009 -0.00030
Si5 0.00000 -0.00005 -0.00006
Si6 -0.00001 0.00001 -0.00002
Si7 0.00003 0.00006 0.00015
Si8 0.00000 0.00140 0.00237
Si9 -0.00028 -0.02804 -0.02231
Si10 0.00001 -0.00004 -0.00013
Si11 -0.00012 -0.00012 0.00031
Si12 -0.00020 -0.09155 -0.00427
Ni1 -0.00007 -0.00003 -0.00001
Ni2 0.00007 0.00001 -0.00021
Ni3 0.00003 0.00026 0.00026
Ni4 0.00024 -0.00235 0.00117
Ni5 0.00000 -0.00013 0.00005
Ni6 0.00000 -0.00009 -0.00014
Ni7 0.00003 -0.00015 0.00010
Ni8 0.00013 -0.04206 0.01939
Ni9 -0.00002 0.00004 0.00003
Ni10 -0.00023 0.00000 -0.00017
Ni11 0.00044 0.16173 0.00991
Ni12 -0.00005 -0.00007 -0.00017
In1 -0.00015 0.00006 -0.00021
In2 0.00014 0.00001 -0.00021
In3 -0.00014 -0.00006 0.00019
In4 0.00019 0.00114 0.00036
In5 -0.00009 0.00148 -0.00840
In6 -0.00001 -0.00026 -0.00046
In7 0.00004 -0.00005 -0.00012
In8 0.00000 -0.00064 0.00267

Ni11 moved by 0.00024 0.00064 0.01498; energy -122684.209864
Si1 -0.00001 0.00050 0.00085
Si2 0.00003 0.00008 0.00006
Si3 -0.00004 -0.00004 -0.00015
Si4 0.00002 0.00023 -0.00064
Si5 0.00001 -0.00021 -0.00072
Si6 0.00000 0.00014 -0.00027
Si7 0.00003 -0.00013 -0.00006
Si8 0.00006 0.00129 0.00556
Si9 0.00061 0.02672 0.02694
Si10 0.00004 -0.00014 -0.00049
Si11 -0.00011 0.00046 0.00017
Si12 0.00012 -0.00243 0.00137
Ni1 -0.00006 0.00091 0.00118
Ni2 0.00008 0.00008 0.00046
Ni3 0.00009 -0.00208 0.00803
Ni4 0.00026 0.00140 0.00371
Ni5 -0.00001 -0.00005 0.00013
Ni6 0.00001 0.00009 0.00132
Ni7 0.00003 0.00026 0.00025
Ni8 0.00012 -0.01678 -0.00349
Ni9 0.00000 -0.00019 0.00007
Ni10 -0.00023 0.00017 0.00013
Ni11 -0.00117 -0.01618 -0.05895
Ni12 0.00006 0.00007 0.00119
In1 -0.00016 0.00017 0.00010
In2 0.00016 0.00008 0.00002
In3 -0.00016 0.00026 -0.00139
In4 0.00002 -0.00144 -0.00450
In5 0.00003 0.00599 0.01645
In6 0.00000 0.00014 0.00009
In7 0.00004 0.00021 -0.00065
In8 0.00011 0.00042 0.00323

Ni11 moved by -0.00024 -0.00064 -0.01498; energy -122684.209896
Si1 -0.00005 -0.00057 -0.00086
Si2 0.00003 -0.00010 -0.00008
Si3 -0.00004 0.00003 0.00005
Si4 0.00006 -0.00023 0.00078
Si5 0.00001 0.00021 0.00080
Si6 -0.00002 -0.00014 0.00024
Si7 0.00004 0.00025 0.00013
Si8 -0.00014 -0.00054 -0.00688
Si9 -0.00066 -0.02765 -0.02711
Si10 -0.00001 0.00012 0.00055
Si11 -0.00012 -0.00057 -0.00024
Si12 0.00010 0.00273 -0.00167
Ni1 -0.00009 -0.00094 -0.00128
Ni2 0.00007 -0.00002 -0.00041
Ni3 -0.00006 0.00206 -0.00806
Ni4 0.00020 -0.00149 -0.00373
Ni5 0.00000 -0.00006 -0.00010
Ni6 0.00000 0.00002 -0.00142
Ni7 0.00002 -0.00039 0.00003
Ni8 -0.00018 0.01689 0.00342
Ni9 -0.00002 0.00022 -0.00003
Ni10 -0.00024 -0.00022 -0.00021
Ni11 0.00128 0.01589 0.06012
Ni12 -0.00013 0.00005 -0.00149
In1 -0.00014 -0.00006 -0.00003
In2 0.00013 -0.00019 -0.00008
In3 -0.00011 -0.00038 0.00140
In4 0.00024 0.00163 0.00442
In5 -0.00011 -0.00542 -0.01573
In6 -0.00003 -0.00036 -0.00017
In7 0.00004 -0.00043 0.00046
In8 -0.00008 -0.00035 -0.00282

In1 moved by 0.01500 -0.00003 -0.00018; energy -122684.209883
Si1 0.00006 0.00001 0.00000
Si2 0.00046 -0.00001 -0.00002
Si3 0.00227 -0.00003 -0.00002
Si4 0.00077 0.00000 0.00006
Si5 -0.00273 -0.00003 -0.00009
Si6 0.01796 0.00018 -0.00058
Si7 0.00055 0.00006 0.00003
Si8 -0.00012 -0.00006 -0.00003
Si9 -0.00002 0.00001 -0.00003
Si10 -0.00016 -0.00001 0.00003
Si11 0.00005 -0.00006 -0.00006
Si12 0.00010 0.00006 0.00005
Ni1 0.00015 -0.00003 0.00001
Ni2 -0.00581 0.00003 0.00015
Ni3 0.00006 -0.00002 -0.00002
Ni4 0.00090 0.00002 0.00004
Ni5 0.01985 -0.00042 -0.00086
Ni6 0.00028 0.00008 -0.00007
Ni7 0.00001 -0.00007 0.00016
Ni8 0.00001 0.00007 -0.00015
Ni9 0.00024 0.00001 0.00001
Ni10 -0.00113 -0.00001 -0.00002
Ni11 0.00014 -0.00007 0.00015
Ni12 -0.00025 0.00007 -0.00015
In1 -0.05971 0.00088 0.00149
In2 0.02605 -0.00064 -0.00007
In3 -0.00011 -0.00007 0.00002
In4 0.00012 0.00007 -0.00002
In5 0.00000 0.00011 0.00008
In6 0.00000 -0.00010 -0.00001
In7 0.00002 -0.00012 -0.00008
In8 0.00000 0.00010 0.00001

In1 moved by -0.01500 0.00003 0.00018; energy -122684.209884
Si1 -0.00012 0.00001 -0.00001
Si2 -0.00040 0.00000 -0.00001
Si3 -0.00234 -0.00002 0.00005
Si4 -0.00069 0.00000 0.00008
Si5 0.00274 -0.00008 -0.00018
Si6 -0.01798 0.00035 -0.00027
Si7 -0.00048 0.00006 0.00004
Si8 0.00005 -0.00006 -0.00003
Si9 -0.00001 0.00000 -0.00005
Si10 0.00018 0.00000 0.00005
Si11 -0.00028 -0.00007 -0.00003
Si12 0.00013 0.00007 0.00003
Ni1 -0.00030 -0.00002 0.00002
Ni2 0.00596 0.00000 0.00003
Ni3 -0.00004 -0.00002 -0.00002
Ni4 -0.00044 0.00002 0.00005
Ni5 -0.01987 -0.00034 -0.00039
Ni6 -0.00028 0.00007 -0.00009
Ni7 0.00005 -0.00007 0.00013
Ni8 -0.00007 0.00007 -0.00012
Ni9 -0.00026 0.00003 0.00002
Ni10 0.00066 -0.00002 -0.00005
Ni11 -0.00007 -0.00006 0.00017
Ni12 0.00018 0.00006 -0.00018
In1 0.05944 0.00031 0.00023
In2 -0.02575 -0.00029 0.00053
In3 -0.00016 -0.00007 0.00001
In4 0.00015 0.00007 -0.00001
In5 -0.00008 0.00012 0.00008
In6 -0.00002 -0.00009 -0.00001
In7 0.00006 -0.00012 -0.00008
In8 0.00002 0.00009 0.00001

In1 moved by 0.00004 0.01500 -0.00004; energy -122684.209800
Si1 -0.00001 0.00140 0.00130
Si2 0.00002 -0.00146 -0.00027
Si3 -0.00001 0.00642 0.00136
Si4 0.00002 -0.00028 -0.00113
Si5 0.00027 0.00562 0.01841
Si6 -0.00018 0.01363 -0.01340
Si7 0.00003 0.00042 0.00018
Si8 -0.00003 -0.00047 0.00023
Si9 -0.00001 -0.00004 -0.00001
Si10 0.00001 0.00023 -0.00025
Si11 -0.00012 -0.00018 -0.00014
Si12 0.00012 0.00009 -0.00007
Ni1 -0.00010 -0.00027 -0.00245
Ni2 0.00000 0.00120 -0.00538
Ni3 0.00000 -0.00019 -0.00072
Ni4 0.00023 0.00005 -0.00087
Ni5 0.00008 0.00112 0.00622
Ni6 -0.00001 0.00205 -0.00143
Ni7 0.00003 -0.00029 0.00049
Ni8 -0.00003 0.00031 -0.00035
Ni9 0.00000 0.00037 -0.00027
Ni10 -0.00022 -0.00015 0.00178
Ni11 0.00004 -0.00007 0.00028
Ni12 -0.00004 0.00000 -0.00003
In1 -0.00015 -0.08390 0.00734
In2 0.00005 0.05442 -0.01086
In3 -0.00013 -0.00009 -0.00012
In4 0.00014 0.00011 0.00003
In5 -0.00004 0.00010 0.00002
In6 -0.00001 -0.00010 0.00005
In7 0.00004 -0.00026 0.00003
In8 0.00001 0.00022 0.00002

In1 moved by -0.00004 -0.01500 0.00004; energy -122684.209600
Si1 -0.00005 -0.00139 -0.00130
Si2 0.00004 0.00142 0.00023
Si3 -0.00007 -0.00638 -0.00150
Si4 0.00006 0.00027 0.00125
Si5 -0.00025 -0.00577 -0.01796
Si6 0.00016 -0.01358 0.01299
Si7 0.00004 -0.00030 -0.00010
Si8 -0.00004 0.00035 -0.00031
Si9 -0.00001 0.00006 -0.00006
Si10 0.00002 -0.00024 0.00034
Si11 -0.00011 0.00005 0.00006
Si12 0.00011 0.00005 0.00015
Ni1 -0.00005 0.00022 0.00243
Ni2 0.00015 -0.00126 0.00563
Ni3 0.00002 0.00016 0.00068
Ni4 0.00024 0.00001 0.00097
Ni5 -0.00010 -0.00109 -0.00653
Ni6 0.00002 -0.00186 0.00161
Ni7 0.00002 0.00015 -0.00022
Ni8 -0.00003 -0.00017 0.00008
Ni9 -0.00002 -0.00034 0.00031
Ni10 -0.00025 0.00010 -0.00185
Ni11 0.00003 -0.00006 0.00005
Ni12 -0.00003 0.00014 -0.00030
In1 -0.00016 0.08446 -0.00824
In2 0.00026 -0.05499 0.01163
In3 -0.00013 -0.00006 0.00013
In4 0.00013 0.00003 -0.00005
In5 -0.00005 0.00013 0.00014
In6 -0.00001 -0.00010 -0.00008
In7 0.00005 0.00003 -0.00018
In8 0.00001 -0.00002 0.00001

In1 moved by 0.00024 0.00064 0.01498; energy -122684.209182
Si1 -0.00001 0.00051 0.00177
Si2 0.00007 0.00020 0.00312
Si3 0.00006 0.00163 0.00856
Si4 0.00011 0.00066 0.00571
Si5 0.00055 0.02188 0.04012
Si6 0.00020 -0.01339 0.01045
Si7 0.00004 -0.00045 0.00038
Si8 -0.00004 -0.00012 -0.00001
Si9 -0.00001 -0.00005 -0.00006
Si10 0.00001 -0.00016 -0.00006
Si11 -0.00011 -0.00024 -0.00036
Si12 0.00009 -0.00019 -0.00004
Ni1 -0.00005 -0.00079 0.00285
Ni2 0.00050 -0.00809 0.03958
Ni3 0.00001 -0.00064 -0.00005
Ni4 0.00024 0.00006 0.00051
Ni5 0.00035 0.01167 0.02140
Ni6 0.00017 -0.00846 0.01644
Ni7 0.00005 0.00004 0.00067
Ni8 -0.00003 0.00033 -0.00037
Ni9 -0.00002 0.00025 -0.00017
Ni10 -0.00024 0.00049 -0.00068
Ni11 0.00004 0.00017 0.00022
Ni12 -0.00003 0.00024 -0.00012
In1 -0.00221 0.00315 -0.15019
In2 0.00024 -0.00887 0.00055
In3 -0.00014 0.00001 -0.00001
In4 0.00013 0.00000 -0.00036
In5 -0.00004 0.00021 0.00020
In6 -0.00002 -0.00002 0.00013
In7 0.00004 0.00000 -0.00023
In8 0.00002 -0.00003 0.00004

In1 moved by -0.00024 -0.00064 -0.01498; energy -122684.209225
Si1 -0.00005 -0.00051 -0.00178
Si2 -0.00001 -0.00020 -0.00324
Si3 -0.00014 -0.00172 -0.00880
Si4 -0.00003 -0.00065 -0.00553
Si5 -0.00050 -0.02061 -0.03791
Si6 -0.00023 0.01386 -0.01068
Si7 0.00003 0.00054 -0.00032
Si8 -0.00003 0.00000 -0.00007
Si9 -0.00002 0.00006 -0.00002
Si10 0.00002 0.00016 0.00015
Si11 -0.00012 0.00011 0.00028
Si12 0.00013 0.00031 0.00011
Ni1 -0.00011 0.00075 -0.00279
Ni2 -0.00038 0.00886 -0.04269
Ni3 0.00001 0.00060 0.00003
Ni4 0.00023 -0.00001 -0.00038
Ni5 -0.00037 -0.01234 -0.02214
Ni6 -0.00015 0.00797 -0.01528
Ni7 0.00001 -0.00018 -0.00040
Ni8 -0.00003 -0.00019 0.00010
Ni9 -0.00001 -0.00023 0.00018
Ni10 -0.00023 -0.00052 0.00057
Ni11 0.00003 -0.00030 0.00010
Ni12 -0.00004 -0.00010 -0.00021
In1 0.00194 -0.00437 0.15139
In2 0.00005 0.00890 -0.00092
In3 -0.00013 -0.00016 0.00003
In4 0.00014 0.00014 0.00034
In5 -0.00004 0.00002 -0.00005
In6 -0.00001 -0.00018 -0.00016
In7 0.00004 -0.00023 0.00008
In8 0.00000 0.00024 0.00000

In3 moved by 0.01500 -0.00003 -0.00018; energy -122684.210142
Si1 -0.00002 -0.00001 0.00002
Si2 0.00009 -0.00001 -0.00003
Si3 -0.00007 0.00000 -0.00005
Si4 0.00005 0.00001 0.00006
Si5 0.00002 -0.00001 0.00003
Si6 0.00002 0.00000 -0.00002
Si7 0.00027 0.00003 0.00002
Si8 -0.00005 -0.00002 0.00001
Si9 -0.00003 -0.00001 -0.00001
Si10 -0.00039 0.00002 0.00008
Si11 0.00066 -0.00003 0.00000
Si12 0.00007 -0.00002 0.00002
Ni1 -0.00011 -0.00001 -0.00005
Ni2 0.00010 0.00002 0.00001
Ni3 0.00001 -0.00003 -0.00002
Ni4 0.00024 0.00004 -0.00001
Ni5 -0.00003 -0.00005 0.00002
Ni6 -0.00002 0.00005 -0.00003
Ni7 0.00030 -0.00009 0.00010
Ni8 0.00003 0.00002 -0.00031
Ni9 -0.00006 0.00003 0.00002
Ni10 -0.00021 -0.00004 -0.00001
Ni11 0.00026 -0.00006 0.00014
Ni12 -0.00081 0.00002 -0.00021
In1 -0.00013 0.00005 0.00003
In2 0.00013 -0.00005 -0.00004
In3 -0.02621 -0.00143 0.00172
In4 0.01993 0.00110 -0.00106
In5 0.00007 0.00020 0.00002
In6 0.00921 0.00047 -0.00101
In7 -0.00203 -0.00012 0.00012
In8 -0.00129 -0.00008 0.00045

In3 moved by -0.01500 0.00003 0.00018; energy -122684.210128
Si1 -0.00004 0.00003 0.00001
Si2 -0.00003 -0.00001 -0.00001
Si3 -0.00001 -0.00001 -0.00006
Si4 0.00003 0.00001 0.00005
Si5 0.00000 0.00000 0.00001
Si6 -0.00004 0.00001 -0.00002
Si7 -0.00020 0.00009 0.00004
Si8 -0.00002 -0.00010 -0.00008
Si9 0.00001 0.00002 -0.00006
Si10 0.00042 -0.00002 0.00003
Si11 -0.00088 -0.00012 -0.00006
Si12 0.00016 0.00013 0.00004
Ni1 -0.00005 -0.00005 -0.00003
Ni2 0.00005 0.00005 0.00006
Ni3 0.00001 0.00000 -0.00001
Ni4 0.00023 0.00000 0.00009
Ni5 0.00002 -0.00005 0.00002
Ni6 0.00002 0.00006 -0.00001
Ni7 -0.00024 -0.00004 0.00016
Ni8 -0.00009 0.00011 0.00004
Ni9 0.00004 0.00000 0.00002
Ni10 -0.00025 0.00000 -0.00006
Ni11 -0.00019 -0.00007 0.00017
Ni12 0.00074 0.00011 -0.00013
In1 -0.00017 0.00005 0.00004
In2 0.00017 -0.00005 -0.00004
In3 0.02594 0.00102 -0.00166
In4 -0.01966 -0.00038 0.00045
In5 -0.00015 0.00006 0.00014
In6 -0.00922 -0.00097 0.00156
In7 0.00210 -0.00012 -0.00042
In8 0.00131 0.00028 -0.00028

In3 moved by 0.00004 0.01500 -0.00004; energy -122684.209962
Si1 -0.00004 0.00004 -0.00005
Si2 0.00004 0.00006 -0.00016
Si3 -0.00005 0.00001 0.00015
Si4 0.00005 0.00000 -0.00002
Si5 0.00000 0.00001 -0.00020
Si6 0.00000 0.00002 0.00009
Si7 0.00003 0.00009 -0.00043
Si8 -0.00004 -0.00034 0.00049
Si9 -0.00003 -0.00001 -0.00063
Si10 0.00002 0.00013 0.00092
Si11 -0.00020 -0.00003 -0.00107
Si12 0.00020 0.00053 0.00170
Ni1 -0.00009 -0.00013 0.00012
Ni2 0.00008 0.00008 -0.00028
Ni3 0.00002 0.00002 0.00012
Ni4 0.00024 0.00023 -0.00015
Ni5 -0.00001 -0.00004 -0.00001
Ni6 0.00000 -0.00008 -0.00005
Ni7 -0.00006 0.00026 -0.00013
Ni8 0.00001 0.00005 -0.00085
Ni9 -0.00003 0.00021 -0.00005
Ni10 -0.00024 -0.00033 0.00026
Ni11 0.00007 -0.00008 0.00049
Ni12 -0.00013 -0.00100 -0.00166
In1 -0.00015 0.00004 0.00012
In2 0.00015 -0.00001 -0.00011
In3 -0.00145 -0.05277 0.01058
In4 0.00096 0.04559 -0.00858
In5 0.00000 -0.00019 -0.00079
In6 0.00035 0.00783 -0.01337
In7 0.00004 -0.00011 0.00529
In8 0.00024 -0.00006 0.00828

In3 moved by -0.00004 -0.01500 0.00004; energy -122684.209910
Si1 -0.00002 -0.00002 0.00009
Si2 0.00002 -0.00008 0.00012
Si3 -0.00003 -0.00003 -0.00025
Si4 0.00002 0.00001 0.00013
Si5 0.00001 -0.00001 0.00024
Si6 -0.00001 -0.00001 -0.00013
Si7 0.00003 0.00003 0.00051
Si8 -0.00003 0.00021 -0.00057
Si9 0.00000 0.00002 0.00055
Si10 0.00001 -0.00013 -0.00083
Si11 -0.00003 -0.00011 0.00099
Si12 0.00002 -0.00039 -0.00163
Ni1 -0.00007 0.00006 -0.00020
Ni2 0.00007 -0.00002 0.00035
Ni3 0.00000 -0.00004 -0.00016
Ni4 0.00022 -0.00019 0.00023
Ni5 0.00000 -0.00006 0.00005
Ni6 0.00001 0.00018 0.00000
Ni7 0.00012 -0.00040 0.00043
Ni8 -0.00007 0.00008 0.00058
Ni9 0.00001 -0.00018 0.00009
Ni10 -0.00023 0.00029 -0.00033
Ni11 0.00000 -0.00006 -0.00016
Ni12 0.00006 0.00113 0.00129
In1 -0.00015 0.00007 -0.00005
In2 0.00015 -0.00009 0.00004
In3 0.00115 0.05228 -0.00999
In4 -0.00065 -0.04513 0.00771
In5 -0.00008 0.00041 0.00099
In6 -0.00038 -0.00799 0.01364
In7 0.00004 -0.00020 -0.00539
In8 -0.00023 0.00036 -0.00833

In3 moved by 0.00024 0.00064 0.01498; energy -122684.210011
Si1 -0.00003 -0.00012 -0.00025
Si2 0.00003 -0.00027 -0.00029
Si3 -0.00004 0.00013 -0.00021
Si4 0.00005 -0.00007 0.00006
Si5 0.00001 -0.00008 0.00010
Si6 -0.00001 -0.00001 0.00031
Si7 0.00002 0.00030 -0.00059
Si8 -0.00003 -0.00008 0.00096
Si9 0.00002 0.00031 0.00017
Si10 -0.00002 0.00053 0.00151
Si11 -0.00006 -0.00097 0.00080
Si12 -0.00005 -0.00055 0.00037
Ni1 -0.00007 -0.00008 0.00014
Ni2 0.00008 -0.00006 0.00013
Ni3 0.00001 -0.00002 -0.00021
Ni4 0.00021 0.00010 -0.00053
Ni5 0.00001 -0.00003 -0.00008
Ni6 0.00000 -0.00004 0.00000
Ni7 0.00001 0.00033 -0.00198
Ni8 -0.00012 -0.00081 -0.00170
Ni9 -0.00002 0.00042 0.00023
Ni10 -0.00023 -0.00026 0.00038
Ni11 0.00009 -0.00025 -0.00122
Ni12 -0.00021 -0.00035 -0.00470
In1 -0.00014 -0.00007 0.00002
In2 0.00014 -0.00001 -0.00039
In3 0.00059 0.00799 -0.04537
In4 -0.00033 -0.00615 -0.00352
In5 -0.00006 -0.00136 0.00118
In6 -0.00090 -0.01028 0.01464
In7 0.00063 0.00809 0.02096
In8 0.00044 0.00371 0.01907

In3 moved by -0.00024 -0.00064 -0.01498; energy -122684.209980
Si1 -0.00003 0.00014 0.00028
Si2 0.00003 0.00024 0.00025
Si3 -0.00004 -0.00014 0.00010
Si4 0.00003 0.00008 0.00005
Si5 0.00001 0.00007 -0.00006
Si6 -0.00001 0.00001 -0.00036
Si7 0.00004 -0.00017 0.00068
Si8 -0.00004 -0.00004 -0.00104
Si9 -0.00005 -0.00031 -0.00027
Si10 0.00004 -0.00054 -0.00142
Si11 -0.00016 0.00084 -0.00079
Si12 0.00028 0.00070 -0.00022
Ni1 -0.00008 0.00002 -0.00021
Ni2 0.00008 0.00012 -0.00004
Ni3 0.00002 0.00000 0.00019
Ni4 0.00025 -0.00006 0.00060
Ni5 -0.00001 -0.00007 0.00012
Ni6 0.00001 0.00014 -0.00006
Ni7 0.00005 -0.00046 0.00225
Ni8 0.00006 0.00094 0.00137
Ni9 0.00000 -0.00039 -0.00019
Ni10 -0.00024 0.00023 -0.00047
Ni11 -0.00002 0.00011 0.00154
Ni12 0.00014 0.00050 0.00432
In1 -0.00015 0.00018 0.00004
In2 0.00016 -0.00010 0.00032
In3 -0.00083 -0.00774 0.04477
In4 0.00060 0.00622 0.00380
In5 -0.00002 0.00162 -0.00112
In6 0.00085 0.00970 -0.01434
In7 -0.00052 -0.00793 -0.02006
In8 -0.00045 -0.00390 -0.02003

In5 moved by 0.01500 -0.00003 -0.00018; energy -122684.209986
Si1 0.00043 0.00001 0.00002
Si2 0.00000 -0.00002 -0.00001
Si3 -0.00005 -0.00001 -0.00004
Si4 -0.00018 0.00001 0.00006
Si5 0.00020 0.00000 0.00002
Si6 -0.00006 0.00000 -0.00002
Si7 0.00007 0.00006 0.00005
Si8 0.00047 -0.00004 -0.00006
Si9 0.00312 -0.00007 -0.00008
Si10 0.00006 -0.00002 0.00004
Si11 -0.00016 -0.00001 0.00002
Si12 0.01432 0.00036 -0.00048
Ni1 -0.00005 -0.00004 -0.00005
Ni2 0.00014 0.00003 0.00001
Ni3 0.00019 -0.00003 0.00000
Ni4 -0.00040 0.00004 0.00002
Ni5 -0.00002 -0.00005 0.00002
Ni6 -0.00015 0.00005 -0.00003
Ni7 -0.00004 -0.00007 0.00014
Ni8 -0.00426 0.00004 0.00000
Ni9 -0.00001 0.00004 0.00002
Ni10 -0.00025 -0.00003 -0.00005
Ni11 0.01475 -0.00036 -0.00068
Ni12 -0.00003 0.00006 -0.00016
In1 -0.00011 0.00006 0.00004
In2 0.00013 -0.00006 -0.00003
In3 -0.00003 -0.00002 0.00000
In4 -0.00193 0.00000 0.00027
In5 -0.04688 0.00005 0.00151
In6 -0.00029 -0.00016 -0.00007
In7 -0.00001 -0.00009 -0.00003
In8 0.02101 0.00025 -0.00042

In5 moved by -0.01500 0.00003 0.00018; energy -122684.209972
Si1 -0.00049 0.00000 0.00002
Si2 0.00006 -0.00001 -0.00002
Si3 -0.00003 0.00000 -0.00006
Si4 0.00026 0.00000 0.00006
Si5 -0.00018 0.00000 0.00002
Si6 0.00004 0.00000 -0.00002
Si7 0.00000 0.00007 0.00000
Si8 -0.00054 -0.00006 -0.00003
Si9 -0.00315 0.00000 0.00007
Si10 -0.00003 0.00001 0.00005
Si11 -0.00007 -0.00012 -0.00010
Si12 -0.01410 0.00027 -0.00015
Ni1 -0.00011 -0.00002 -0.00004
Ni2 0.00001 0.00003 0.00006
Ni3 -0.00016 0.00000 -0.00003
Ni4 0.00087 0.00001 0.00004
Ni5 0.00001 -0.00005 0.00003
Ni6 0.00015 0.00006 -0.00002
Ni7 0.00010 -0.00006 0.00015
Ni8 0.00420 0.00005 -0.00016
Ni9 -0.00001 -0.00001 0.00002
Ni10 -0.00022 -0.00001 -0.00001
Ni11 -0.01469 -0.00017 0.00005
Ni12 -0.00004 0.00006 -0.00017
In1 -0.00019 0.00005 0.00004
In2 0.00017 -0.00005 -0.00004
In3 -0.00024 -0.00012 0.00006
In4 0.00220 0.00011 -0.00043
In5 0.04681 0.00083 -0.00029
In6 0.00026 -0.00002 0.00006
In7 0.00009 -0.00016 -0.00014
In8 -0.02099 -0.00069 0.00099

In5 moved by 0.00004 0.01500 -0.00004; energy -122684.209879
Si1 -0.00003 0.00001 0.00024
Si2 0.00003 -0.00002 -0.00004
Si3 -0.00004 0.00002 -0.00013
Si4 0.00005 0.00029 -0.00023
Si5 0.00000 -0.00019 -0.00037
Si6 0.00000 -0.00001 -0.00006
Si7 0.00004 0.00015 -0.00016
Si8 -0.00005 -0.00070 0.00038
Si9 0.00007 0.00549 0.00167
Si10 -0.00001 0.00002 -0.00016
Si11 -0.00003 -0.00008 -0.00044
Si12 -0.00016 0.01189 -0.01260
Ni1 -0.00007 -0.00018 0.00035
Ni2 0.00007 0.00002 -0.00002
Ni3 0.00000 0.00010 -0.00081
Ni4 0.00024 0.00004 0.00157
Ni5 0.00000 -0.00010 0.00025
Ni6 0.00000 0.00005 0.00035
Ni7 0.00011 0.00044 0.00091
Ni8 -0.00018 0.00151 -0.00724
Ni9 -0.00001 -0.00005 0.00007
Ni10 -0.00022 -0.00008 0.00018
Ni11 0.00010 -0.00135 0.00584
Ni12 -0.00005 -0.00001 0.00016
In1 -0.00015 0.00004 0.00013
In2 0.00015 -0.00020 0.00009
In3 -0.00008 -0.00037 -0.00147
In4 0.00023 0.00008 0.00802
In5 -0.00055 -0.06244 0.01271
In6 0.00004 0.00043 0.00067
In7 0.00007 -0.00023 -0.00007
In8 0.00043 0.04544 -0.00978

In5 moved by -0.00004 -0.01500 0.00004; energy -122684.209842
Si1 -0.00003 0.00001 -0.00021
Si2 0.00003 0.00000 0.00000
Si3 -0.00004 -0.00003 0.00002
Si4 0.00003 -0.00028 0.00034
Si5 0.00001 0.00018 0.00042
Si6 -0.00001 0.00001 0.00002
Si7 0.00003 -0.00002 0.00022
Si8 -0.00002 0.00056 -0.00048
Si9 -0.00010 -0.00546 -0.00185
Si10 0.00003 -0.00003 0.00024
Si11 -0.00020 -0.00006 0.00036
Si12 0.00038 -0.01164 0.01231
Ni1 -0.00008 0.00012 -0.00043
Ni2 0.00008 0.00004 0.00010
Ni3 0.00003 -0.00013 0.00079
Ni4 0.00023 0.00001 -0.00150
Ni5 -0.00001 0.00000 -0.00020
Ni6 0.00000 0.00005 -0.00040
Ni7 -0.00005 -0.00058 -0.00063
Ni8 0.00012 -0.00146 0.00703
Ni9 -0.00002 0.00009 -0.00002
Ni10 -0.00025 0.00003 -0.00025
Ni11 -0.00003 0.00138 -0.00561
Ni12 -0.00002 0.00013 -0.00048
In1 -0.00014 0.00006 -0.00006
In2 0.00014 0.00009 -0.00016
In3 -0.00019 0.00024 0.00149
In4 0.00005 -0.00002 -0.00789
In5 0.00050 0.06286 -0.01302
In6 -0.00006 -0.00063 -0.00069
In7 0.00001 0.00000 -0.00011
In8 -0.00044 -0.04557 0.01064

In5 moved by 0.00024 0.00064 0.01498; energy -122684.209715
Si1 -0.00003 -0.00044 0.00081
Si2 0.00004 0.00008 0.00034
Si3 -0.00005 -0.00003 0.00017
Si4 0.00004 -0.00006 0.00024
Si5 0.00000 0.00007 -0.00044
Si6 -0.00001 0.00002 -0.00008
Si7 0.00005 0.00012 -0.00039
Si8 0.00000 -0.00034 0.00295
Si9 0.00007 0.00182 0.00849
Si10 -0.00001 -0.00002 0.00041
Si11 -0.00004 -0.00039 -0.00057
Si12 0.00006 -0.01116 0.00995
Ni1 -0.00008 0.00006 -0.00010
Ni2 0.00008 0.00002 -0.00010
Ni3 0.00000 0.00022 -0.00043
Ni4 0.00022 0.00023 -0.00082
Ni5 0.00000 0.00011 -0.00016
Ni6 0.00000 0.00023 0.00007
Ni7 0.00008 -0.00011 0.00042
Ni8 0.00026 -0.00671 0.02797
Ni9 -0.00002 0.00005 0.00000
Ni10 -0.00023 -0.00012 0.00010
Ni11 0.00012 0.00823 0.01579
Ni12 -0.00006 0.00011 -0.00070
In1 -0.00015 -0.00001 0.00016
In2 0.00015 0.00005 -0.00020
In3 -0.00018 -0.00097 0.00118
In4 0.00065 0.00570 0.02117
In5 -0.00091 0.00957 -0.08614
In6 -0.00005 0.00006 0.00130
In7 0.00011 -0.00010 0.00081
In8 -0.00014 -0.00629 -0.00220

In5 moved by -0.00024 -0.00064 -0.01498; energy -122684.209643
Si1 -0.00003 0.00045 -0.00077
Si2 0.00002 -0.00011 -0.00036
Si3 -0.00003 0.00002 -0.00027
Si4 0.00004 0.00009 -0.00012
Si5 0.00002 -0.00008 0.00048
Si6 -0.00001 -0.00002 0.00003
Si7 0.00001 0.00000 0.00047
Si8 -0.00007 0.00023 -0.00313
Si9 -0.00010 -0.00190 -0.00878
Si10 0.00003 0.00001 -0.00033
Si11 -0.00020 0.00027 0.00051
Si12 0.00016 0.01169 -0.01003
Ni1 -0.00008 -0.00013 0.00004
Ni2 0.00007 0.00004 0.00016
Ni3 0.00002 -0.00026 0.00038
Ni4 0.00025 -0.00018 0.00087
Ni5 -0.00001 -0.00021 0.00020
Ni6 0.00001 -0.00012 -0.00012
Ni7 -0.00003 -0.00003 -0.00016
Ni8 -0.00035 0.00741 -0.03059
Ni9 0.00000 -0.00002 0.00003
Ni10 -0.00024 0.00008 -0.00019
Ni11 -0.00006 -0.00878 -0.01615
Ni12 -0.00001 0.00002 0.00039
In1 -0.00015 0.00011 -0.00010
In2 0.00015 -0.00015 0.00012
In3 -0.00009 0.00083 -0.00108
In4 -0.00034 -0.00509 -0.02007
In5 0.00084 -0.01027 0.08899
In6 0.00003 -0.00029 -0.00134
In7 -0.00003 -0.00014 -0.00099
In8 0.00017 0.00652 0.00191

In6 moved by 0.01500 -0.00003 -0.00018; energy -122684.210126
Si1 -0.00005 0.00000 0.00002
Si2 0.00000 0.00001 -0.00003
Si3 -0.00001 -0.00002 -0.00006
Si4 0.00003 0.00001 0.00004
Si5 0.00001 -0.00001 0.00002
Si6 -0.00005 0.00001 -0.00002
Si7 0.00022 0.00007 0.00003
Si8 -0.00006 -0.00005 -0.00004
Si9 0.00001 0.00003 -0.00001
Si10 -0.00011 0.00003 0.00002
Si11 0.00046 -0.00009 -0.00022
Si12 0.00028 0.00004 0.00003
Ni1 -0.00006 -0.00002 -0.00002
Ni2 0.00008 0.00004 0.00005
Ni3 0.00002 -0.00003 -0.00004
Ni4 0.00028 0.00002 0.00004
Ni5 0.00005 -0.00005 0.00003
Ni6 0.00006 0.00005 -0.00001
Ni7 -0.00010 -0.00004 0.00013
Ni8 -0.00028 0.00005 -0.00018
Ni9 0.00012 0.00000 0.00002
Ni10 0.00020 -0.00003 -0.00002
Ni11 -0.00020 -0.00007 0.00018
Ni12 -0.00104 0.00011 -0.00011
In1 -0.00014 0.00005 0.00003
In2 0.00014 -0.00005 -0.00003
In3 0.00908 0.00053 -0.00145
In4 -0.00116 0.00022 0.00026
In5 -0.00031 0.00015 0.00003
In6 -0.02850 -0.00108 0.00150
In7 0.02104 -0.00005 -0.00024
In8 -0.00001 0.00017 0.00004

In6 moved by -0.01500 0.00003 0.00018; energy -122684.210109
Si1 -0.00001 0.00002 0.00002
Si2 0.00006 -0.00003 -0.00001
Si3 -0.00007 0.00001 -0.00005
Si4 0.00005 0.00000 0.00007
Si5 0.00001 0.00000 0.00002
Si6 0.00003 0.00000 -0.00002
Si7 -0.00016 0.00006 0.00002
Si8 -0.00001 -0.00008 -0.00002
Si9 -0.00004 -0.00002 -0.00008
Si10 0.00013 -0.00005 0.00007
Si11 -0.00069 -0.00005 -0.00010
Si12 -0.00006 0.00009 0.00006
Ni1 -0.00009 -0.00004 -0.00005
Ni2 0.00007 0.00003 0.00002
Ni3 0.00000 0.00000 -0.00001
Ni4 0.00019 0.00002 0.00002
Ni5 -0.00005 -0.00006 0.00001
Ni6 -0.00005 0.00005 -0.00003
Ni7 0.00016 -0.00008 0.00024
Ni8 0.00022 0.00008 -0.00011
Ni9 -0.00014 0.00003 0.00004
Ni10 -0.00066 -0.00001 -0.00005
Ni11 0.00026 -0.00006 0.00015
Ni12 0.00098 0.00003 -0.00025
In1 -0.00016 0.00005 0.00004
In2 0.00016 -0.00005 -0.00004
In3 -0.00935 -0.00042 0.00093
In4 0.00144 -0.00006 -0.00019
In5 0.00023 0.00007 0.00013
In6 0.02848 0.00125 -0.00149
In7 -0.02096 -0.00083 0.00069
In8 0.00002 0.00004 -0.00003

In6 moved by 0.00004 0.01500 -0.00004; energy -122684.209923
Si1 -0.00003 0.00004 0.00002
Si2 0.00003 -0.00012 0.00031
Si3 -0.00005 -0.00004 -0.00007
Si4 0.00004 -0.00005 0.00015
Si5 0.00000 -0.00003 -0.00004
Si6 0.00000 0.00004 0.00025
Si7 0.00004 0.00064 -0.00002
Si8 -0.00003 0.00002 0.00037
Si9 0.00003 0.00004 0.00005
Si10 -0.00004 0.00000 -0.00093
Si11 0.00028 0.00352 0.01457
Si12 0.00004 0.00028 -0.00087
Ni1 -0.00007 0.00004 -0.00015
Ni2 0.00007 0.00020 -0.00029
Ni3 0.00002 -0.00020 -0.00039
Ni4 0.00023 0.00009 -0.00007
Ni5 0.00001 -0.00004 -0.00013
Ni6 0.00000 0.00013 0.00003
Ni7 0.00009 -0.00058 0.00124
Ni8 -0.00012 -0.00015 -0.00014
Ni9 -0.00002 -0.00003 -0.00001
Ni10 -0.00024 0.00013 -0.00052
Ni11 0.00016 0.00009 0.00041
Ni12 -0.00012 0.00081 0.00020
In1 -0.00015 0.00005 0.00012
In2 0.00015 0.00007 -0.00018
In3 0.00052 0.00780 -0.01053
In4 -0.00001 -0.00011 0.00371
In5 -0.00011 0.00065 0.00023
In6 -0.00138 -0.05841 0.00049
In7 0.00056 0.04520 -0.00797
In8 0.00008 -0.00006 0.00015

In6 moved by -0.00004 -0.01500 0.00004; energy -122684.209859
Si1 -0.00003 -0.00001 0.00001
Si2 0.00003 0.00010 -0.00034
Si3 -0.00003 0.00002 -0.00003
Si4 0.00004 0.00006 -0.00005
Si5 0.00002 0.00002 0.00008
Si6 -0.00001 -0.00003 -0.00028
Si7 0.00003 -0.00052 0.00010
Si8 -0.00004 -0.00014 -0.00045
Si9 -0.00006 -0.00003 -0.00014
Si10 0.00006 -0.00002 0.00104
Si11 -0.00050 -0.00381 -0.01439
Si12 0.00018 -0.00016 0.00095
Ni1 -0.00008 -0.00010 0.00008
Ni2 0.00009 -0.00014 0.00035
Ni3 0.00001 0.00017 0.00036
Ni4 0.00024 -0.00005 0.00014
Ni5 -0.00002 -0.00006 0.00017
Ni6 0.00001 -0.00002 -0.00008
Ni7 -0.00004 0.00043 -0.00099
Ni8 0.00006 0.00028 -0.00013
Ni9 -0.00001 0.00007 0.00004
Ni10 -0.00023 -0.00017 0.00045
Ni11 -0.00009 -0.00022 -0.00008
Ni12 0.00005 -0.00066 -0.00050
In1 -0.00015 0.00005 -0.00004
In2 0.00014 -0.00017 0.00010
In3 -0.00077 -0.00804 0.01025
In4 0.00027 0.00032 -0.00381
In5 0.00003 -0.00042 -0.00007
In6 0.00138 0.05880 -0.00137
In7 -0.00051 -0.04582 0.00877
In8 -0.00006 0.00026 -0.00015

In6 moved by 0.00024 0.00064 0.01498; energy -122684.209750
Si1 -0.00003 0.00000 0.00016
Si2 0.00004 0.00020 -0.00014
Si3 -0.00004 -0.00006 0.00001
Si4 0.00004 -0.00005 0.00021
Si5 0.00001 -0.00001 -0.00013
Si6 0.00000 -0.00008 0.00006
Si7 0.00005 0.00083 0.00084
Si8 -0.00003 -0.00003 0.00059
Si9 -0.00002 -0.00003 0.00018
Si10 0.00009 0.00061 0.00456
Si11 0.00050 0.01568 0.03109
Si12 0.00012 0.00026 -0.00035
Ni1 -0.00008 0.00005 -0.00018
Ni2 0.00008 0.00022 -0.00019
Ni3 0.00000 -0.00029 -0.00054
Ni4 0.00023 0.00018 -0.00046
Ni5 -0.00001 0.00019 0.00004
Ni6 0.00001 0.00012 0.00025
Ni7 0.00004 -0.00027 0.00348
Ni8 -0.00007 -0.00024 -0.00065
Ni9 0.00001 -0.00057 0.00020
Ni10 -0.00022 -0.00023 0.00074
Ni11 -0.00002 0.00039 0.00031
Ni12 0.00005 -0.00259 0.00319
In1 -0.00015 0.00012 0.00018
In2 0.00015 -0.00004 -0.00002
In3 -0.00108 -0.01297 0.01448
In4 0.00070 0.00823 0.01884
In5 -0.00010 0.00083 0.00139
In6 0.00008 -0.00237 -0.07413
In7 -0.00035 -0.00831 -0.00219
In8 0.00003 0.00023 -0.00182

In6 moved by -0.00024 -0.00064 -0.01498; energy -122684.209807
Si1 -0.00003 0.00001 -0.00012
Si2 0.00002 -0.00022 0.00010
Si3 -0.00004 0.00005 -0.00011
Si4 0.00004 0.00006 -0.00011
Si5 0.00001 0.00001 0.00017
Si6 -0.00001 0.00008 -0.00012
Si7 0.00002 -0.00073 -0.00076
Si8 -0.00003 -0.00009 -0.00063
Si9 -0.00001 0.00004 -0.00030
Si10 -0.00006 -0.00061 -0.00439
Si11 -0.00069 -0.01485 -0.02923
Si12 0.00011 -0.00012 0.00046
Ni1 -0.00007 -0.00011 0.00011
Ni2 0.00007 -0.00016 0.00026
Ni3 0.00002 0.00026 0.00050
Ni4 0.00024 -0.00013 0.00052
Ni5 0.00000 -0.00030 0.00001
Ni6 0.00000 -0.00002 -0.00030
Ni7 0.00002 0.00014 -0.00313
Ni8 0.00002 0.00038 0.00034
Ni9 -0.00004 0.00061 -0.00015
Ni10 -0.00025 0.00019 -0.00078
Ni11 0.00009 -0.00052 0.00007
Ni12 -0.00011 0.00252 -0.00312
In1 -0.00015 -0.00002 -0.00011
In2 0.00015 -0.00006 -0.00005
In3 0.00084 0.01324 -0.01477
In4 -0.00046 -0.00847 -0.01986
In5 0.00002 -0.00059 -0.00120
In6 -0.00015 0.00128 0.07315
In7 0.00044 0.00818 0.00175
In8 -0.00001 -0.00005 0.00179
```

The force constants are Φ(iα, jβ) = −ΔF(jβ)/Δu(iα), with the forces at rest taken off. In the first cell the force on Si1 changes by -0.20150 eV/Å along its shift, so its spring that way is 0.20150/0.015 = 13.433 eV/Å² from this one sense. The two senses are averaged, and symmetry supplies the other atoms.

An exact Φ is symmetric, and each row sums to zero over the atoms, since moving the whole crystal costs nothing. The raw one is asymmetric by 0.00012 eV/Å² in root mean square and 0.0017 at most, and its sums miss zero by up to 4e-05. Both faults were taken out. That repair, weighted by the masses and applied to a mode's eigenvector, measures the mode's noise, which is taken as no less than the root-mean-square asymmetry divided by the mode's mean mass, weighted by the squared displacements. For the lowest mode its size is 7.62e-06 eV/Å²/amu, which is worth 521.47 × √7.62e-06 = 1.4 cm⁻¹. A mode whose frequency is under its own noise can't be told from zero.

Each site's own block of Φ gives the springs that hold it when all other atoms stand still, and the frequencies at which it would rattle alone:

| Site | Atoms | Principal springs (eV/Å²) | Lone frequencies (cm⁻¹) |
| --- | --- | --- | --- |
| Si1 | 2 | 3.95 7.96 13.43 | 195 278 361 |
| Si3 | 2 | 7.39 10.02 11.50 | 267 312 334 |
| Si5 | 2 | 6.91 9.35 12.02 | 259 301 341 |
| Si7 | 2 | 4.32 7.87 13.47 | 204 276 361 |
| Si9 | 2 | 8.44 9.48 11.77 | 286 303 338 |
| Si11 | 2 | 6.91 8.58 10.96 | 259 288 326 |
| Ni1 | 2 | 8.81 9.30 12.00 | 202 208 236 |
| Ni3 | 2 | 7.31 9.00 19.34 | 184 204 299 |
| Ni4 | 2 | 3.95 9.56 19.80 | 135 210 303 |
| Ni5 | 2 | 4.34 8.89 10.49 | 142 203 221 |
| Ni7 | 2 | 9.04 9.18 12.00 | 205 206 236 |
| Ni11 | 2 | 3.89 9.91 10.75 | 134 214 223 |
| In1 | 2 | 3.97 5.56 10.14 | 97 115 155 |
| In3 | 2 | 1.73 2.55 3.99 | 64 78 97 |
| In5 | 2 | 3.12 3.83 6.23 | 86 95 121 |
| In6 | 2 | 1.90 3.91 4.92 | 67 96 108 |

### The modes

Dividing Φ by the square roots of the two masses gives the dynamical matrix, whose eigenvalues are the squared frequencies. Three are the crystal's rigid translations, which leaves 93 optical modes. The matrix was first split by the point group's representations, so that each mode has a label however close two frequencies lie. By symmetry the optical modes are 48Ag, allowed in Raman spectra alone; 45Au, allowed in infrared spectra alone.

For the highest mode the eigenvalue is 0.5681 eV/Å²/amu, and 521.47 × √0.5681 = 393.1 cm⁻¹. The number of atoms that take part is the inverse of the sum of the squares of their shares of the kinetic energy.

| Mode | cm⁻¹ | THz | Symmetry | Allowed in | Atoms taking part | Kinetic energy and motion |
| --- | --- | --- | --- | --- | --- | --- |
| 1 | 21.7 | 0.65 | Ag | Raman | 13.3 | In 49%, Ni 34%, Si 16% |
| 2 | 23.9 | 0.72 | Au | infrared | 4.3 | In 83% |
| 3 | 24.5 | 0.73 | Au | infrared | 5.2 | In 80% |
| 4 | 28.1 | 0.84 | Ag | Raman | 18.3 | Ni 43%, In 37%, Si 20% |
| 5 | 42.8 | 1.28 | Au | infrared | 12.8 | In 76%, Ni 17% |
| 6 | 46.3 | 1.39 | Au | infrared | 10.7 | In 85% |
| 7 | 48.4 | 1.45 | Ag | Raman | 9.8 | In 69%, Ni 22% |
| 8 | 51.3 | 1.54 | Ag | Raman | 11.0 | In 52%, Ni 34% |
| 9 | 54.9 | 1.64 | Ag | Raman | 17.8 | In 47%, Ni 37%, Si 15% |
| 10 | 54.9 | 1.65 | Au | infrared | 10.2 | In 71%, Ni 21% |
| 11 | 59.1 | 1.77 | Ag | Raman | 6.0 | In 79% |
| 12 | 63.3 | 1.90 | Au | infrared | 12.5 | In 58%, Ni 31% |
| 13 | 64.9 | 1.95 | Au | infrared | 16.4 | In 60%, Ni 29% |
| 14 | 71.7 | 2.15 | Ag | Raman | 20.4 | Ni 42%, In 41%, Si 17% |
| 15 | 81.8 | 2.45 | Ag | Raman | 15.0 | Ni 68%, Si 21% |
| 16 | 83.5 | 2.50 | Ag | Raman | 9.8 | In 56%, Ni 36% |
| 17 | 83.7 | 2.51 | Au | infrared | 15.4 | Ni 47%, In 41% |
| 18 | 84.6 | 2.54 | Au | infrared | 10.0 | Ni 57%, In 33% |
| 19 | 90.4 | 2.71 | Ag | Raman | 8.4 | In 56%, Ni 37% |
| 20 | 98.6 | 2.96 | Au | infrared | 9.3 | Ni 57%, In 31% |
| 21 | 99.2 | 2.97 | Au | infrared | 10.7 | In 62%, Ni 29% |
| 22 | 101.5 | 3.04 | Ag | Raman | 8.8 | In 62%, Ni 29% |
| 23 | 101.7 | 3.05 | Au | infrared | 18.8 | Ni 49%, In 32%, Si 19% |
| 24 | 106.3 | 3.19 | Au | infrared | 6.9 | In 62%, Ni 32% |
| 25 | 106.8 | 3.20 | Ag | Raman | 7.0 | In 68%, Ni 27% |
| 26 | 109.1 | 3.27 | Au | infrared | 11.9 | In 57%, Ni 29% |
| 27 | 112.0 | 3.36 | Ag | Raman | 21.8 | Ni 58%, Si 26%, In 16% |
| 28 | 116.3 | 3.49 | Ag | Raman | 10.7 | In 72%, Ni 23% |
| 29 | 119.5 | 3.58 | Ag | Raman | 6.8 | Ni 73%, In 24% |
| 30 | 121.5 | 3.64 | Au | infrared | 4.5 | Ni 92% |
| 31 | 123.9 | 3.71 | Ag | Raman | 6.0 | In 76%, Ni 19% |
| 32 | 124.3 | 3.73 | Ag | Raman | 5.9 | In 54%, Ni 41% |
| 33 | 126.4 | 3.79 | Ag | Raman | 9.5 | In 77% |
| 34 | 126.8 | 3.80 | Au | infrared | 15.2 | Ni 77%, In 16% |
| 35 | 130.6 | 3.91 | Au | infrared | 11.4 | In 47%, Ni 46% |
| 36 | 132.9 | 3.98 | Ag | Raman | 12.3 | Ni 71%, In 23% |
| 37 | 137.5 | 4.12 | Au | infrared | 10.0 | In 71%, Ni 25% |
| 38 | 138.6 | 4.15 | Ag | Raman | 16.4 | In 52%, Ni 42% |
| 39 | 140.8 | 4.22 | Ag | Raman | 12.1 | In 61%, Ni 36% |
| 40 | 151.8 | 4.55 | Au | infrared | 8.6 | Ni 67%, Si 18% |
| 41 | 153.4 | 4.60 | Au | infrared | 14.6 | Ni 41%, In 40%, Si 19% |
| 42 | 153.7 | 4.61 | Ag | Raman | 7.8 | In 50%, Ni 39% |
| 43 | 162.1 | 4.86 | Ag | Raman | 8.6 | Ni 53%, In 38% |
| 44 | 180.6 | 5.41 | Ag | Raman | 13.8 | Si 44%, Ni 42% |
| 45 | 191.2 | 5.73 | Au | infrared | 13.4 | Si 41%, Ni 40%, In 20% |
| 46 | 194.6 | 5.83 | Au | infrared | 6.9 | Ni 77%, Si 22% |
| 47 | 198.1 | 5.94 | Ag | Raman | 10.7 | Ni 76%, Si 23% |
| 48 | 202.0 | 6.05 | Ag | Raman | 11.1 | Ni 76%, Si 23% |
| 49 | 202.0 | 6.06 | Au | infrared | 7.2 | Ni 76%, Si 24% |
| 50 | 213.6 | 6.40 | Ag | Raman | 8.8 | Ni 65%, Si 35% |
| 51 | 213.9 | 6.41 | Au | infrared | 7.8 | Ni 70%, Si 29% |
| 52 | 217.2 | 6.51 | Au | infrared | 12.2 | Ni 64%, Si 36% |
| 53 | 217.5 | 6.52 | Ag | Raman | 11.7 | Ni 68%, Si 32% |
| 54 | 231.3 | 6.93 | Au | infrared | 12.0 | Si 54%, Ni 45%; stretches Ni–Si |
| 55 | 234.3 | 7.02 | Ag | Raman | 9.9 | Si 54%, Ni 45%; stretches Ni–Si |
| 56 | 237.2 | 7.11 | Au | infrared | 9.4 | Ni 74%, Si 25% |
| 57 | 239.8 | 7.19 | Ag | Raman | 9.9 | Ni 79%, Si 20% |
| 58 | 250.2 | 7.50 | Au | infrared | 9.7 | Si 75%, Ni 21% |
| 59 | 250.9 | 7.52 | Ag | Raman | 18.9 | Si 58%, Ni 40% |
| 60 | 254.8 | 7.64 | Au | infrared | 10.4 | Si 64%, Ni 27% |
| 61 | 256.8 | 7.70 | Ag | Raman | 6.7 | Si 80%, Ni 17% |
| 62 | 259.3 | 7.77 | Au | infrared | 15.8 | Si 58%, Ni 41% |
| 63 | 266.8 | 8.00 | Ag | Raman | 6.8 | Si 65%, Ni 31% |
| 64 | 267.7 | 8.03 | Au | infrared | 5.9 | Si 72%, Ni 28%; stretches Ni–Si |
| 65 | 269.4 | 8.08 | Ag | Raman | 5.8 | Si 71%, Ni 29%; stretches Ni–Si |
| 66 | 280.8 | 8.42 | Ag | Raman | 6.7 | Si 73%, Ni 27%; stretches Ni–Si |
| 67 | 281.1 | 8.43 | Au | infrared | 6.6 | Si 73%, Ni 27%; stretches Ni–Si |
| 68 | 287.4 | 8.62 | Ag | Raman | 10.8 | Si 65%, Ni 35%; stretches Ni–Si |
| 69 | 288.0 | 8.63 | Au | infrared | 15.2 | Si 57%, Ni 41%; stretches Ni–Si |
| 70 | 292.4 | 8.76 | Au | infrared | 7.3 | Si 96%; stretches Ni–Si |
| 71 | 293.3 | 8.79 | Ag | Raman | 6.8 | Si 94%; stretches Ni–Si |
| 72 | 327.0 | 9.80 | Au | infrared | 6.7 | Si 77%, Ni 23%; stretches Ni–Si |
| 73 | 328.1 | 9.84 | Ag | Raman | 6.7 | Si 76%, Ni 23%; stretches Ni–Si |
| 74 | 335.0 | 10.04 | Au | infrared | 4.7 | Si 86%; stretches Ni–Si |
| 75 | 335.2 | 10.05 | Ag | Raman | 4.9 | Si 86%; stretches Ni–Si |
| 76 | 351.0 | 10.52 | Au | infrared | 5.5 | Si 81%, Ni 18%; stretches Ni–Si |
| 77 | 352.6 | 10.57 | Ag | Raman | 7.0 | Si 80%, Ni 20%; stretches Ni–Si |
| 78 | 352.8 | 10.58 | Au | infrared | 6.7 | Si 80%, Ni 20%; stretches Ni–Si |
| 79 | 353.4 | 10.59 | Ag | Raman | 5.4 | Si 83%, Ni 17%; stretches Ni–Si |
| 80 | 364.1 | 10.92 | Au | infrared | 5.1 | Si 75%, Ni 25%; stretches Ni–Si |
| 81 | 364.4 | 10.93 | Ag | Raman | 4.9 | Si 75%, Ni 25%; stretches Ni–Si |
| 82 | 368.2 | 11.04 | Au | infrared | 5.4 | Si 79%, Ni 20%; stretches Ni–Si |
| 83 | 370.4 | 11.11 | Ag | Raman | 4.6 | Si 81%, Ni 19%; stretches Ni–Si |
| 84 | 375.1 | 11.25 | Au | infrared | 5.5 | Si 79%, Ni 21%; stretches Ni–Si |
| 85 | 375.4 | 11.25 | Ag | Raman | 4.3 | Si 81%, Ni 19%; stretches Ni–Si |
| 86 | 377.5 | 11.32 | Au | infrared | 6.3 | Si 84%, Ni 16%; stretches Ni–Si |
| 87 | 380.5 | 11.41 | Ag | Raman | 5.1 | Si 75%, Ni 24%; stretches Ni–Si |
| 88 | 382.9 | 11.48 | Au | infrared | 4.8 | Si 95%; stretches Ni–Si |
| 89 | 382.9 | 11.48 | Ag | Raman | 4.9 | Si 95%; stretches Ni–Si |
| 90 | 391.0 | 11.72 | Ag | Raman | 6.7 | Si 75%, Ni 25%; stretches Ni–Si |
| 91 | 391.2 | 11.73 | Au | infrared | 6.7 | Si 75%, Ni 25%; stretches Ni–Si |
| 92 | 392.7 | 11.77 | Au | infrared | 5.4 | Ni 88% |
| 93 | 393.1 | 11.78 | Ag | Raman | 6.0 | Ni 84%, Si 16%; stretches Ni–Si |

The eigenvectors of the lowest and highest modes follow, weighted by mass and of unit length, with one partner of any degenerate set:

| Atom | 22 cm⁻¹ (Ag) | 24 cm⁻¹ (Au) | 24 cm⁻¹ (Au) | 393 cm⁻¹ (Au) | 393 cm⁻¹ (Ag) |
| --- | --- | --- | --- | --- | --- |
| Si1 | -0.105 0.007 0.001 | 0.066 -0.024 0.000 | 0.025 0.068 0.001 | 0.027 0.012 0.050 | -0.019 -0.014 -0.053 |
| Si2 | 0.105 -0.007 -0.001 | 0.066 -0.024 0.000 | 0.025 0.068 0.001 | 0.027 0.012 0.050 | 0.019 0.014 0.053 |
| Si3 | 0.065 -0.005 -0.001 | 0.082 -0.028 0.001 | 0.031 0.081 -0.004 | -0.004 0.054 -0.136 | -0.004 0.063 -0.147 |
| Si4 | -0.065 0.005 0.001 | 0.082 -0.028 0.001 | 0.031 0.081 -0.004 | -0.004 0.054 -0.136 | 0.004 -0.063 0.147 |
| Si5 | -0.057 0.004 0.001 | 0.084 -0.031 0.000 | 0.032 0.088 -0.001 | 0.003 -0.113 -0.004 | -0.003 0.177 0.025 |
| Si6 | 0.057 -0.004 -0.001 | 0.084 -0.031 0.000 | 0.032 0.088 -0.001 | 0.003 -0.113 -0.004 | 0.003 -0.177 -0.025 |
| Si7 | 0.123 -0.008 -0.001 | 0.057 -0.024 0.002 | 0.021 0.067 -0.007 | 0.030 0.006 0.052 | 0.020 0.008 0.051 |
| Si8 | -0.123 0.008 0.001 | 0.057 -0.024 0.002 | 0.021 0.067 -0.007 | 0.030 0.006 0.052 | -0.020 -0.008 -0.051 |
| Si9 | -0.153 0.009 0.002 | 0.039 -0.016 0.002 | 0.013 0.044 -0.006 | -0.005 0.060 -0.101 | 0.003 -0.053 0.098 |
| Si10 | 0.153 -0.009 -0.002 | 0.039 -0.016 0.002 | 0.013 0.044 -0.006 | -0.005 0.060 -0.101 | -0.003 0.053 -0.098 |
| Si11 | 0.156 -0.009 -0.001 | 0.031 -0.014 -0.001 | 0.011 0.039 0.003 | 0.004 -0.065 0.005 | 0.002 -0.065 0.002 |
| Si12 | -0.156 0.009 0.001 | 0.031 -0.014 -0.001 | 0.011 0.039 0.003 | 0.004 -0.065 0.005 | -0.002 0.065 -0.002 |
| Ni1 | -0.088 0.007 0.000 | 0.121 -0.043 0.000 | 0.046 0.124 -0.001 | -0.005 -0.020 0.061 | 0.004 0.017 -0.073 |
| Ni2 | 0.088 -0.007 0.000 | 0.121 -0.043 0.000 | 0.046 0.124 -0.001 | -0.005 -0.020 0.061 | -0.004 -0.017 0.073 |
| Ni3 | -0.166 0.011 0.002 | 0.091 -0.034 0.002 | 0.034 0.098 -0.004 | -0.018 -0.467 0.038 | 0.012 0.454 -0.038 |
| Ni4 | -0.167 0.011 0.001 | 0.089 -0.034 0.002 | 0.033 0.097 -0.006 | -0.011 0.453 -0.056 | 0.007 -0.438 0.051 |
| Ni5 | 0.082 -0.007 -0.001 | 0.123 -0.044 0.005 | 0.047 0.128 -0.015 | 0.001 0.053 0.003 | 0.001 0.083 0.005 |
| Ni6 | -0.082 0.007 0.001 | 0.123 -0.044 0.005 | 0.047 0.128 -0.015 | 0.001 0.053 0.003 | -0.001 -0.083 -0.005 |
| Ni7 | 0.223 -0.013 -0.002 | 0.054 -0.024 0.003 | 0.019 0.068 -0.005 | -0.007 -0.028 0.052 | -0.004 -0.025 0.051 |
| Ni8 | -0.223 0.013 0.002 | 0.054 -0.024 0.003 | 0.019 0.068 -0.005 | -0.007 -0.028 0.052 | 0.004 0.025 -0.051 |
| Ni9 | 0.166 -0.011 -0.002 | 0.091 -0.034 0.002 | 0.034 0.098 -0.004 | -0.018 -0.467 0.038 | -0.012 -0.454 0.038 |
| Ni10 | 0.167 -0.011 -0.001 | 0.089 -0.034 0.002 | 0.033 0.097 -0.006 | -0.011 0.453 -0.056 | -0.007 0.438 -0.051 |
| Ni11 | -0.227 0.014 0.005 | 0.053 -0.023 0.007 | 0.018 0.064 -0.021 | 0.002 0.031 -0.004 | -0.001 -0.031 0.003 |
| Ni12 | 0.227 -0.014 -0.005 | 0.053 -0.023 0.007 | 0.018 0.064 -0.021 | 0.002 0.031 -0.004 | 0.001 0.031 -0.003 |
| In1 | 0.047 -0.001 0.001 | 0.190 -0.068 0.002 | 0.073 0.198 -0.008 | 0.000 0.005 0.000 | -0.001 0.003 -0.024 |
| In2 | -0.047 0.001 -0.001 | 0.190 -0.068 0.002 | 0.073 0.198 -0.008 | 0.000 0.005 0.000 | 0.001 -0.003 0.024 |
| In3 | 0.060 -0.009 -0.011 | -0.544 0.196 -0.008 | -0.191 -0.514 0.018 | 0.000 0.001 0.001 | 0.000 0.001 0.001 |
| In4 | -0.060 0.009 0.011 | -0.544 0.196 -0.008 | -0.191 -0.514 0.018 | 0.000 0.001 0.001 | 0.000 -0.001 -0.001 |
| In5 | -0.360 0.037 0.009 | -0.018 0.035 0.014 | -0.014 -0.127 -0.044 | 0.000 0.002 -0.003 | 0.000 -0.002 0.004 |
| In6 | 0.329 -0.031 0.006 | -0.185 0.051 -0.024 | -0.075 -0.163 0.077 | 0.000 0.000 0.002 | 0.000 0.000 0.003 |
| In7 | 0.360 -0.037 -0.009 | -0.018 0.035 0.014 | -0.014 -0.127 -0.044 | 0.000 0.002 -0.003 | 0.000 0.002 -0.004 |
| In8 | -0.329 0.031 -0.006 | -0.185 0.051 -0.024 | -0.075 -0.163 0.077 | 0.000 0.000 0.002 | 0.000 0.000 -0.003 |

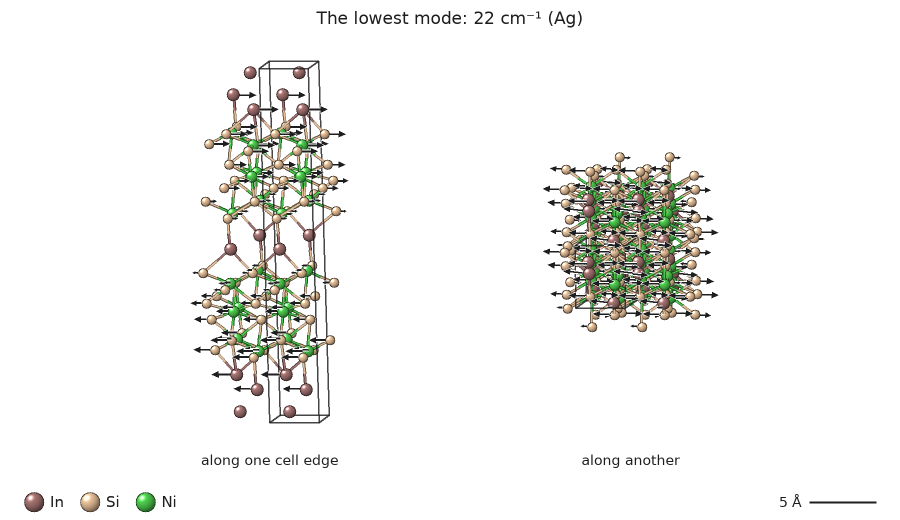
The lowest mode of polymorph S1 of In2Ni3Si3, at 22 cm⁻¹ (Ag). Its kinetic energy and motion: In 49%, Ni 34%, Si 16%. The arrows give the atoms' displacements, much enlarged and seen along two edges of the cell. Those under 15% of the largest are left out.

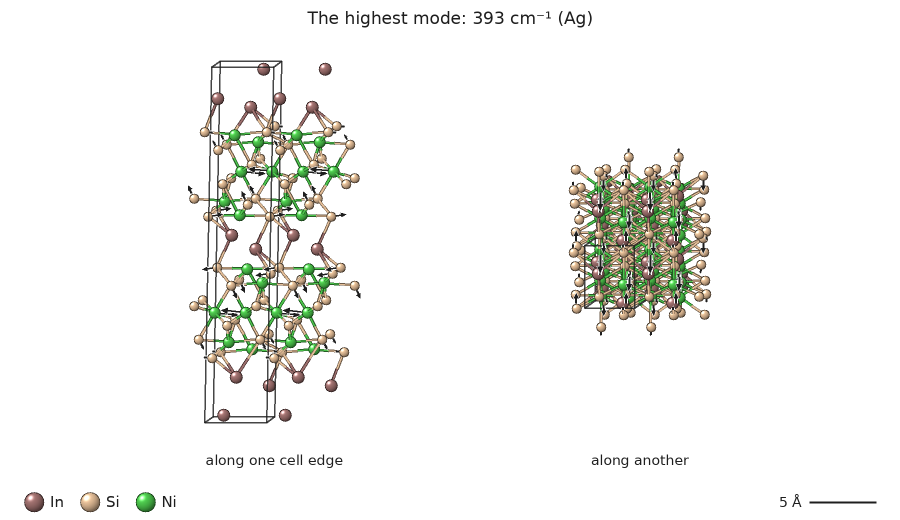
The highest mode of polymorph S1 of In2Ni3Si3, at 393 cm⁻¹ (Ag). Its kinetic energy and motion: Ni 84%, Si 16%; stretches Ni–Si. The arrows give the atoms' displacements, much enlarged and seen along two edges of the cell. Those under 15% of the largest are left out.

### Convergence and error bars

To test the settings, a mode was frozen in, by 0.03 Å for the atom that moves most, in both senses. The table has its normal coordinate Q in Å √amu, and the returned forces projected on it, in eV/(Å √amu). The frequency is 521.47 times the root of (F₋ − F₊)/2Q.

| Mode | k-mesh | Cutoff (eV) | Q | F₊ | F₋ | cm⁻¹ |
| --- | --- | --- | --- | --- | --- | --- |
| 22 cm⁻¹ (Ag) | 9×8×2 | 500 | 0.88772 | -0.001553 | 0.001531 | 21.73 |
| 22 cm⁻¹ (Ag) | 14×11×2 | 500 | 0.88772 | -0.001667 | 0.001503 | 22.03 |
| 22 cm⁻¹ (Ag) | 9×8×2 | 650 | 0.88772 | -0.001552 | 0.001531 | 21.73 |
| 393 cm⁻¹ (Ag) | 9×8×2 | 500 | 0.50443 | -0.287591 | 0.288472 | 394.05 |
| 393 cm⁻¹ (Ag) | 14×11×2 | 500 | 0.50443 | -0.288845 | 0.289080 | 394.69 |
| 393 cm⁻¹ (Ag) | 9×8×2 | 650 | 0.50443 | -0.287406 | 0.288330 | 393.94 |

So the mode at 22 cm⁻¹ (Ag) moves by 0.30 for the finer mesh, 0.00 for the higher cutoff, 0.02 for freezing the mode in place of single atoms and 0.05 for the noise in the force constants, which add in quadrature to ±0.4 cm⁻¹.

So the mode at 393 cm⁻¹ (Ag) moves by 0.64 for the finer mesh, 0.11 for the higher cutoff, 1.00 for freezing the mode in place of single atoms and 0.01 for the noise in the force constants, which add in quadrature to ±1.2 cm⁻¹.

The error bars are numerical, and rounded up. They leave out the functional's own error, which is usually the larger, and all effects of temperature.

### Against the learned potential

The search kept no frequencies for this cell, so they can't be compared.

```
Our DFT code, r²SCAN+rVV10, a relaxation of the cell and the atoms: 32 atoms (P-1 at rest), 9×8×2 k-points, 500 eV, 25 s on one NVIDIA H100 GPU
Our DFT code, r²SCAN+rVV10, the forces and stress at rest: 32 atoms (P-1 at rest), 9×8×2 k-points, 500 eV, 6 s on one NVIDIA H100 GPU
Our DFT code, r²SCAN+rVV10, the forces of a displaced cell: 32 atoms (P-1 at rest), 9×8×2 k-points, 500 eV, 8 s (median of 96 runs) on one NVIDIA H100 GPU
Our DFT code, r²SCAN+rVV10, the forces of a frozen mode: 32 atoms (P-1 at rest), 9×8×2 k-points, 500 eV, 5 s (median of 4 runs) on one NVIDIA H100 GPU
Our DFT code, r²SCAN+rVV10, the forces of a frozen mode: 32 atoms (P-1 at rest), 14×11×2 k-points, 500 eV, 8 s (median of 4 runs) on one NVIDIA H100 GPU
Our DFT code, r²SCAN+rVV10, the forces of a frozen mode: 32 atoms (P-1 at rest), 9×8×2 k-points, 650 eV, 6 s (median of 4 runs) on one NVIDIA H100 GPU
```

### Limits

Only Γ was calculated, so these modes say nothing of distortions that enlarge the cell. They are harmonic, at 0 K.

## The vibrations under pressure: polymorph S1 of In2Ni3Si3

The modes are from r²SCAN+rVV10, in our DFT code. The log of the vibrations tells of the occupations.

Pressure shortens bonds and usually raises their frequencies, and a mode that falls instead may point to a coming distortion. The elastic constants and the atoms' shifts under strain, from strained cells, gave the cell and the atoms for a small pressure of each sign. Each of those cells then had its force constants calculated as the relaxed one had, by displacements of 0.015 Å in r²SCAN+rVV10, in our DFT code.

The relaxed cell was strained in each of the six ways, in both senses, with the atoms held at their fractional places. The stress in GPa, positive in tension, and the forces in eV/Å are from r²SCAN+rVV10 on a mesh of 10×8×2 k-points. Shears are engineering strains, and tensors are listed as xx, yy, zz, yz, xz and xy. Our DFT code returned:

```
strain xx +1%
stress 2.4087 0.9353 0.8647 -0.0679 0.0030 -0.0099
Si1 0.00153 0.02042 0.01588
Si2 -0.00153 -0.02042 -0.01588
Si3 0.00213 0.02281 0.06555
Si4 -0.00213 -0.02281 -0.06555
Si5 0.00206 0.05020 0.03689
Si6 -0.00206 -0.05020 -0.03689
Si7 0.00183 0.02354 0.01464
Si8 -0.00183 -0.02354 -0.01464
Si9 0.00228 0.03638 0.07276
Si10 -0.00228 -0.03638 -0.07276
Si11 -0.00134 0.03594 0.04123
Si12 0.00134 -0.03594 -0.04123
Ni1 -0.00168 -0.00022 -0.02629
Ni2 0.00168 0.00022 0.02629
Ni3 0.00037 -0.00042 -0.00064
Ni4 0.00083 -0.00112 0.00152
Ni5 -0.00204 0.02905 -0.06669
Ni6 0.00204 -0.02905 0.06669
Ni7 -0.00153 0.00488 -0.03264
Ni8 0.00153 -0.00488 0.03264
Ni9 -0.00037 0.00042 0.00064
Ni10 -0.00083 0.00112 -0.00152
Ni11 -0.00283 0.01718 -0.08689
Ni12 0.00283 -0.01718 0.08689
In1 -0.00173 -0.04198 -0.03146
In2 0.00173 0.04198 0.03146
In3 0.00030 0.01312 -0.00494
In4 -0.00030 -0.01312 0.00494
In5 -0.00191 -0.04588 -0.00814
In6 -0.00111 -0.03193 -0.02151
In7 0.00191 0.04588 0.00814
In8 0.00111 0.03193 0.02151

strain xx -1%
stress -2.4773 -1.1419 -0.6457 -0.0300 0.0113 -0.0103
Si1 -0.00130 -0.02915 -0.04902
Si2 0.00130 0.02915 0.04902
Si3 -0.00203 -0.01641 -0.04293
Si4 0.00203 0.01641 0.04293
Si5 -0.00232 -0.06174 -0.05084
Si6 0.00232 0.06174 0.05084
Si7 -0.00063 -0.02621 -0.03546
Si8 0.00063 0.02621 0.03546
Si9 -0.00238 -0.02938 -0.04922
Si10 0.00238 0.02938 0.04922
Si11 -0.00517 -0.06380 -0.05322
Si12 0.00517 0.06380 0.05322
Ni1 0.00128 -0.00594 0.04412
Ni2 -0.00128 0.00594 -0.04412
Ni3 0.00039 0.00366 0.00590
Ni4 0.00081 -0.00883 0.00223
Ni5 0.00074 -0.04314 0.04019
Ni6 -0.00074 0.04314 -0.04019
Ni7 -0.00017 -0.01389 0.01140
Ni8 0.00017 0.01389 -0.01140
Ni9 -0.00039 -0.00366 -0.00590
Ni10 -0.00081 0.00883 -0.00223
Ni11 0.00157 -0.02872 0.04683
Ni12 -0.00157 0.02872 -0.04683
In1 0.00081 0.01049 0.05476
In2 -0.00081 -0.01049 -0.05476
In3 -0.00049 -0.00501 -0.00566
In4 0.00049 0.00501 0.00566
In5 0.00032 -0.01583 0.05739
In6 -0.00074 -0.01848 -0.01012
In7 -0.00032 0.01583 -0.05739
In8 0.00074 0.01848 0.01012

strain yy +1%
stress 1.0782 2.3857 0.9449 0.0013 0.0070 -0.0092
Si1 0.00019 -0.00635 -0.01724
Si2 -0.00019 0.00635 0.01724
Si3 0.00020 -0.01863 0.01862
Si4 -0.00020 0.01863 -0.01862
Si5 -0.00014 -0.05674 0.01192
Si6 0.00014 0.05674 -0.01192
Si7 0.00079 -0.00177 -0.01243
Si8 -0.00079 0.00177 0.01243
Si9 -0.00002 -0.02575 0.02012
Si10 0.00002 0.02575 -0.02012
Si11 -0.00344 -0.05251 0.02866
Si12 0.00344 0.05251 -0.02866
Ni1 -0.00055 -0.04231 0.00691
Ni2 0.00055 0.04231 -0.00691
Ni3 0.00031 0.00086 0.00179
Ni4 0.00089 -0.00564 0.00440
Ni5 -0.00164 -0.08687 -0.05548
Ni6 0.00164 0.08687 0.05548
Ni7 -0.00164 -0.05359 -0.01218
Ni8 0.00164 0.05359 0.01218
Ni9 -0.00031 -0.00086 -0.00179
Ni10 -0.00089 0.00564 -0.00440
Ni11 -0.00137 -0.07461 -0.05830
Ni12 0.00137 0.07461 0.05830
In1 -0.00025 -0.03164 0.02808
In2 0.00025 0.03164 -0.02808
In3 0.00044 0.01763 -0.00973
In4 -0.00044 -0.01763 0.00973
In5 -0.00137 -0.04707 0.01574
In6 -0.00130 -0.03778 0.00297
In7 0.00137 0.04707 -0.01574
In8 0.00130 0.03778 -0.00297

strain yy -1%
stress -0.9925 -2.8306 -0.6658 -0.1031 0.0080 -0.0115
Si1 0.00015 -0.00307 -0.01487
Si2 -0.00015 0.00307 0.01487
Si3 0.00023 0.03051 0.00492
Si4 -0.00023 -0.03051 -0.00492
Si5 0.00028 0.05667 -0.01977
Si6 -0.00028 -0.05667 0.01977
Si7 0.00052 -0.00227 -0.00946
Si8 -0.00052 0.00227 0.00946
Si9 0.00036 0.03966 0.00582
Si10 -0.00036 -0.03966 -0.00582
Si11 -0.00273 0.03534 -0.03371
Si12 0.00273 -0.03534 0.03371
Ni1 0.00000 0.03766 0.00468
Ni2 0.00000 -0.03766 -0.00468
Ni3 0.00046 0.00158 0.00259
Ni4 0.00071 -0.00366 -0.00058
Ni5 0.00009 0.08063 0.02443
Ni6 -0.00009 -0.08063 -0.02443
Ni7 -0.00017 0.04793 -0.01426
Ni8 0.00017 -0.04793 0.01426
Ni9 -0.00046 -0.00158 -0.00259
Ni10 -0.00071 0.00366 0.00058
Ni11 -0.00030 0.06817 0.01223
Ni12 0.00030 -0.06817 -0.01223
In1 -0.00086 -0.00050 -0.01050
In2 0.00086 0.00050 0.01050
In3 -0.00067 -0.00940 -0.00119
In4 0.00067 0.00940 0.00119
In5 -0.00052 -0.01581 0.02486
In6 -0.00048 -0.01186 -0.03359
In7 0.00052 0.01581 -0.02486
In8 0.00048 0.01186 0.03359

strain zz +1%
stress 0.7879 0.7120 2.1186 -0.0245 0.0045 -0.0089
Si1 -0.00105 -0.01451 -0.01925
Si2 0.00105 0.01451 0.01925
Si3 -0.00181 0.02914 -0.06289
Si4 0.00181 -0.02914 0.06289
Si5 -0.00113 0.00541 0.00882
Si6 0.00113 -0.00541 -0.00882
Si7 -0.00096 -0.00540 -0.03217
Si8 0.00096 0.00540 0.03217
Si9 -0.00172 0.03060 -0.05364
Si10 0.00172 -0.03060 0.05364
Si11 -0.00381 -0.00169 0.01659
Si12 0.00381 0.00169 -0.01659
Ni1 0.00191 -0.00743 0.05134
Ni2 -0.00191 0.00743 -0.05134
Ni3 0.00043 0.00490 -0.00174
Ni4 0.00043 -0.00948 -0.00673
Ni5 0.00042 -0.00354 -0.00922
Ni6 -0.00042 0.00354 0.00922
Ni7 0.00172 -0.00424 0.06494
Ni8 -0.00172 0.00424 -0.06494
Ni9 -0.00043 -0.00490 0.00174
Ni10 -0.00043 0.00948 0.00673
Ni11 -0.00004 0.00047 -0.06321
Ni12 0.00004 -0.00047 0.06321
In1 -0.00006 0.00218 -0.00334
In2 0.00006 -0.00218 0.00334
In3 -0.00092 -0.02040 0.01210
In4 0.00092 0.02040 -0.01210
In5 -0.00047 -0.00274 -0.03356
In6 0.00041 0.00404 0.01664
In7 0.00047 0.00274 0.03356
In8 -0.00041 -0.00404 -0.01664

strain zz -1%
stress -0.7218 -0.9023 -2.0035 -0.0724 0.0072 -0.0097
Si1 0.00142 0.00545 -0.00216
Si2 -0.00142 -0.00545 0.00216
Si3 0.00255 -0.02302 0.10236
Si4 -0.00255 0.02302 -0.10236
Si5 0.00136 -0.01270 -0.01350
Si6 -0.00136 0.01270 0.01350
Si7 0.00230 0.00197 0.02240
Si8 -0.00230 -0.00197 -0.02240
Si9 0.00221 -0.02297 0.09246
Si10 -0.00221 0.02297 -0.09246
Si11 -0.00231 -0.02155 -0.02212
Si12 0.00231 0.02155 0.02212
Ni1 -0.00246 0.00053 -0.04026
Ni2 0.00246 -0.00053 0.04026
Ni3 0.00023 -0.00255 0.00651
Ni4 0.00116 0.00088 0.01054
Ni5 -0.00205 -0.00960 -0.02497
Ni6 0.00205 0.00960 0.02497
Ni7 -0.00373 -0.00465 -0.09574
Ni8 0.00373 0.00465 0.09574
Ni9 -0.00023 0.00255 -0.00651
Ni10 -0.00116 -0.00088 -0.01054
Ni11 -0.00197 -0.01320 0.02046
Ni12 0.00197 0.01320 -0.02046
In1 -0.00107 -0.03782 0.02461
In2 0.00107 0.03782 -0.02461
In3 0.00067 0.03083 -0.02451
In4 -0.00067 -0.03083 0.02451
In5 -0.00153 -0.06149 0.08658
In6 -0.00218 -0.05681 -0.05172
In7 0.00153 0.06149 -0.08658
In8 0.00218 0.05681 0.05172

strain yz +2%
stress -0.0281 0.0252 0.1180 1.1744 0.0122 -0.0180
Si1 -0.00066 0.05972 -0.04675
Si2 0.00066 -0.05972 0.04675
Si3 -0.00006 0.01463 0.05215
Si4 0.00006 -0.01463 -0.05215
Si5 -0.00122 0.04425 -0.00478
Si6 0.00122 -0.04425 0.00478
Si7 -0.00033 0.05645 -0.02989
Si8 0.00033 -0.05645 0.02989
Si9 -0.00031 0.01511 0.05953
Si10 0.00031 -0.01511 -0.05953
Si11 -0.00471 0.06285 0.00055
Si12 0.00471 -0.06285 -0.00055
Ni1 -0.00085 -0.03223 -0.03705
Ni2 0.00085 0.03223 0.03705
Ni3 0.00042 -0.00188 0.00479
Ni4 0.00069 -0.00683 -0.00076
Ni5 -0.00140 -0.05680 -0.02816
Ni6 0.00140 0.05680 0.02816
Ni7 -0.00121 -0.02761 -0.05037
Ni8 0.00121 0.02761 0.05037
Ni9 -0.00042 0.00188 -0.00479
Ni10 -0.00069 0.00683 0.00076
Ni11 -0.00069 -0.06960 -0.02952
Ni12 0.00069 0.06960 0.02952
In1 0.00113 0.01966 0.06028
In2 -0.00113 -0.01966 -0.06028
In3 0.00073 -0.03151 0.00900
In4 -0.00073 0.03151 -0.00900
In5 0.00078 -0.01052 0.04880
In6 -0.00138 0.02238 0.01596
In7 -0.00078 0.01052 -0.04880
In8 0.00138 -0.02238 -0.01596

strain yz -2%
stress 0.0491 -0.1803 0.0243 -1.2663 0.0030 -0.0015
Si1 0.00127 -0.06823 0.01706
Si2 -0.00127 0.06823 -0.01706
Si3 0.00096 -0.00391 -0.00623
Si4 -0.00096 0.00391 0.00623
Si5 0.00146 -0.05438 -0.00415
Si6 -0.00146 0.05438 0.00415
Si7 0.00199 -0.05983 0.01392
Si8 -0.00199 0.05983 -0.01392
Si9 0.00103 -0.00286 -0.01718
Si10 -0.00103 0.00286 0.01718
Si11 -0.00117 -0.08653 -0.00665
Si12 0.00117 0.08653 0.00665
Ni1 -0.00010 0.02637 0.04101
Ni2 0.00010 -0.02637 -0.04101
Ni3 0.00030 0.00465 0.00043
Ni4 0.00096 -0.00215 0.00781
Ni5 -0.00041 0.04548 -0.00785
Ni6 0.00041 -0.04548 0.00785
Ni7 -0.00103 0.01973 0.01563
Ni8 0.00103 -0.01973 -0.01563
Ni9 -0.00030 -0.00465 -0.00043
Ni10 -0.00096 0.00215 -0.00781
Ni11 -0.00133 0.05790 -0.01139
Ni12 0.00133 -0.05790 0.01139
In1 -0.00235 -0.05132 -0.04384
In2 0.00235 0.05132 0.04384
In3 -0.00099 0.04168 -0.02132
In4 0.00099 -0.04168 0.02132
In5 -0.00263 -0.05066 0.00008
In6 -0.00042 -0.07154 -0.05039
In7 0.00263 0.05066 -0.00008
In8 0.00042 0.07154 0.05039

strain xz +2%
stress -0.0447 -0.0671 0.1055 -0.0468 1.1410 0.0407
Si1 0.08836 -0.00380 -0.01194
Si2 -0.08836 0.00380 0.01194
Si3 0.10830 0.00502 0.00625
Si4 -0.10830 -0.00502 -0.00625
Si5 0.11699 -0.00585 -0.00742
Si6 -0.11699 0.00585 0.00742
Si7 0.08113 -0.00082 -0.00849
Si8 -0.08113 0.00082 0.00849
Si9 0.12143 0.00327 0.00819
Si10 -0.12143 -0.00327 -0.00819
Si11 0.13051 -0.01622 -0.01180
Si12 -0.13051 0.01622 0.01180
Ni1 -0.13667 -0.00138 0.00854
Ni2 0.13667 0.00138 -0.00854
Ni3 -0.00611 0.00155 0.00322
Ni4 -0.00174 -0.00453 0.00006
Ni5 -0.09709 -0.00772 -0.01281
Ni6 0.09709 0.00772 0.01281
Ni7 -0.10981 -0.00204 -0.00426
Ni8 0.10981 0.00204 0.00426
Ni9 0.00611 -0.00155 -0.00322
Ni10 0.00174 0.00453 -0.00006
Ni11 -0.14623 -0.00537 -0.01980
Ni12 0.14623 0.00537 0.01980
In1 -0.04574 -0.01442 0.01630
In2 0.04574 0.01442 -0.01630
In3 -0.00225 0.00357 -0.00789
In4 0.00225 -0.00357 0.00789
In5 -0.05501 -0.02329 0.02909
In6 0.01159 -0.02152 -0.00858
In7 0.05501 0.02329 -0.02909
In8 -0.01159 0.02152 0.00858

strain xz -2%
stress -0.0275 -0.0684 0.1086 -0.0554 -1.1379 -0.0505
Si1 -0.08763 -0.00227 -0.00765
Si2 0.08763 0.00227 0.00765
Si3 -0.10752 0.00517 0.01530
Si4 0.10752 -0.00517 -0.01530
Si5 -0.11650 -0.00267 -0.00338
Si6 0.11650 0.00267 0.00338
Si7 -0.07920 0.00067 -0.00200
Si8 0.07920 -0.00067 0.00200
Si9 -0.12076 0.00578 0.01702
Si10 0.12076 -0.00578 -0.01702
Si11 -0.13529 -0.01130 -0.00218
Si12 0.13529 0.01130 0.00218
Ni1 0.13557 -0.00272 0.00080
Ni2 -0.13557 0.00272 -0.00080
Ni3 0.00664 0.00113 0.00307
Ni4 0.00311 -0.00437 0.00197
Ni5 0.09502 -0.00677 -0.01942
Ni6 -0.09502 0.00677 0.01942
Ni7 0.10699 -0.00465 -0.02037
Ni8 -0.10699 0.00465 0.02037
Ni9 -0.00664 -0.00113 -0.00307
Ni10 -0.00311 0.00437 -0.00197
Ni11 0.14218 -0.00557 -0.02755
Ni12 -0.14218 0.00557 0.02755
In1 0.04498 -0.01677 0.01375
In2 -0.04498 0.01677 -0.01375
In3 0.00218 0.00630 -0.00578
In4 -0.00218 -0.00630 0.00578
In5 0.05298 -0.03309 0.02676
In6 -0.01263 -0.02628 -0.01847
In7 -0.05298 0.03309 -0.02676
In8 0.01263 0.02628 0.01847

strain xy +2%
stress -0.0512 -0.0987 0.1134 -0.0479 0.0496 1.6976
Si1 0.01862 -0.00264 -0.02225
Si2 -0.01862 0.00264 0.02225
Si3 0.01854 0.00600 0.00984
Si4 -0.01854 -0.00600 -0.00984
Si5 0.07587 -0.00299 -0.00739
Si6 -0.07587 0.00299 0.00739
Si7 0.02183 -0.00034 -0.01589
Si8 -0.02183 0.00034 0.01589
Si9 0.04115 0.00523 0.00924
Si10 -0.04115 -0.00523 -0.00924
Si11 0.06228 -0.00990 -0.00714
Si12 -0.06228 0.00990 0.00714
Ni1 0.04109 -0.00351 0.01100
Ni2 -0.04109 0.00351 -0.01100
Ni3 0.00055 0.00199 0.00316
Ni4 0.00077 -0.00537 0.00214
Ni5 0.06114 -0.00689 -0.01217
Ni6 -0.06114 0.00689 0.01217
Ni7 0.06066 -0.00496 -0.00776
Ni8 -0.06066 0.00496 0.00776
Ni9 -0.00055 -0.00199 -0.00316
Ni10 -0.00077 0.00537 -0.00214
Ni11 0.04266 -0.00610 -0.01739
Ni12 -0.04266 0.00610 0.01739
In1 -0.06074 -0.01412 0.01183
In2 0.06074 0.01412 -0.01183
In3 0.01885 0.00309 -0.00374
In4 -0.01885 -0.00309 0.00374
In5 -0.03595 -0.02980 0.02378
In6 -0.01874 -0.02325 -0.01539
In7 0.03595 0.02980 -0.02378
In8 0.01874 0.02325 0.01539

strain xy -2%
stress -0.0500 -0.1042 0.1115 -0.0315 -0.0366 -1.7135
Si1 -0.01874 -0.00370 -0.01979
Si2 0.01874 0.00370 0.01979
Si3 -0.01851 0.00577 0.01075
Si4 0.01851 -0.00577 -0.01075
Si5 -0.07598 -0.00253 -0.00493
Si6 0.07598 0.00253 0.00493
Si7 -0.02081 -0.00050 -0.01276
Si8 0.02081 0.00050 0.01276
Si9 -0.04115 0.00597 0.00967
Si10 0.04115 -0.00597 -0.00967
Si11 -0.06813 -0.01207 -0.00555
Si12 0.06813 0.01207 0.00555
Ni1 -0.04143 -0.00250 0.01187
Ni2 0.04143 0.00250 -0.01187
Ni3 0.00019 0.00221 0.00290
Ni4 0.00086 -0.00506 0.00279
Ni5 -0.06240 -0.00441 -0.01085
Ni6 0.06240 0.00441 0.01085
Ni7 -0.06227 -0.00351 -0.00938
Ni8 0.06227 0.00351 0.00938
Ni9 -0.00019 -0.00221 -0.00290
Ni10 -0.00086 0.00506 -0.00279
Ni11 -0.04402 -0.00333 -0.01605
Ni12 0.04402 0.00333 0.01605
In1 0.05978 -0.01468 0.00797
In2 -0.05978 0.01468 -0.00797
In3 -0.01859 0.00418 -0.00499
In4 0.01859 -0.00418 0.00499
In5 0.03427 -0.02839 0.01918
In6 0.01695 -0.02262 -0.01268
In7 -0.03427 0.02839 -0.01918
In8 -0.01695 0.02262 0.01268
```

### The squeezed cell

Its vectors, as rows in Å, are:

```
 3.7589  -0.0090  -0.0463
 0.0136   4.7195  -0.0092
 0.4135   1.1806  26.8732
```

It returned this stress in GPa, positive in tension:

```
-1.2861  -0.0030  -0.0064
-0.0030  -1.2444  -0.0127
-0.0064  -0.0127  -1.2971
```

So its pressure is +1.2756 GPa from the relaxed cell's 0.0002, at a volume -1.20% from it. The largest force left on an atom is 6.9 meV/Å. Its displaced cells returned these forces in eV/Å, with the shifts in Å:

```
at rest
Si1 0.00008 -0.00226 0.00182
Si2 -0.00008 0.00226 -0.00182
Si3 -0.00002 -0.00090 -0.00146
Si4 0.00002 0.00090 0.00146
Si5 0.00012 -0.00059 0.00247
Si6 -0.00012 0.00059 -0.00247
Si7 0.00021 -0.00299 0.00558
Si8 -0.00021 0.00299 -0.00558
Si9 -0.00005 -0.00145 -0.00315
Si10 0.00005 0.00145 0.00315
Si11 -0.00003 0.00079 0.00463
Si12 0.00003 -0.00079 -0.00463
Ni1 -0.00020 0.00045 0.00046
Ni2 0.00020 -0.00045 -0.00046
Ni3 0.00008 -0.00013 0.00013
Ni4 0.00018 0.00018 0.00123
Ni5 -0.00021 0.00013 -0.00008
Ni6 0.00021 -0.00013 0.00008
Ni7 -0.00008 0.00027 -0.00058
Ni8 0.00008 -0.00027 0.00058
Ni9 -0.00008 0.00013 -0.00013
Ni10 -0.00018 -0.00018 -0.00123
Ni11 -0.00026 0.00033 0.00232
Ni12 0.00026 -0.00033 -0.00232
In1 -0.00014 0.00093 -0.00103
In2 0.00014 -0.00093 0.00103
In3 -0.00020 -0.00063 0.00139
In4 0.00020 0.00063 -0.00139
In5 -0.00020 0.00348 -0.00598
In6 0.00000 0.00345 0.00338
In7 0.00020 -0.00348 0.00598
In8 0.00000 -0.00345 -0.00338

Si1 moved by 0.01500 -0.00004 -0.00018
Si1 -0.20821 -0.00171 0.00344
Si2 -0.00010 0.00227 -0.00181
Si3 -0.00005 -0.00090 -0.00146
Si4 0.00493 0.00088 0.00133
Si5 0.00344 -0.00063 0.00242
Si6 0.00025 0.00058 -0.00247
Si7 0.00017 -0.00299 0.00559
Si8 0.01962 0.00287 -0.00568
Si9 0.00100 -0.00145 -0.00311
Si10 0.00006 0.00145 0.00314
Si11 0.00000 0.00079 0.00462
Si12 0.00106 -0.00079 -0.00467
Ni1 0.03556 0.00026 -0.00119
Ni2 0.00027 -0.00045 -0.00048
Ni3 0.08315 0.00146 0.00030
Ni4 0.05461 -0.00159 0.00151
Ni5 -0.00017 0.00013 -0.00008
Ni6 0.00201 -0.00013 0.00001
Ni7 -0.00010 0.00027 -0.00057
Ni8 0.00108 -0.00025 0.00057
Ni9 -0.00009 0.00013 -0.00013
Ni10 -0.00008 -0.00019 -0.00124
Ni11 0.00033 0.00032 0.00229
Ni12 0.00026 -0.00033 -0.00232
In1 -0.00005 0.00094 -0.00103
In2 0.00059 -0.00093 0.00101
In3 -0.00017 -0.00064 0.00138
In4 0.00026 0.00064 -0.00139
In5 0.00025 0.00348 -0.00599
In6 -0.00001 0.00345 0.00337
In7 0.00017 -0.00349 0.00599
In8 -0.00003 -0.00345 -0.00336

Si1 moved by -0.01500 0.00004 0.00018
Si1 0.20836 -0.00328 -0.00127
Si2 -0.00007 0.00226 -0.00182
Si3 0.00000 -0.00089 -0.00146
Si4 -0.00489 0.00093 0.00145
Si5 -0.00319 -0.00061 0.00251
Si6 -0.00050 0.00059 -0.00247
Si7 0.00024 -0.00299 0.00558
Si8 -0.02003 0.00301 -0.00521
Si9 -0.00109 -0.00145 -0.00309
Si10 0.00003 0.00145 0.00315
Si11 -0.00006 0.00078 0.00463
Si12 -0.00100 -0.00080 -0.00462
Ni1 -0.03600 0.00037 -0.00059
Ni2 0.00014 -0.00044 -0.00045
Ni3 -0.08296 0.00206 0.00249
Ni4 -0.05423 -0.00097 0.00264
Ni5 -0.00025 0.00013 -0.00008
Ni6 -0.00159 -0.00011 0.00003
Ni7 -0.00006 0.00027 -0.00058
Ni8 -0.00092 -0.00025 0.00056
Ni9 -0.00007 0.00012 -0.00014
Ni10 -0.00027 -0.00018 -0.00122
Ni11 -0.00085 0.00032 0.00229
Ni12 0.00027 -0.00033 -0.00232
In1 -0.00023 0.00093 -0.00102
In2 -0.00031 -0.00092 0.00101
In3 -0.00023 -0.00062 0.00139
In4 0.00014 0.00062 -0.00138
In5 -0.00065 0.00349 -0.00597
In6 0.00001 0.00345 0.00338
In7 0.00023 -0.00349 0.00598
In8 0.00003 -0.00344 -0.00339

Si1 moved by 0.00004 0.01500 -0.00003
Si1 -0.00034 -0.09209 -0.02999
Si2 -0.00008 0.00229 -0.00169
Si3 -0.00003 -0.00085 -0.00153
Si4 0.00006 0.01195 0.00153
Si5 0.00023 0.00295 0.00986
Si6 -0.00013 0.00015 -0.00283
Si7 0.00020 -0.00308 0.00543
Si8 -0.00006 0.02425 0.00359
Si9 -0.00005 -0.00319 -0.00286
Si10 0.00005 0.00146 0.00316
Si11 -0.00004 0.00091 0.00437
Si12 0.00004 -0.00087 -0.00395
Ni1 -0.00020 0.00249 -0.00051
Ni2 0.00020 -0.00053 -0.00112
Ni3 0.00029 0.02980 0.01729
Ni4 0.00002 0.02600 -0.00794
Ni5 -0.00020 0.00028 0.00090
Ni6 0.00028 -0.00219 0.00658
Ni7 -0.00009 0.00024 -0.00033
Ni8 0.00009 -0.00034 0.00077
Ni9 -0.00008 0.00021 -0.00030
Ni10 -0.00018 -0.00040 -0.00119
Ni11 -0.00025 0.00091 0.00280
Ni12 0.00027 -0.00031 -0.00227
In1 -0.00013 0.00233 -0.00058
In2 0.00014 -0.00238 0.00125
In3 -0.00021 -0.00061 0.00131
In4 0.00020 0.00070 -0.00162
In5 -0.00021 0.00353 -0.00644
In6 -0.00001 0.00348 0.00345
In7 0.00020 -0.00348 0.00607
In8 0.00002 -0.00361 -0.00321

Si1 moved by -0.00004 -0.01500 0.00003
Si1 0.00048 0.08760 0.03140
Si2 -0.00009 0.00223 -0.00193
Si3 -0.00002 -0.00093 -0.00138
Si4 -0.00002 -0.01016 0.00113
Si5 0.00002 -0.00417 -0.00505
Si6 -0.00012 0.00102 -0.00209
Si7 0.00021 -0.00290 0.00572
Si8 -0.00035 -0.01807 -0.01371
Si9 -0.00004 0.00024 -0.00339
Si10 0.00004 0.00144 0.00313
Si11 -0.00002 0.00066 0.00488
Si12 0.00002 -0.00061 -0.00533
Ni1 -0.00020 -0.00169 0.00157
Ni2 0.00021 -0.00036 0.00019
Ni3 -0.00012 -0.02964 -0.01631
Ni4 0.00035 -0.02629 0.01114
Ni5 -0.00022 -0.00002 -0.00107
Ni6 0.00014 0.00202 -0.00654
Ni7 -0.00007 0.00030 -0.00081
Ni8 0.00007 -0.00017 0.00038
Ni9 -0.00008 0.00006 0.00003
Ni10 -0.00018 0.00003 -0.00127
Ni11 -0.00028 -0.00025 0.00190
Ni12 0.00025 -0.00036 -0.00237
In1 -0.00014 -0.00047 -0.00147
In2 0.00014 0.00050 0.00083
In3 -0.00019 -0.00065 0.00147
In4 0.00020 0.00057 -0.00115
In5 -0.00020 0.00344 -0.00554
In6 0.00001 0.00341 0.00330
In7 0.00021 -0.00348 0.00589
In8 -0.00002 -0.00328 -0.00354

Si1 moved by 0.00023 0.00066 0.01498
Si1 -0.00196 -0.03713 -0.09139
Si2 -0.00007 0.00238 -0.00134
Si3 -0.00002 -0.00074 -0.00105
Si4 -0.00002 0.00407 -0.00522
Si5 0.00044 0.00910 0.02600
Si6 -0.00012 0.00031 -0.00275
Si7 0.00021 -0.00301 0.00570
Si8 -0.00004 0.01315 0.00065
Si9 0.00009 -0.00149 0.00784
Si10 0.00005 0.00132 0.00317
Si11 -0.00003 0.00098 0.00452
Si12 0.00005 -0.00159 -0.00297
Ni1 0.00031 0.00545 0.02422
Ni2 0.00018 -0.00043 -0.00154
Ni3 0.00050 0.01580 0.01375
Ni4 0.00058 -0.00761 0.01460
Ni5 -0.00023 0.00003 -0.00096
Ni6 0.00022 -0.00021 -0.00097
Ni7 -0.00008 0.00022 -0.00078
Ni8 0.00012 -0.00154 0.00374
Ni9 -0.00008 0.00012 -0.00041
Ni10 -0.00018 -0.00038 -0.00136
Ni11 -0.00024 0.00016 0.00322
Ni12 0.00026 -0.00031 -0.00221
In1 -0.00011 0.00227 0.00070
In2 0.00018 -0.00124 0.00431
In3 -0.00020 -0.00067 0.00118
In4 0.00019 0.00048 -0.00165
In5 -0.00019 0.00369 -0.00535
In6 0.00000 0.00349 0.00353
In7 0.00021 -0.00353 0.00635
In8 -0.00001 -0.00316 -0.00353

Si1 moved by -0.00023 -0.00066 -0.01498
Si1 0.00217 0.03245 0.09810
Si2 -0.00009 0.00213 -0.00224
Si3 -0.00003 -0.00105 -0.00185
Si4 0.00007 -0.00233 0.00837
Si5 -0.00020 -0.01090 -0.02204
Si6 -0.00012 0.00087 -0.00215
Si7 0.00021 -0.00298 0.00543
Si8 -0.00038 -0.00656 -0.01178
Si9 -0.00018 -0.00149 -0.01397
Si10 0.00005 0.00158 0.00309
Si11 -0.00003 0.00061 0.00473
Si12 0.00001 0.00000 -0.00633
Ni1 -0.00076 -0.00478 -0.02468
Ni2 0.00022 -0.00045 0.00057
Ni3 -0.00032 -0.01579 -0.01375
Ni4 -0.00022 0.00787 -0.01222
Ni5 -0.00019 0.00024 0.00077
Ni6 0.00019 0.00036 0.00028
Ni7 -0.00008 0.00032 -0.00035
Ni8 0.00005 0.00098 -0.00236
Ni9 -0.00008 0.00014 0.00013
Ni10 -0.00018 0.00001 -0.00112
Ni11 -0.00028 0.00049 0.00149
Ni12 0.00026 -0.00037 -0.00242
In1 -0.00017 -0.00044 -0.00279
In2 0.00010 -0.00060 -0.00236
In3 -0.00020 -0.00060 0.00160
In4 0.00021 0.00079 -0.00110
In5 -0.00021 0.00325 -0.00667
In6 0.00000 0.00341 0.00323
In7 0.00019 -0.00345 0.00563
In8 0.00001 -0.00372 -0.00323

Si3 moved by 0.01500 -0.00004 -0.00018
Si1 0.00006 -0.00226 0.00182
Si2 0.00483 0.00229 -0.00180
Si3 -0.11363 -0.00084 -0.00251
Si4 -0.00003 0.00090 0.00146
Si5 -0.00014 -0.00058 0.00246
Si6 0.03919 -0.00058 -0.00219
Si7 0.00125 -0.00300 0.00557
Si8 -0.00019 0.00299 -0.00558
Si9 -0.00007 -0.00145 -0.00314
Si10 0.00020 0.00144 0.00318
Si11 0.00004 0.00078 0.00463
Si12 0.00003 -0.00079 -0.00463
Ni1 -0.00022 0.00045 0.00046
Ni2 -0.00660 -0.00026 -0.00034
Ni3 0.00001 -0.00013 0.00012
Ni4 0.00020 0.00018 0.00123
Ni5 0.06121 0.00104 0.00046
Ni6 0.00082 -0.00013 0.00007
Ni7 0.00181 0.00027 -0.00056
Ni8 0.00011 -0.00027 0.00058
Ni9 0.00149 0.00010 0.00001
Ni10 0.00696 -0.00018 -0.00124
Ni11 -0.00029 0.00033 0.00233
Ni12 0.00013 -0.00033 -0.00233
In1 0.00217 0.00096 -0.00110
In2 0.00090 -0.00095 0.00104
In3 -0.00022 -0.00064 0.00138
In4 0.00020 0.00064 -0.00138
In5 -0.00021 0.00348 -0.00599
In6 0.00003 0.00344 0.00338
In7 -0.00002 -0.00348 0.00599
In8 -0.00002 -0.00345 -0.00338

Si3 moved by -0.01500 0.00004 0.00018
Si1 0.00011 -0.00226 0.00182
Si2 -0.00499 0.00230 -0.00172
Si3 0.11352 -0.00174 -0.00529
Si4 0.00007 0.00090 0.00146
Si5 0.00039 -0.00059 0.00247
Si6 -0.03942 -0.00009 -0.00139
Si7 -0.00084 -0.00299 0.00558
Si8 -0.00022 0.00299 -0.00558
Si9 -0.00002 -0.00145 -0.00315
Si10 -0.00011 0.00144 0.00319
Si11 -0.00010 0.00078 0.00462
Si12 0.00003 -0.00079 -0.00463
Ni1 -0.00019 0.00045 0.00045
Ni2 0.00701 -0.00033 -0.00051
Ni3 0.00015 -0.00013 0.00013
Ni4 0.00016 0.00018 0.00123
Ni5 -0.06160 0.00146 0.00209
Ni6 -0.00040 -0.00013 0.00008
Ni7 -0.00197 0.00027 -0.00052
Ni8 0.00005 -0.00027 0.00058
Ni9 -0.00165 0.00008 0.00009
Ni10 -0.00731 -0.00014 -0.00104
Ni11 -0.00023 0.00034 0.00232
Ni12 0.00040 -0.00034 -0.00232
In1 -0.00244 0.00098 -0.00103
In2 -0.00062 -0.00093 0.00106
In3 -0.00018 -0.00062 0.00138
In4 0.00020 0.00062 -0.00139
In5 -0.00020 0.00349 -0.00597
In6 -0.00003 0.00346 0.00338
In7 0.00042 -0.00350 0.00598
In8 0.00002 -0.00345 -0.00338

Si3 moved by 0.00004 0.01500 -0.00003
Si1 0.00008 -0.00222 0.00198
Si2 -0.00003 0.01337 0.00087
Si3 -0.00027 -0.17637 0.00263
Si4 0.00003 0.00079 0.00145
Si5 0.00014 -0.00037 0.00357
Si6 -0.00044 0.02404 -0.02192
Si7 0.00021 -0.00497 0.00587
Si8 -0.00021 0.00300 -0.00554
Si9 -0.00005 -0.00149 -0.00327
Si10 0.00004 0.00531 0.00120
Si11 -0.00003 0.00065 0.00467
Si12 0.00003 -0.00084 -0.00453
Ni1 -0.00020 0.00065 0.00088
Ni2 0.00046 0.08300 0.00031
Ni3 0.00008 -0.00022 0.00022
Ni4 0.00018 0.00037 0.00110
Ni5 0.00008 0.02275 0.02205
Ni6 0.00021 0.00013 -0.00031
Ni7 -0.00007 0.00172 -0.00028
Ni8 0.00008 -0.00023 0.00063
Ni9 -0.00034 0.01255 -0.02395
Ni10 -0.00001 0.01196 0.01021
Ni11 -0.00026 0.00036 0.00231
Ni12 0.00026 -0.00043 -0.00208
In1 -0.00010 0.00741 0.00048
In2 0.00015 -0.00118 0.00169
In3 -0.00019 -0.00060 0.00151
In4 0.00020 0.00062 -0.00146
In5 -0.00020 0.00349 -0.00600
In6 -0.00001 0.00341 0.00333
In7 0.00021 -0.00319 0.00585
In8 0.00000 -0.00349 -0.00345

Si3 moved by -0.00004 -0.01500 0.00003
Si1 0.00009 -0.00230 0.00167
Si2 -0.00014 -0.00876 -0.00459
Si3 0.00022 0.17647 -0.00612
Si4 0.00002 0.00101 0.00148
Si5 0.00011 -0.00082 0.00138
Si6 0.00020 -0.02307 0.01758
Si7 0.00021 -0.00108 0.00535
Si8 -0.00021 0.00298 -0.00563
Si9 -0.00005 -0.00141 -0.00302
Si10 0.00006 -0.00240 0.00504
Si11 -0.00003 0.00091 0.00458
Si12 0.00004 -0.00074 -0.00472
Ni1 -0.00020 0.00025 0.00001
Ni2 -0.00005 -0.08543 -0.00047
Ni3 0.00008 -0.00004 0.00003
Ni4 0.00018 0.00000 0.00137
Ni5 -0.00049 -0.02234 -0.02152
Ni6 0.00022 -0.00041 0.00049
Ni7 -0.00009 -0.00118 -0.00082
Ni8 0.00008 -0.00031 0.00053
Ni9 0.00017 -0.01229 0.02285
Ni10 -0.00036 -0.01258 -0.01342
Ni11 -0.00027 0.00031 0.00233
Ni12 0.00026 -0.00024 -0.00255
In1 -0.00017 -0.00559 -0.00242
In2 0.00013 -0.00067 0.00037
In3 -0.00020 -0.00067 0.00126
In4 0.00020 0.00064 -0.00131
In5 -0.00020 0.00348 -0.00596
In6 0.00001 0.00349 0.00342
In7 0.00020 -0.00379 0.00611
In8 0.00000 -0.00341 -0.00331

Si3 moved by 0.00023 0.00066 0.01498
Si1 0.00009 -0.00233 0.00222
Si2 -0.00015 0.00296 -0.00839
Si3 -0.00225 -0.00505 -0.15280
Si4 0.00002 0.00088 0.00153
Si5 0.00016 -0.00024 0.00525
Si6 0.00023 -0.01329 0.01204
Si7 0.00035 -0.00266 0.01658
Si8 -0.00021 0.00283 -0.00555
Si9 -0.00005 -0.00150 -0.00319
Si10 0.00018 -0.00035 0.01418
Si11 -0.00002 0.00151 0.00552
Si12 0.00004 -0.00069 -0.00465
Ni1 -0.00021 -0.00024 -0.00004
Ni2 0.00027 0.00371 0.00653
Ni3 0.00008 -0.00005 0.00022
Ni4 0.00017 0.00030 0.00055
Ni5 0.00034 0.02127 0.02877
Ni6 0.00019 0.00020 -0.00131
Ni7 -0.00007 0.00017 0.00084
Ni8 0.00009 -0.00030 0.00072
Ni9 0.00041 -0.01890 0.04500
Ni10 0.00016 0.01106 0.02147
Ni11 -0.00027 0.00027 0.00221
Ni12 0.00025 -0.00002 -0.00301
In1 -0.00003 0.00277 0.00786
In2 0.00021 -0.00215 0.00701
In3 -0.00020 -0.00045 0.00125
In4 0.00021 0.00057 -0.00136
In5 -0.00019 0.00341 -0.00577
In6 -0.00001 0.00342 0.00339
In7 0.00020 -0.00379 0.00614
In8 0.00000 -0.00332 -0.00322

Si3 moved by -0.00023 -0.00066 -0.01498
Si1 0.00008 -0.00219 0.00140
Si2 -0.00002 0.00160 0.00498
Si3 0.00223 0.00228 0.15508
Si4 0.00002 0.00092 0.00138
Si5 0.00009 -0.00094 -0.00028
Si6 -0.00047 0.01408 -0.01710
Si7 0.00006 -0.00331 -0.00553
Si8 -0.00021 0.00315 -0.00561
Si9 -0.00005 -0.00140 -0.00310
Si10 -0.00009 0.00325 -0.00819
Si11 -0.00004 0.00007 0.00373
Si12 0.00003 -0.00089 -0.00461
Ni1 -0.00019 0.00112 0.00104
Ni2 0.00013 -0.00447 -0.00784
Ni3 0.00008 -0.00022 0.00005
Ni4 0.00018 0.00007 0.00191
Ni5 -0.00074 -0.02031 -0.02852
Ni6 0.00023 -0.00047 0.00146
Ni7 -0.00009 0.00034 -0.00203
Ni8 0.00007 -0.00024 0.00043
Ni9 -0.00060 0.02109 -0.04838
Ni10 -0.00055 -0.01291 -0.02606
Ni11 -0.00025 0.00039 0.00244
Ni12 0.00027 -0.00066 -0.00161
In1 -0.00025 -0.00081 -0.00982
In2 0.00007 0.00026 -0.00480
In3 -0.00020 -0.00082 0.00152
In4 0.00019 0.00070 -0.00140
In5 -0.00021 0.00355 -0.00621
In6 0.00000 0.00346 0.00336
In7 0.00021 -0.00318 0.00585
In8 0.00001 -0.00356 -0.00355

Si5 moved by 0.01500 -0.00004 -0.00018
Si1 0.00340 -0.00226 0.00175
Si2 0.00029 0.00225 -0.00181
Si3 -0.00029 -0.00089 -0.00145
Si4 0.03934 -0.00016 0.00174
Si5 -0.14408 -0.00129 0.00232
Si6 0.00317 0.00057 -0.00251
Si7 0.00021 -0.00299 0.00559
Si8 0.00106 0.00297 -0.00564
Si9 -0.00012 -0.00146 -0.00315
Si10 0.00008 0.00145 0.00314
Si11 0.00002 0.00079 0.00463
Si12 -0.00022 -0.00078 -0.00463
Ni1 0.08324 0.00171 0.00082
Ni2 0.00128 -0.00045 -0.00050
Ni3 -0.00210 -0.00011 0.00017
Ni4 0.00173 0.00021 0.00122
Ni5 -0.00141 0.00013 -0.00009
Ni6 -0.00205 0.00009 0.00013
Ni7 -0.00002 0.00027 -0.00058
Ni8 0.00012 -0.00027 0.00060
Ni9 0.00002 0.00013 -0.00014
Ni10 0.00010 -0.00019 -0.00124
Ni11 0.00014 0.00033 0.00233
Ni12 0.00026 -0.00033 -0.00231
In1 -0.00315 0.00097 -0.00082
In2 0.01882 -0.00071 0.00047
In3 -0.00018 -0.00063 0.00138
In4 0.00023 0.00063 -0.00139
In5 -0.00003 0.00349 -0.00600
In6 0.00000 0.00344 0.00338
In7 0.00015 -0.00348 0.00599
In8 -0.00003 -0.00344 -0.00337

Si5 moved by -0.01500 0.00004 0.00018
Si1 -0.00323 -0.00225 0.00186
Si2 -0.00046 0.00226 -0.00181
Si3 0.00024 -0.00089 -0.00147
Si4 -0.03928 0.00032 0.00252
Si5 0.14428 -0.00247 -0.00110
Si6 -0.00341 0.00061 -0.00245
Si7 0.00021 -0.00299 0.00558
Si8 -0.00148 0.00298 -0.00559
Si9 0.00002 -0.00146 -0.00315
Si10 0.00001 0.00146 0.00315
Si11 -0.00008 0.00078 0.00463
Si12 0.00028 -0.00079 -0.00463
Ni1 -0.08361 0.00230 0.00307
Ni2 -0.00088 -0.00045 -0.00044
Ni3 0.00226 -0.00012 0.00011
Ni4 -0.00138 0.00022 0.00123
Ni5 0.00099 0.00012 -0.00011
Ni6 0.00247 0.00002 0.00004
Ni7 -0.00014 0.00027 -0.00058
Ni8 0.00004 -0.00027 0.00060
Ni9 -0.00018 0.00013 -0.00014
Ni10 -0.00045 -0.00018 -0.00122
Ni11 -0.00066 0.00033 0.00232
Ni12 0.00026 -0.00034 -0.00233
In1 0.00287 0.00091 -0.00092
In2 -0.01855 -0.00053 0.00083
In3 -0.00021 -0.00063 0.00139
In4 0.00017 0.00063 -0.00138
In5 -0.00037 0.00349 -0.00599
In6 -0.00001 0.00345 0.00337
In7 0.00025 -0.00349 0.00599
In8 0.00003 -0.00345 -0.00338

Si5 moved by 0.00004 0.01500 -0.00003
Si1 0.00022 0.00120 0.01173
Si2 -0.00009 0.00183 -0.00208
Si3 -0.00002 -0.00067 -0.00112
Si4 -0.00023 0.02442 -0.01296
Si5 -0.00038 -0.17900 -0.01812
Si6 -0.00015 0.00212 -0.00384
Si7 0.00021 -0.00300 0.00558
Si8 -0.00022 0.00287 -0.00629
Si9 -0.00004 -0.00156 -0.00237
Si10 0.00005 0.00151 0.00336
Si11 -0.00003 0.00084 0.00468
Si12 0.00004 -0.00030 -0.00452
Ni1 0.00012 0.03104 0.02523
Ni2 0.00021 0.00033 -0.00049
Ni3 0.00011 0.00202 0.00228
Ni4 0.00018 0.00177 0.00098
Ni5 -0.00021 -0.00037 -0.00016
Ni6 0.00041 0.09531 -0.00573
Ni7 -0.00009 0.00022 -0.00101
Ni8 0.00007 -0.00053 -0.00011
Ni9 -0.00008 0.00022 -0.00037
Ni10 -0.00018 -0.00025 -0.00114
Ni11 -0.00027 0.00036 0.00212
Ni12 0.00027 -0.00035 -0.00217
In1 0.00015 0.00704 0.02064
In2 -0.00004 0.01311 -0.01402
In3 -0.00020 -0.00062 0.00133
In4 0.00020 0.00063 -0.00139
In5 -0.00020 0.00329 -0.00588
In6 -0.00001 0.00343 0.00336
In7 0.00020 -0.00349 0.00598
In8 0.00000 -0.00341 -0.00349

Si5 moved by -0.00004 -0.01500 0.00003
Si1 -0.00005 -0.00593 -0.00787
Si2 -0.00008 0.00269 -0.00156
Si3 -0.00003 -0.00111 -0.00179
Si4 0.00029 -0.02271 0.01656
Si5 0.00063 0.18079 0.02211
Si6 -0.00010 -0.00095 -0.00112
Si7 0.00021 -0.00298 0.00559
Si8 -0.00020 0.00317 -0.00487
Si9 -0.00005 -0.00136 -0.00388
Si10 0.00004 0.00139 0.00294
Si11 -0.00003 0.00073 0.00458
Si12 0.00002 -0.00127 -0.00474
Ni1 -0.00051 -0.02998 -0.02360
Ni2 0.00020 -0.00122 -0.00048
Ni3 0.00005 -0.00224 -0.00193
Ni4 0.00018 -0.00142 0.00145
Ni5 -0.00021 0.00064 0.00004
Ni6 0.00000 -0.09860 0.00606
Ni7 -0.00007 0.00032 -0.00015
Ni8 0.00009 0.00001 0.00125
Ni9 -0.00008 0.00004 0.00009
Ni10 -0.00018 -0.00012 -0.00133
Ni11 -0.00026 0.00030 0.00252
Ni12 0.00026 -0.00032 -0.00247
In1 -0.00043 -0.00500 -0.02315
In2 0.00032 -0.01501 0.01567
In3 -0.00019 -0.00065 0.00145
In4 0.00020 0.00063 -0.00138
In5 -0.00020 0.00367 -0.00609
In6 0.00000 0.00346 0.00340
In7 0.00020 -0.00348 0.00599
In8 0.00000 -0.00348 -0.00326

Si5 moved by 0.00023 0.00066 0.01498
Si1 0.00041 0.00572 0.02641
Si2 -0.00008 0.00187 -0.00211
Si3 0.00000 0.00022 0.00130
Si4 0.00036 -0.01810 0.01614
Si5 -0.00182 -0.02884 -0.10984
Si6 -0.00003 -0.00068 0.00356
Si7 0.00021 -0.00291 0.00530
Si8 -0.00018 0.00349 -0.00416
Si9 -0.00004 -0.00116 -0.00207
Si10 0.00006 0.00140 0.00344
Si11 -0.00005 0.00092 0.00428
Si12 0.00003 -0.00082 -0.00568
Ni1 0.00029 0.02142 0.02113
Ni2 0.00018 -0.00053 -0.00267
Ni3 0.00006 0.00084 -0.00194
Ni4 0.00025 0.00135 0.00810
Ni5 -0.00033 -0.00059 -0.00858
Ni6 0.00019 0.01243 -0.00324
Ni7 -0.00009 -0.00006 -0.00064
Ni8 0.00010 -0.00175 0.00251
Ni9 -0.00008 0.00040 -0.00031
Ni10 -0.00017 -0.00029 -0.00061
Ni11 -0.00027 0.00041 0.00157
Ni12 0.00026 -0.00035 -0.00255
In1 0.00040 0.01982 0.03879
In2 0.00034 -0.01385 0.01203
In3 -0.00019 -0.00084 0.00148
In4 0.00020 0.00072 -0.00110
In5 -0.00021 0.00308 -0.00644
In6 0.00000 0.00340 0.00324
In7 0.00020 -0.00354 0.00593
In8 0.00001 -0.00316 -0.00329

Si5 moved by -0.00023 -0.00066 -0.01498
Si1 -0.00023 -0.00959 -0.02183
Si2 -0.00009 0.00264 -0.00152
Si3 -0.00005 -0.00199 -0.00417
Si4 -0.00030 0.01924 -0.01343
Si5 0.00207 0.02762 0.11684
Si6 -0.00022 0.00188 -0.00864
Si7 0.00021 -0.00307 0.00589
Si8 -0.00023 0.00243 -0.00695
Si9 -0.00006 -0.00174 -0.00422
Si10 0.00004 0.00150 0.00286
Si11 -0.00001 0.00065 0.00498
Si12 0.00003 -0.00076 -0.00358
Ni1 -0.00068 -0.01988 -0.02008
Ni2 0.00023 -0.00038 0.00171
Ni3 0.00010 -0.00112 0.00232
Ni4 0.00010 -0.00097 -0.00568
Ni5 -0.00009 0.00084 0.00832
Ni6 0.00023 -0.01227 0.00319
Ni7 -0.00007 0.00061 -0.00056
Ni8 0.00006 0.00121 -0.00134
Ni9 -0.00008 -0.00012 0.00004
Ni10 -0.00018 -0.00010 -0.00186
Ni11 -0.00025 0.00026 0.00305
Ni12 0.00027 -0.00032 -0.00210
In1 -0.00071 -0.01930 -0.04325
In2 -0.00007 0.01241 -0.01015
In3 -0.00021 -0.00041 0.00128
In4 0.00020 0.00054 -0.00167
In5 -0.00020 0.00389 -0.00555
In6 0.00000 0.00348 0.00351
In7 0.00020 -0.00343 0.00604
In8 -0.00001 -0.00372 -0.00347

Si7 moved by 0.01500 -0.00004 -0.00018
Si1 0.00005 -0.00226 0.00181
Si2 0.01974 0.00215 -0.00192
Si3 0.00102 -0.00089 -0.00142
Si4 0.00004 0.00090 0.00146
Si5 0.00013 -0.00059 0.00247
Si6 0.00115 0.00058 -0.00250
Si7 -0.20878 -0.00244 0.00722
Si8 -0.00033 0.00300 -0.00558
Si9 0.00003 -0.00146 -0.00315
Si10 0.00476 0.00144 0.00302
Si11 0.00347 0.00076 0.00457
Si12 -0.00007 -0.00077 -0.00463
Ni1 -0.00018 0.00044 0.00046
Ni2 0.00105 -0.00042 -0.00048
Ni3 0.00011 -0.00013 0.00014
Ni4 0.00022 0.00018 0.00123
Ni5 0.00063 0.00012 -0.00011
Ni6 0.00016 -0.00013 0.00007
Ni7 0.04183 0.00006 -0.00233
Ni8 0.00014 -0.00027 0.00059
Ni9 0.08033 0.00168 0.00004
Ni10 0.05158 -0.00190 -0.00091
Ni11 -0.00023 0.00033 0.00232
Ni12 0.00176 -0.00034 -0.00235
In1 0.00039 0.00092 -0.00103
In2 0.00005 -0.00093 0.00104
In3 0.00005 -0.00063 0.00138
In4 0.00021 0.00062 -0.00139
In5 -0.00018 0.00348 -0.00597
In6 0.00020 0.00345 0.00338
In7 0.00070 -0.00350 0.00595
In8 -0.00003 -0.00345 -0.00338

Si7 moved by -0.01500 0.00004 0.00018
Si1 0.00012 -0.00226 0.00181
Si2 -0.01990 0.00229 -0.00146
Si3 -0.00107 -0.00090 -0.00141
Si4 0.00001 0.00090 0.00146
Si5 0.00012 -0.00059 0.00246
Si6 -0.00140 0.00058 -0.00248
Si7 0.20919 -0.00399 0.00261
Si8 -0.00009 0.00299 -0.00558
Si9 -0.00012 -0.00145 -0.00314
Si10 -0.00467 0.00148 0.00315
Si11 -0.00353 0.00075 0.00469
Si12 0.00013 -0.00080 -0.00463
Ni1 -0.00022 0.00045 0.00046
Ni2 -0.00065 -0.00041 -0.00046
Ni3 0.00005 -0.00013 0.00013
Ni4 0.00013 0.00018 0.00123
Ni5 -0.00105 0.00012 -0.00009
Ni6 0.00026 -0.00014 0.00008
Ni7 -0.04204 0.00019 -0.00174
Ni8 0.00002 -0.00027 0.00057
Ni9 -0.08045 0.00225 0.00217
Ni10 -0.05192 -0.00128 0.00017
Ni11 -0.00030 0.00033 0.00232
Ni12 -0.00124 -0.00032 -0.00235
In1 -0.00067 0.00094 -0.00102
In2 0.00023 -0.00093 0.00104
In3 -0.00044 -0.00064 0.00139
In4 0.00019 0.00064 -0.00138
In5 -0.00023 0.00348 -0.00600
In6 -0.00021 0.00345 0.00339
In7 -0.00029 -0.00347 0.00598
In8 0.00003 -0.00345 -0.00337

Si7 moved by 0.00004 0.01500 -0.00003
Si1 0.00008 -0.00235 0.00180
Si2 0.00007 0.02351 0.00763
Si3 -0.00003 -0.00288 -0.00106
Si4 0.00002 0.00091 0.00129
Si5 0.00013 -0.00060 0.00255
Si6 -0.00012 0.00049 -0.00195
Si7 -0.00017 -0.09039 -0.02236
Si8 -0.00020 0.00317 -0.00541
Si9 -0.00005 -0.00150 -0.00316
Si10 0.00010 0.01203 0.00348
Si11 0.00005 0.00428 0.01129
Si12 0.00005 -0.00088 -0.00449
Ni1 -0.00020 0.00053 0.00063
Ni2 0.00021 -0.00071 -0.00024
Ni3 0.00008 -0.00031 0.00013
Ni4 0.00019 0.00042 0.00116
Ni5 -0.00020 0.00066 0.00006
Ni6 0.00021 -0.00018 0.00034
Ni7 -0.00007 0.00244 -0.00078
Ni8 0.00009 -0.00025 0.00073
Ni9 0.00016 0.02885 0.01769
Ni10 -0.00037 0.02436 -0.01064
Ni11 -0.00029 0.00033 0.00215
Ni12 0.00024 -0.00172 -0.00100
In1 -0.00014 0.00128 -0.00149
In2 0.00014 -0.00135 0.00100
In3 -0.00022 -0.00059 0.00160
In4 0.00022 0.00035 -0.00143
In5 -0.00020 0.00354 -0.00590
In6 0.00000 0.00412 0.00408
In7 0.00021 -0.00420 0.00573
In8 0.00002 -0.00338 -0.00343

Si7 moved by -0.00004 -0.01500 0.00003
Si1 0.00009 -0.00218 0.00182
Si2 -0.00023 -0.01881 -0.01021
Si3 -0.00002 0.00102 -0.00183
Si4 0.00003 0.00089 0.00162
Si5 0.00012 -0.00058 0.00238
Si6 -0.00013 0.00078 -0.00302
Si7 0.00056 0.08443 0.03138
Si8 -0.00021 0.00282 -0.00574
Si9 -0.00004 -0.00140 -0.00313
Si10 -0.00001 -0.00916 0.00257
Si11 -0.00011 -0.00275 -0.00216
Si12 0.00001 -0.00070 -0.00477
Ni1 -0.00020 0.00037 0.00030
Ni2 0.00019 -0.00016 -0.00069
Ni3 0.00008 0.00004 0.00014
Ni4 0.00017 -0.00005 0.00130
Ni5 -0.00022 -0.00039 -0.00016
Ni6 0.00021 -0.00008 -0.00016
Ni7 -0.00009 -0.00198 -0.00020
Ni8 0.00007 -0.00029 0.00042
Ni9 -0.00031 -0.02820 -0.01727
Ni10 0.00002 -0.02535 0.00890
Ni11 -0.00024 0.00034 0.00249
Ni12 0.00028 0.00118 -0.00386
In1 -0.00013 0.00058 -0.00057
In2 0.00014 -0.00051 0.00107
In3 -0.00018 -0.00068 0.00118
In4 0.00017 0.00091 -0.00135
In5 -0.00021 0.00343 -0.00606
In6 -0.00001 0.00277 0.00269
In7 0.00019 -0.00277 0.00623
In8 -0.00001 -0.00351 -0.00332

Si7 moved by 0.00023 0.00066 0.01498
Si1 0.00009 -0.00241 0.00193
Si2 0.00008 0.01211 0.00441
Si3 0.00012 -0.00075 0.00966
Si4 0.00002 0.00094 0.00148
Si5 0.00012 -0.00060 0.00217
Si6 -0.00012 -0.00012 -0.00104
Si7 -0.00196 -0.03403 -0.09355
Si8 -0.00021 0.00316 -0.00581
Si9 -0.00006 -0.00136 -0.00309
Si10 0.00002 0.00424 -0.00305
Si11 0.00022 0.00956 0.02722
Si12 0.00006 -0.00093 -0.00453
Ni1 -0.00021 0.00038 -0.00004
Ni2 0.00025 -0.00153 0.00226
Ni3 0.00007 -0.00006 0.00021
Ni4 0.00018 0.00018 0.00150
Ni5 -0.00020 -0.00018 0.00056
Ni6 0.00021 -0.00027 0.00003
Ni7 0.00045 0.00591 0.02365
Ni8 0.00012 -0.00009 0.00068
Ni9 0.00034 0.01559 0.01351
Ni10 0.00020 -0.00852 0.01192
Ni11 -0.00029 0.00020 0.00233
Ni12 0.00036 -0.00250 0.00286
In1 -0.00014 0.00104 -0.00072
In2 0.00014 -0.00065 0.00103
In3 -0.00020 -0.00120 0.00078
In4 0.00024 0.00123 -0.00049
In5 -0.00018 0.00325 -0.00641
In6 0.00000 0.00335 0.00432
In7 0.00023 -0.00299 0.00911
In8 0.00001 -0.00298 -0.00289

Si7 moved by -0.00023 -0.00066 -0.01498
Si1 0.00008 -0.00211 0.00165
Si2 -0.00025 -0.00705 -0.00805
Si3 -0.00017 -0.00114 -0.01246
Si4 0.00003 0.00085 0.00143
Si5 0.00013 -0.00058 0.00275
Si6 -0.00013 0.00131 -0.00394
Si7 0.00242 0.02772 0.10805
Si8 -0.00020 0.00281 -0.00535
Si9 -0.00004 -0.00154 -0.00319
Si10 0.00008 -0.00140 0.00961
Si11 -0.00029 -0.00856 -0.01893
Si12 0.00000 -0.00066 -0.00472
Ni1 -0.00020 0.00050 0.00099
Ni2 0.00015 0.00061 -0.00290
Ni3 0.00009 -0.00020 0.00007
Ni4 0.00017 0.00018 0.00098
Ni5 -0.00022 0.00043 -0.00064
Ni6 0.00021 0.00002 0.00016
Ni7 -0.00066 -0.00558 -0.02622
Ni8 0.00004 -0.00045 0.00047
Ni9 -0.00048 -0.01509 -0.01404
Ni10 -0.00055 0.00805 -0.01447
Ni11 -0.00024 0.00047 0.00232
Ni12 0.00015 0.00244 -0.00864
In1 -0.00014 0.00081 -0.00136
In2 0.00014 -0.00120 0.00105
In3 -0.00020 -0.00007 0.00196
In4 0.00015 0.00004 -0.00230
In5 -0.00023 0.00372 -0.00555
In6 0.00000 0.00351 0.00241
In7 0.00018 -0.00395 0.00274
In8 -0.00001 -0.00390 -0.00386

Si9 moved by 0.01500 -0.00004 -0.00018
Si1 0.00113 -0.00227 0.00179
Si2 -0.00007 0.00227 -0.00182
Si3 -0.00005 -0.00090 -0.00147
Si4 0.00018 0.00089 0.00150
Si5 0.00005 -0.00060 0.00246
Si6 -0.00009 0.00059 -0.00246
Si7 0.00028 -0.00300 0.00557
Si8 0.00451 0.00303 -0.00557
Si9 -0.12848 -0.00170 -0.00406
Si10 -0.00006 0.00146 0.00314
Si11 0.00009 0.00078 0.00462
Si12 0.03819 -0.00189 -0.00435
Ni1 0.00171 0.00045 0.00046
Ni2 0.00016 -0.00045 -0.00046
Ni3 0.00128 -0.00017 0.00025
Ni4 0.00683 0.00020 0.00121
Ni5 -0.00016 0.00013 -0.00008
Ni6 0.00002 -0.00013 0.00008
Ni7 -0.00011 0.00029 -0.00054
Ni8 -0.00611 -0.00006 0.00064
Ni9 -0.00005 0.00013 -0.00013
Ni10 -0.00023 -0.00018 -0.00122
Ni11 0.07824 0.00142 0.00282
Ni12 0.00020 -0.00034 -0.00230
In1 -0.00014 0.00093 -0.00103
In2 -0.00004 -0.00093 0.00103
In3 -0.00023 -0.00063 0.00141
In4 -0.00024 0.00062 -0.00141
In5 0.00296 0.00356 -0.00606
In6 0.00002 0.00348 0.00337
In7 0.00024 -0.00350 0.00596
In8 -0.00002 -0.00348 -0.00335

Si9 moved by -0.01500 0.00004 0.00018
Si1 -0.00096 -0.00226 0.00182
Si2 -0.00010 0.00226 -0.00182
Si3 0.00000 -0.00090 -0.00146
Si4 -0.00013 0.00089 0.00151
Si5 0.00020 -0.00059 0.00247
Si6 -0.00016 0.00059 -0.00247
Si7 0.00013 -0.00299 0.00560
Si8 -0.00492 0.00302 -0.00551
Si9 0.12832 -0.00259 -0.00729
Si10 0.00015 0.00145 0.00316
Si11 -0.00015 0.00080 0.00463
Si12 -0.03811 -0.00147 -0.00354
Ni1 -0.00211 0.00045 0.00053
Ni2 0.00025 -0.00044 -0.00046
Ni3 -0.00111 -0.00017 0.00032
Ni4 -0.00647 0.00022 0.00141
Ni5 -0.00026 0.00013 -0.00008
Ni6 0.00040 -0.00013 0.00007
Ni7 -0.00005 0.00025 -0.00062
Ni8 0.00627 -0.00012 0.00057
Ni9 -0.00011 0.00013 -0.00013
Ni10 -0.00013 -0.00019 -0.00124
Ni11 -0.07872 0.00198 0.00481
Ni12 0.00033 -0.00033 -0.00234
In1 -0.00013 0.00093 -0.00103
In2 0.00032 -0.00093 0.00103
In3 -0.00017 -0.00063 0.00137
In4 0.00064 0.00064 -0.00136
In5 -0.00337 0.00348 -0.00594
In6 -0.00002 0.00342 0.00337
In7 0.00017 -0.00346 0.00600
In8 0.00002 -0.00343 -0.00337

Si9 moved by 0.00004 0.01500 -0.00003
Si1 0.00008 -0.00400 0.00192
Si2 -0.00009 0.00227 -0.00195
Si3 -0.00002 -0.00093 -0.00152
Si4 0.00001 0.00475 -0.00055
Si5 0.00013 -0.00071 0.00276
Si6 -0.00013 0.00065 -0.00252
Si7 0.00020 -0.00304 0.00568
Si8 -0.00016 0.01363 -0.00326
Si9 -0.00036 -0.18059 0.00025
Si10 0.00005 0.00152 0.00320
Si11 -0.00006 0.00076 0.00450
Si12 -0.00022 0.02141 -0.02414
Ni1 -0.00019 0.00187 0.00104
Ni2 0.00021 -0.00037 -0.00035
Ni3 -0.00016 0.01218 -0.02319
Ni4 0.00032 0.01115 0.01061
Ni5 -0.00021 0.00014 -0.00010
Ni6 0.00021 -0.00044 -0.00012
Ni7 -0.00010 0.00023 -0.00048
Ni8 0.00033 0.08563 0.00023
Ni9 -0.00008 0.00011 -0.00018
Ni10 -0.00018 -0.00016 -0.00118
Ni11 0.00010 0.02823 0.02894
Ni12 0.00027 -0.00031 -0.00246
In1 -0.00014 0.00088 -0.00109
In2 0.00013 -0.00068 0.00082
In3 -0.00021 -0.00065 0.00175
In4 0.00022 0.00076 -0.00087
In5 -0.00019 0.00915 -0.00430
In6 0.00002 0.00351 0.00337
In7 0.00019 -0.00348 0.00593
In8 0.00004 -0.00347 -0.00275

Si9 moved by -0.00004 -0.01500 0.00003
Si1 0.00009 -0.00057 0.00180
Si2 -0.00008 0.00225 -0.00169
Si3 -0.00003 -0.00086 -0.00142
Si4 0.00004 -0.00295 0.00343
Si5 0.00012 -0.00050 0.00218
Si6 -0.00012 0.00053 -0.00242
Si7 0.00021 -0.00294 0.00549
Si8 -0.00025 -0.00758 -0.00799
Si9 0.00026 0.18019 -0.00720
Si10 0.00004 0.00138 0.00310
Si11 -0.00001 0.00081 0.00476
Si12 0.00029 -0.02320 0.01548
Ni1 -0.00021 -0.00097 -0.00007
Ni2 0.00020 -0.00052 -0.00057
Ni3 0.00031 -0.01245 0.02263
Ni4 0.00003 -0.01100 -0.00884
Ni5 -0.00021 0.00012 -0.00005
Ni6 0.00021 0.00018 0.00029
Ni7 -0.00006 0.00031 -0.00069
Ni8 -0.00016 -0.08836 0.00163
Ni9 -0.00008 0.00014 -0.00009
Ni10 -0.00018 -0.00020 -0.00128
Ni11 -0.00061 -0.02739 -0.02354
Ni12 0.00026 -0.00036 -0.00218
In1 -0.00014 0.00097 -0.00098
In2 0.00015 -0.00118 0.00124
In3 -0.00019 -0.00061 0.00103
In4 0.00017 0.00050 -0.00187
In5 -0.00021 -0.00219 -0.00757
In6 -0.00002 0.00337 0.00338
In7 0.00021 -0.00349 0.00603
In8 -0.00004 -0.00344 -0.00402

Si9 moved by 0.00023 0.00066 0.01498
Si1 0.00023 -0.00204 0.01265
Si2 -0.00009 0.00228 -0.00177
Si3 -0.00002 -0.00102 -0.00150
Si4 0.00016 -0.00082 0.01250
Si5 0.00014 0.00015 0.00351
Si6 -0.00013 0.00080 -0.00219
Si7 0.00020 -0.00301 0.00564
Si8 -0.00028 0.00392 -0.01175
Si9 -0.00219 -0.00645 -0.14689
Si10 0.00004 0.00150 0.00330
Si11 0.00000 0.00070 0.00461
Si12 0.00036 -0.01637 0.01041
Ni1 -0.00017 0.00071 0.00253
Ni2 0.00020 -0.00068 -0.00081
Ni3 0.00055 -0.01878 0.04289
Ni4 0.00048 0.00947 0.02127
Ni5 -0.00021 0.00018 -0.00013
Ni6 0.00021 0.00001 -0.00059
Ni7 -0.00007 0.00034 0.00001
Ni8 0.00008 0.00396 0.00467
Ni9 -0.00008 0.00024 -0.00013
Ni10 -0.00017 -0.00017 -0.00158
Ni11 0.00030 0.02421 0.03007
Ni12 0.00025 -0.00017 -0.00291
In1 -0.00013 0.00096 -0.00108
In2 0.00013 -0.00122 0.00091
In3 -0.00017 -0.00133 0.00172
In4 0.00024 0.00161 0.00014
In5 -0.00012 0.00564 0.00291
In6 0.00005 0.00355 0.00369
In7 0.00021 -0.00373 0.00639
In8 0.00003 -0.00445 0.00148

Si9 moved by -0.00023 -0.00066 -0.01498
Si1 -0.00006 -0.00246 -0.00915
Si2 -0.00008 0.00224 -0.00184
Si3 -0.00003 -0.00077 -0.00142
Si4 -0.00011 0.00264 -0.00987
Si5 0.00011 -0.00135 0.00141
Si6 -0.00012 0.00037 -0.00275
Si7 0.00021 -0.00297 0.00553
Si8 -0.00014 0.00210 0.00073
Si9 0.00212 0.00250 0.14575
Si10 0.00006 0.00139 0.00299
Si11 -0.00006 0.00088 0.00465
Si12 -0.00029 0.01436 -0.01972
Ni1 -0.00023 0.00015 -0.00163
Ni2 0.00021 -0.00021 -0.00013
Ni3 -0.00042 0.02041 -0.04561
Ni4 -0.00015 -0.01048 -0.02081
Ni5 -0.00022 0.00008 -0.00003
Ni6 0.00021 -0.00027 0.00078
Ni7 -0.00010 0.00020 -0.00117
Ni8 0.00008 -0.00429 -0.00384
Ni9 -0.00008 0.00002 -0.00014
Ni10 -0.00018 -0.00019 -0.00089
Ni11 -0.00080 -0.02288 -0.02527
Ni12 0.00027 -0.00050 -0.00175
In1 -0.00015 0.00089 -0.00100
In2 0.00015 -0.00063 0.00116
In3 -0.00022 0.00006 0.00107
In4 0.00016 -0.00034 -0.00287
In5 -0.00029 0.00145 -0.01474
In6 -0.00005 0.00332 0.00305
In7 0.00020 -0.00323 0.00558
In8 -0.00002 -0.00248 -0.00809

Si11 moved by 0.01500 -0.00004 -0.00018
Si1 0.00011 -0.00227 0.00181
Si2 0.00095 0.00225 -0.00186
Si3 0.00004 -0.00090 -0.00147
Si4 0.00002 0.00089 0.00147
Si5 0.00017 -0.00059 0.00246
Si6 -0.00038 0.00060 -0.00246
Si7 0.00371 -0.00299 0.00551
Si8 -0.00031 0.00301 -0.00555
Si9 0.00007 -0.00148 -0.00312
Si10 0.03821 0.00046 0.00344
Si11 -0.13373 0.00011 0.00445
Si12 -0.00045 -0.00074 -0.00458
Ni1 -0.00025 0.00046 0.00046
Ni2 0.00021 -0.00045 -0.00041
Ni3 0.00007 -0.00013 0.00014
Ni4 0.00018 0.00019 0.00120
Ni5 0.00024 0.00013 -0.00010
Ni6 0.00020 -0.00013 0.00009
Ni7 0.07673 0.00135 -0.00018
Ni8 -0.00015 -0.00030 0.00050
Ni9 -0.00226 0.00015 -0.00009
Ni10 0.00183 -0.00015 -0.00124
Ni11 -0.00003 0.00033 0.00230
Ni12 -0.00166 -0.00011 -0.00231
In1 0.00002 0.00093 -0.00103
In2 0.00013 -0.00092 0.00102
In3 0.00075 -0.00066 0.00140
In4 0.00025 0.00067 -0.00154
In5 -0.00026 0.00356 -0.00591
In6 0.00017 0.00365 0.00368
In7 0.01519 -0.00339 0.00531
In8 0.00021 -0.00351 -0.00340

Si11 moved by -0.01500 0.00004 0.00018
Si1 0.00005 -0.00226 0.00182
Si2 -0.00112 0.00225 -0.00182
Si3 -0.00009 -0.00090 -0.00146
Si4 0.00002 0.00090 0.00146
Si5 0.00008 -0.00059 0.00248
Si6 0.00013 0.00058 -0.00249
Si7 -0.00329 -0.00295 0.00571
Si8 -0.00011 0.00298 -0.00561
Si9 -0.00017 -0.00143 -0.00317
Si10 -0.03810 0.00082 0.00424
Si11 0.13362 -0.00075 0.00107
Si12 0.00051 -0.00083 -0.00468
Ni1 -0.00015 0.00044 0.00046
Ni2 0.00020 -0.00045 -0.00047
Ni3 0.00009 -0.00013 0.00013
Ni4 0.00018 0.00018 0.00125
Ni5 -0.00066 0.00014 -0.00005
Ni6 0.00022 -0.00013 0.00008
Ni7 -0.07686 0.00204 0.00190
Ni8 0.00031 -0.00025 0.00065
Ni9 0.00210 0.00014 -0.00016
Ni10 -0.00219 -0.00016 -0.00126
Ni11 -0.00050 0.00033 0.00233
Ni12 0.00219 -0.00022 -0.00239
In1 -0.00030 0.00093 -0.00104
In2 0.00015 -0.00093 0.00105
In3 -0.00115 -0.00060 0.00136
In4 0.00014 0.00059 -0.00128
In5 -0.00015 0.00342 -0.00604
In6 -0.00017 0.00329 0.00331
In7 -0.01479 -0.00307 0.00600
In8 -0.00021 -0.00339 -0.00335

Si11 moved by 0.00004 0.01500 -0.00003
Si1 0.00009 -0.00214 0.00200
Si2 -0.00009 0.00213 -0.00263
Si3 -0.00002 -0.00104 -0.00074
Si4 0.00003 0.00084 0.00157
Si5 0.00013 -0.00054 0.00260
Si6 -0.00012 0.00109 -0.00252
Si7 0.00034 0.00046 0.01456
Si8 -0.00019 0.00290 -0.00572
Si9 -0.00006 -0.00148 -0.00324
Si10 -0.00019 0.02370 -0.01290
Si11 -0.00055 -0.16674 -0.00813
Si12 0.00008 -0.00072 -0.00463
Ni1 -0.00020 0.00043 0.00049
Ni2 0.00019 -0.00082 -0.00115
Ni3 0.00008 -0.00007 0.00019
Ni4 0.00017 0.00010 0.00118
Ni5 -0.00022 0.00018 -0.00012
Ni6 0.00021 -0.00017 -0.00004
Ni7 0.00014 0.02901 0.02275
Ni8 0.00011 -0.00032 0.00012
Ni9 -0.00005 0.00238 0.00170
Ni10 -0.00018 0.00099 -0.00139
Ni11 -0.00024 0.00040 0.00279
Ni12 0.00042 0.09201 -0.00835
In1 -0.00013 0.00082 -0.00116
In2 0.00013 -0.00091 0.00079
In3 -0.00017 -0.00065 0.00046
In4 0.00012 0.00116 -0.00210
In5 -0.00017 0.00364 -0.00636
In6 0.00021 0.00780 0.01996
In7 0.00015 0.00880 -0.00676
In8 -0.00003 -0.00325 -0.00324

Si11 moved by -0.00004 -0.01500 0.00003
Si1 0.00008 -0.00239 0.00164
Si2 -0.00008 0.00240 -0.00104
Si3 -0.00003 -0.00078 -0.00219
Si4 0.00002 0.00095 0.00136
Si5 0.00012 -0.00064 0.00234
Si6 -0.00013 0.00011 -0.00242
Si7 0.00008 -0.00658 -0.00318
Si8 -0.00022 0.00309 -0.00546
Si9 -0.00004 -0.00143 -0.00306
Si10 0.00030 -0.02093 0.01987
Si11 0.00047 0.17102 0.01584
Si12 -0.00001 -0.00084 -0.00461
Ni1 -0.00020 0.00046 0.00043
Ni2 0.00021 -0.00006 0.00022
Ni3 0.00008 -0.00019 0.00008
Ni4 0.00019 0.00027 0.00127
Ni5 -0.00020 0.00007 -0.00003
Ni6 0.00021 -0.00010 0.00019
Ni7 -0.00030 -0.02832 -0.02326
Ni8 0.00005 -0.00022 0.00104
Ni9 -0.00011 -0.00210 -0.00186
Ni10 -0.00018 -0.00135 -0.00109
Ni11 -0.00029 0.00027 0.00184
Ni12 0.00011 -0.09544 0.00438
In1 -0.00014 0.00104 -0.00090
In2 0.00015 -0.00094 0.00128
In3 -0.00023 -0.00062 0.00227
In4 0.00027 0.00011 -0.00068
In5 -0.00024 0.00333 -0.00560
In6 -0.00022 -0.00077 -0.01351
In7 0.00025 -0.01574 0.01834
In8 0.00003 -0.00365 -0.00351

Si11 moved by 0.00023 0.00066 0.01498
Si1 0.00008 -0.00251 0.00173
Si2 -0.00007 0.00293 -0.00017
Si3 0.00000 -0.00086 -0.00054
Si4 0.00002 0.00099 0.00144
Si5 0.00012 -0.00054 0.00211
Si6 -0.00014 0.00073 -0.00353
Si7 0.00051 0.00422 0.02925
Si8 -0.00021 0.00313 -0.00550
Si9 -0.00005 -0.00159 -0.00316
Si10 0.00036 -0.01766 0.01829
Si11 -0.00178 -0.01892 -0.10503
Si12 0.00009 -0.00079 -0.00356
Ni1 -0.00020 0.00047 0.00099
Ni2 0.00022 -0.00188 0.00127
Ni3 0.00009 0.00010 0.00045
Ni4 0.00018 0.00014 0.00091
Ni5 -0.00022 0.00012 -0.00073
Ni6 0.00021 -0.00017 -0.00008
Ni7 0.00023 0.01873 0.02077
Ni8 0.00011 -0.00029 -0.00056
Ni9 -0.00012 0.00131 -0.00199
Ni10 -0.00010 0.00097 0.00493
Ni11 -0.00023 0.00003 0.00252
Ni12 0.00032 0.00892 -0.00217
In1 -0.00015 0.00085 -0.00137
In2 0.00014 -0.00104 0.00094
In3 -0.00015 -0.00168 0.00242
In4 0.00018 0.00224 -0.00142
In5 -0.00015 0.00309 -0.00638
In6 0.00039 0.01921 0.03537
In7 0.00034 -0.01578 0.01661
In8 -0.00002 -0.00447 -0.00380

Si11 moved by -0.00023 -0.00066 -0.01498
Si1 0.00009 -0.00201 0.00190
Si2 -0.00010 0.00156 -0.00340
Si3 -0.00004 -0.00094 -0.00239
Si4 0.00003 0.00081 0.00148
Si5 0.00013 -0.00064 0.00281
Si6 -0.00011 0.00046 -0.00142
Si7 -0.00008 -0.00963 -0.01709
Si8 -0.00021 0.00286 -0.00568
Si9 -0.00004 -0.00132 -0.00312
Si10 -0.00026 0.01991 -0.01214
Si11 0.00173 0.02032 0.11599
Si12 -0.00003 -0.00078 -0.00565
Ni1 -0.00021 0.00042 -0.00005
Ni2 0.00019 0.00098 -0.00219
Ni3 0.00007 -0.00035 -0.00017
Ni4 0.00018 0.00023 0.00156
Ni5 -0.00020 0.00014 0.00054
Ni6 0.00021 -0.00009 0.00023
Ni7 -0.00037 -0.01759 -0.02174
Ni8 0.00005 -0.00026 0.00168
Ni9 -0.00003 -0.00105 0.00181
Ni10 -0.00026 -0.00134 -0.00745
Ni11 -0.00030 0.00063 0.00211
Ni12 0.00020 -0.00919 -0.00289
In1 -0.00013 0.00100 -0.00069
In2 0.00014 -0.00081 0.00113
In3 -0.00025 0.00039 0.00028
In4 0.00022 -0.00096 -0.00130
In5 -0.00025 0.00386 -0.00559
In6 -0.00044 -0.01339 -0.03086
In7 0.00007 0.00920 -0.00475
In8 0.00002 -0.00240 -0.00294

Ni1 moved by 0.01500 -0.00004 -0.00018
Si1 0.03589 -0.00224 0.00277
Si2 -0.00002 0.00227 -0.00182
Si3 -0.00004 -0.00091 -0.00146
Si4 -0.00678 0.00115 0.00149
Si5 0.08353 -0.00253 -0.00007
Si6 0.00096 0.00059 -0.00250
Si7 0.00023 -0.00300 0.00559
Si8 0.00065 0.00300 -0.00558
Si9 0.00187 -0.00146 -0.00319
Si10 0.00000 0.00145 0.00314
Si11 -0.00008 0.00079 0.00463
Si12 0.00003 -0.00079 -0.00463
Ni1 -0.13737 0.00091 0.00347
Ni2 -0.00006 -0.00045 -0.00047
Ni3 -0.01001 -0.00015 0.00015
Ni4 -0.01377 0.00037 0.00111
Ni5 0.00001 0.00012 -0.00008
Ni6 0.05077 0.00093 -0.00134
Ni7 -0.00007 0.00028 -0.00059
Ni8 -0.00068 -0.00027 0.00060
Ni9 0.00010 0.00013 -0.00014
Ni10 -0.00015 -0.00019 -0.00123
Ni11 0.00032 0.00032 0.00230
Ni12 0.00033 -0.00033 -0.00232
In1 0.00011 0.00094 -0.00105
In2 -0.00590 -0.00096 0.00119
In3 -0.00023 -0.00064 0.00139
In4 0.00023 0.00064 -0.00138
In5 -0.00016 0.00349 -0.00598
In6 0.00002 0.00345 0.00337
In7 0.00026 -0.00349 0.00599
In8 0.00002 -0.00345 -0.00337

Ni1 moved by -0.01500 0.00004 0.00018
Si1 -0.03568 -0.00205 0.00341
Si2 -0.00015 0.00226 -0.00181
Si3 -0.00001 -0.00090 -0.00147
Si4 0.00683 0.00102 0.00135
Si5 -0.08332 -0.00193 0.00210
Si6 -0.00120 0.00059 -0.00247
Si7 0.00019 -0.00299 0.00559
Si8 -0.00106 0.00300 -0.00560
Si9 -0.00196 -0.00145 -0.00314
Si10 0.00009 0.00145 0.00315
Si11 0.00002 0.00079 0.00463
Si12 0.00003 -0.00079 -0.00463
Ni1 0.13698 0.00003 0.00012
Ni2 0.00047 -0.00044 -0.00047
Ni3 0.01016 -0.00019 -0.00010
Ni4 0.01412 0.00024 0.00085
Ni5 -0.00043 0.00012 -0.00008
Ni6 -0.05036 0.00133 -0.00011
Ni7 -0.00009 0.00027 -0.00059
Ni8 0.00084 -0.00027 0.00058
Ni9 -0.00026 0.00013 -0.00014
Ni10 -0.00021 -0.00019 -0.00123
Ni11 -0.00084 0.00033 0.00233
Ni12 0.00020 -0.00033 -0.00232
In1 -0.00039 0.00093 -0.00104
In2 0.00618 -0.00098 0.00105
In3 -0.00017 -0.00062 0.00138
In4 0.00017 0.00063 -0.00138
In5 -0.00024 0.00349 -0.00598
In6 -0.00002 0.00344 0.00338
In7 0.00014 -0.00348 0.00599
In8 -0.00002 -0.00344 -0.00337

Ni1 moved by 0.00004 0.01500 -0.00003
Si1 0.00020 -0.00015 0.00666
Si2 -0.00009 0.00218 -0.00181
Si3 -0.00003 -0.00070 -0.00214
Si4 0.00025 0.08446 0.00217
Si5 0.00038 0.02986 0.02147
Si6 -0.00012 0.00138 -0.00258
Si7 0.00020 -0.00291 0.00553
Si8 -0.00022 0.00274 -0.00661
Si9 -0.00004 -0.00004 -0.00295
Si10 0.00004 0.00153 0.00291
Si11 -0.00002 0.00077 0.00465
Si12 0.00001 -0.00116 -0.00606
Ni1 -0.00030 -0.16728 0.02113
Ni2 0.00020 0.00012 -0.00030
Ni3 0.00026 0.00622 0.01349
Ni4 -0.00015 0.00608 -0.02636
Ni5 -0.00020 -0.00001 0.00074
Ni6 0.00000 0.03740 -0.02054
Ni7 -0.00007 0.00024 -0.00041
Ni8 0.00006 -0.00158 0.00044
Ni9 -0.00008 0.00020 -0.00023
Ni10 -0.00017 -0.00019 -0.00080
Ni11 -0.00025 0.00029 0.00333
Ni12 0.00026 -0.00032 -0.00225
In1 -0.00015 0.00074 -0.00185
In2 0.00003 0.00013 -0.00786
In3 -0.00018 -0.00072 0.00132
In4 0.00019 0.00067 -0.00149
In5 -0.00021 0.00332 -0.00588
In6 0.00001 0.00352 0.00344
In7 0.00020 -0.00351 0.00598
In8 0.00000 -0.00326 -0.00316

Ni1 moved by -0.00004 -0.01500 0.00003
Si1 -0.00004 -0.00435 -0.00331
Si2 -0.00008 0.00235 -0.00183
Si3 -0.00002 -0.00110 -0.00077
Si4 -0.00020 -0.08399 0.00141
Si5 -0.00013 -0.03114 -0.01711
Si6 -0.00013 -0.00018 -0.00236
Si7 0.00021 -0.00307 0.00565
Si8 -0.00019 0.00329 -0.00449
Si9 -0.00006 -0.00288 -0.00337
Si10 0.00006 0.00137 0.00338
Si11 -0.00004 0.00080 0.00460
Si12 0.00005 -0.00041 -0.00322
Ni1 -0.00009 0.16923 -0.02001
Ni2 0.00020 -0.00102 -0.00064
Ni3 -0.00009 -0.00627 -0.01265
Ni4 0.00051 -0.00555 0.02921
Ni5 -0.00022 0.00028 -0.00093
Ni6 0.00041 -0.03756 0.01963
Ni7 -0.00009 0.00031 -0.00076
Ni8 0.00010 0.00101 0.00072
Ni9 -0.00008 0.00007 -0.00004
Ni10 -0.00018 -0.00018 -0.00166
Ni11 -0.00027 0.00036 0.00135
Ni12 0.00027 -0.00035 -0.00240
In1 -0.00013 0.00115 -0.00030
In2 0.00025 -0.00215 0.01011
In3 -0.00021 -0.00054 0.00144
In4 0.00021 0.00060 -0.00128
In5 -0.00020 0.00366 -0.00610
In6 -0.00001 0.00337 0.00332
In7 0.00020 -0.00346 0.00599
In8 0.00000 -0.00364 -0.00359

Ni1 moved by 0.00023 0.00066 0.01498
Si1 0.00065 -0.00306 0.02708
Si2 -0.00011 0.00160 -0.00282
Si3 -0.00002 -0.00046 -0.00206
Si4 0.00010 0.00507 0.00851
Si5 0.00057 0.02485 0.02275
Si6 -0.00017 0.00063 -0.00465
Si7 0.00020 -0.00284 0.00507
Si8 -0.00018 0.00325 -0.00300
Si9 -0.00002 -0.00084 -0.00104
Si10 0.00004 0.00156 0.00279
Si11 -0.00002 0.00082 0.00516
Si12 0.00008 -0.00148 -0.00293
Ni1 -0.00256 0.01344 -0.16042
Ni2 0.00025 -0.00025 0.00329
Ni3 0.00032 0.00872 0.02188
Ni4 0.00067 -0.02298 0.05173
Ni5 -0.00021 0.00114 -0.00143
Ni6 0.00025 -0.02092 -0.00660
Ni7 -0.00009 0.00004 -0.00047
Ni8 0.00000 -0.00030 -0.00734
Ni9 -0.00007 0.00007 -0.00015
Ni10 -0.00017 -0.00010 -0.00077
Ni11 -0.00025 0.00034 0.00358
Ni12 0.00027 -0.00010 -0.00197
In1 -0.00011 -0.00163 0.00189
In2 0.00061 -0.00628 0.04216
In3 -0.00020 -0.00055 0.00152
In4 0.00018 0.00038 -0.00127
In5 -0.00020 0.00386 -0.00598
In6 0.00001 0.00326 0.00324
In7 0.00018 -0.00350 0.00584
In8 0.00001 -0.00375 -0.00360

Ni1 moved by -0.00023 -0.00066 -0.01498
Si1 -0.00045 -0.00127 -0.02235
Si2 -0.00006 0.00292 -0.00077
Si3 -0.00002 -0.00134 -0.00088
Si4 -0.00006 -0.00313 -0.00585
Si5 -0.00034 -0.02669 -0.01801
Si6 -0.00008 0.00058 -0.00026
Si7 0.00021 -0.00317 0.00611
Si8 -0.00024 0.00281 -0.00805
Si9 -0.00007 -0.00208 -0.00517
Si10 0.00005 0.00134 0.00349
Si11 -0.00004 0.00076 0.00411
Si12 -0.00002 -0.00009 -0.00633
Ni1 0.00215 -0.01230 0.15978
Ni2 0.00016 -0.00066 -0.00433
Ni3 -0.00014 -0.00787 -0.02005
Ni4 -0.00028 0.02189 -0.04669
Ni5 -0.00021 -0.00090 0.00135
Ni6 0.00017 0.02064 0.00697
Ni7 -0.00007 0.00050 -0.00070
Ni8 0.00016 -0.00030 0.00833
Ni9 -0.00009 0.00020 -0.00014
Ni10 -0.00018 -0.00026 -0.00176
Ni11 -0.00027 0.00023 0.00104
Ni12 0.00026 -0.00057 -0.00268
In1 -0.00017 0.00337 -0.00416
In2 -0.00037 0.00507 -0.04328
In3 -0.00019 -0.00071 0.00125
In4 0.00022 0.00090 -0.00146
In5 -0.00020 0.00313 -0.00599
In6 -0.00001 0.00361 0.00350
In7 0.00022 -0.00347 0.00613
In8 -0.00001 -0.00316 -0.00316

Ni3 moved by 0.01500 -0.00004 -0.00018
Si1 0.08313 -0.00445 -0.00037
Si2 -0.00010 0.00226 -0.00181
Si3 -0.00009 -0.00089 -0.00147
Si4 0.00159 0.00085 0.00162
Si5 -0.00205 -0.00057 0.00247
Si6 -0.00002 0.00059 -0.00248
Si7 0.00023 -0.00299 0.00558
Si8 0.08020 0.00453 -0.00551
Si9 0.00115 -0.00139 -0.00339
Si10 0.00008 0.00145 0.00315
Si11 -0.00004 0.00079 0.00463
Si12 -0.00215 -0.00080 -0.00458
Ni1 -0.01029 0.00049 0.00071
Ni2 0.00039 -0.00044 -0.00046
Ni3 -0.11402 0.00030 0.00176
Ni4 -0.03285 0.00038 0.00164
Ni5 -0.00006 0.00013 -0.00007
Ni6 0.00271 -0.00013 0.00005
Ni7 -0.00010 0.00027 -0.00059
Ni8 -0.01015 -0.00027 0.00053
Ni9 -0.00023 0.00013 -0.00013
Ni10 -0.00012 -0.00019 -0.00123
Ni11 0.00193 0.00030 0.00226
Ni12 0.00026 -0.00033 -0.00231
In1 -0.00010 0.00094 -0.00104
In2 0.00041 -0.00094 0.00104
In3 -0.00020 -0.00063 0.00138
In4 0.00015 0.00061 -0.00138
In5 -0.00001 0.00349 -0.00600
In6 0.00000 0.00345 0.00337
In7 0.00021 -0.00348 0.00599
In8 0.00013 -0.00346 -0.00336

Ni3 moved by -0.01500 0.00004 0.00018
Si1 -0.08299 -0.00382 0.00175
Si2 -0.00007 0.00226 -0.00182
Si3 0.00004 -0.00090 -0.00146
Si4 -0.00154 0.00084 0.00171
Si5 0.00230 -0.00058 0.00239
Si6 -0.00023 0.00059 -0.00247
Si7 0.00018 -0.00299 0.00560
Si8 -0.08059 0.00510 -0.00347
Si9 -0.00124 -0.00141 -0.00332
Si10 0.00002 0.00146 0.00315
Si11 -0.00002 0.00078 0.00462
Si12 0.00221 -0.00081 -0.00459
Ni1 0.00988 0.00043 0.00050
Ni2 0.00002 -0.00045 -0.00047
Ni3 0.11418 -0.00045 -0.00141
Ni4 0.03321 0.00001 0.00084
Ni5 -0.00036 0.00013 -0.00007
Ni6 -0.00229 -0.00012 0.00012
Ni7 -0.00006 0.00028 -0.00058
Ni8 0.01031 -0.00029 0.00034
Ni9 0.00007 0.00012 -0.00014
Ni10 -0.00024 -0.00018 -0.00123
Ni11 -0.00246 0.00033 0.00234
Ni12 0.00027 -0.00033 -0.00233
In1 -0.00018 0.00094 -0.00103
In2 -0.00013 -0.00095 0.00105
In3 -0.00019 -0.00063 0.00138
In4 0.00025 0.00065 -0.00137
In5 -0.00040 0.00350 -0.00599
In6 -0.00001 0.00344 0.00338
In7 0.00019 -0.00349 0.00599
In8 -0.00013 -0.00345 -0.00339

Ni3 moved by 0.00004 0.01500 -0.00003
Si1 0.00027 0.02730 0.01575
Si2 -0.00008 0.00234 -0.00182
Si3 -0.00003 -0.00098 -0.00137
Si4 -0.00019 0.01332 -0.01968
Si5 0.00014 0.00151 0.00326
Si6 -0.00012 0.00068 -0.00222
Si7 0.00021 -0.00316 0.00566
Si8 -0.00001 0.03166 0.00906
Si9 -0.00026 0.01089 -0.02290
Si10 0.00005 0.00143 0.00326
Si11 -0.00003 0.00085 0.00484
Si12 0.00005 0.00146 -0.00345
Ni1 -0.00010 0.00653 0.00820
Ni2 0.00020 -0.00038 -0.00054
Ni3 -0.00069 -0.29683 -0.00854
Ni4 0.00078 0.19691 0.00824
Ni5 -0.00022 -0.00001 -0.00047
Ni6 0.00018 -0.00026 -0.00208
Ni7 -0.00008 0.00018 -0.00089
Ni8 0.00020 0.00646 0.01013
Ni9 -0.00007 0.00023 0.00006
Ni10 -0.00019 -0.00010 -0.00149
Ni11 -0.00026 0.00005 0.00012
Ni12 0.00027 -0.00036 -0.00254
In1 -0.00015 0.00076 -0.00166
In2 0.00014 -0.00057 0.00128
In3 -0.00021 -0.00061 0.00136
In4 0.00022 0.00085 -0.00100
In5 -0.00021 0.00361 -0.00575
In6 -0.00002 0.00325 0.00316
In7 0.00022 -0.00352 0.00605
In8 -0.00002 -0.00349 -0.00401

Ni3 moved by -0.00004 -0.01500 0.00003
Si1 -0.00011 -0.03213 -0.01322
Si2 -0.00009 0.00219 -0.00179
Si3 -0.00002 -0.00081 -0.00154
Si4 0.00023 -0.01154 0.02159
Si5 0.00011 -0.00274 0.00148
Si6 -0.00013 0.00049 -0.00272
Si7 0.00021 -0.00282 0.00551
Si8 -0.00039 -0.02538 -0.01911
Si9 0.00017 -0.01375 0.01756
Si10 0.00005 0.00146 0.00304
Si11 -0.00004 0.00072 0.00441
Si12 0.00002 -0.00302 -0.00562
Ni1 -0.00031 -0.00595 -0.00776
Ni2 0.00020 -0.00051 -0.00041
Ni3 0.00085 0.29658 0.00887
Ni4 -0.00043 -0.19653 -0.00581
Ni5 -0.00020 0.00027 0.00033
Ni6 0.00024 -0.00002 0.00236
Ni7 -0.00008 0.00037 -0.00026
Ni8 -0.00003 -0.00670 -0.00847
Ni9 -0.00009 0.00002 -0.00033
Ni10 -0.00017 -0.00026 -0.00097
Ni11 -0.00026 0.00063 0.00439
Ni12 0.00026 -0.00030 -0.00210
In1 -0.00013 0.00110 -0.00040
In2 0.00014 -0.00131 0.00080
In3 -0.00019 -0.00065 0.00140
In4 0.00018 0.00042 -0.00178
In5 -0.00019 0.00338 -0.00621
In6 0.00002 0.00363 0.00359
In7 0.00018 -0.00345 0.00591
In8 0.00002 -0.00340 -0.00274

Ni3 moved by 0.00023 0.00066 0.01498
Si1 0.00046 0.01567 0.01554
Si2 -0.00008 0.00210 -0.00207
Si3 -0.00003 -0.00080 -0.00138
Si4 0.00052 -0.02086 0.04676
Si5 0.00010 0.00161 0.00017
Si6 -0.00012 0.00035 -0.00263
Si7 0.00022 -0.00300 0.00566
Si8 0.00017 0.02193 0.00796
Si9 0.00044 -0.02471 0.04265
Si10 0.00005 0.00141 0.00317
Si11 -0.00002 0.00085 0.00494
Si12 0.00002 0.00109 -0.00647
Ni1 0.00004 0.01321 0.02050
Ni2 0.00021 -0.00054 -0.00050
Ni3 -0.00185 -0.02216 -0.13970
Ni4 -0.00028 0.00136 -0.03037
Ni5 -0.00021 0.00020 0.00029
Ni6 0.00030 -0.00014 0.00767
Ni7 -0.00009 0.00015 -0.00086
Ni8 0.00036 0.01455 0.02293
Ni9 -0.00007 0.00033 -0.00003
Ni10 -0.00019 -0.00026 -0.00149
Ni11 -0.00016 0.00013 0.01039
Ni12 0.00026 -0.00034 -0.00239
In1 -0.00014 0.00020 -0.00104
In2 0.00014 -0.00120 0.00090
In3 -0.00021 -0.00053 0.00113
In4 0.00019 0.00056 -0.00111
In5 -0.00019 0.00263 -0.00629
In6 -0.00002 0.00299 0.00287
In7 0.00020 -0.00339 0.00605
In8 0.00000 -0.00338 -0.00327

Ni3 moved by -0.00023 -0.00066 -0.01498
Si1 -0.00031 -0.02056 -0.01176
Si2 -0.00009 0.00242 -0.00154
Si3 -0.00002 -0.00099 -0.00155
Si4 -0.00050 0.02467 -0.04687
Si5 0.00015 -0.00277 0.00454
Si6 -0.00012 0.00081 -0.00232
Si7 0.00020 -0.00297 0.00552
Si8 -0.00057 -0.01556 -0.01929
Si9 -0.00051 0.01986 -0.04610
Si10 0.00005 0.00149 0.00314
Si11 -0.00004 0.00073 0.00431
Si12 0.00005 -0.00266 -0.00261
Ni1 -0.00047 -0.01356 -0.02098
Ni2 0.00020 -0.00035 -0.00050
Ni3 0.00201 0.02179 0.14013
Ni4 0.00064 -0.00099 0.03285
Ni5 -0.00021 0.00006 -0.00040
Ni6 0.00012 -0.00018 -0.00743
Ni7 -0.00007 0.00039 -0.00030
Ni8 -0.00018 -0.01382 -0.02029
Ni9 -0.00009 -0.00007 -0.00026
Ni10 -0.00017 -0.00011 -0.00099
Ni11 -0.00037 0.00059 -0.00582
Ni12 0.00026 -0.00033 -0.00226
In1 -0.00013 0.00169 -0.00100
In2 0.00014 -0.00071 0.00121
In3 -0.00019 -0.00074 0.00161
In4 0.00020 0.00070 -0.00164
In5 -0.00021 0.00436 -0.00573
In6 0.00002 0.00388 0.00387
In7 0.00021 -0.00355 0.00592
In8 0.00000 -0.00349 -0.00348

Ni4 moved by 0.01500 -0.00004 -0.00018
Si1 0.05451 -0.00112 0.00056
Si2 0.00001 0.00226 -0.00182
Si3 0.00000 -0.00090 -0.00146
Si4 0.00716 0.00090 0.00154
Si5 0.00168 -0.00060 0.00252
Si6 0.00015 0.00059 -0.00247
Si7 0.00025 -0.00299 0.00559
Si8 0.05156 0.00137 -0.00546
Si9 0.00660 -0.00149 -0.00337
Si10 0.00000 0.00145 0.00316
Si11 -0.00003 0.00078 0.00463
Si12 0.00204 -0.00080 -0.00472
Ni1 -0.01414 0.00044 0.00078
Ni2 0.00023 -0.00044 -0.00047
Ni3 -0.03295 0.00002 0.00054
Ni4 -0.06241 0.00049 0.00190
Ni5 -0.00010 0.00013 -0.00009
Ni6 -0.00043 -0.00019 0.00003
Ni7 -0.00009 0.00027 -0.00058
Ni8 -0.01358 -0.00018 0.00051
Ni9 -0.00002 0.00012 -0.00014
Ni10 -0.00016 -0.00018 -0.00123
Ni11 -0.00020 0.00040 0.00236
Ni12 0.00025 -0.00033 -0.00232
In1 0.00055 0.00094 -0.00105
In2 -0.00078 -0.00093 0.00104
In3 -0.00018 -0.00062 0.00138
In4 0.00023 0.00063 -0.00139
In5 -0.00083 0.00347 -0.00597
In6 0.00005 0.00344 0.00338
In7 0.00019 -0.00348 0.00599
In8 0.00045 -0.00344 -0.00337

Ni4 moved by -0.01500 0.00004 0.00018
Si1 -0.05435 -0.00058 0.00171
Si2 -0.00018 0.00227 -0.00182
Si3 -0.00005 -0.00090 -0.00147
Si4 -0.00711 0.00094 0.00169
Si5 -0.00143 -0.00059 0.00259
Si6 -0.00040 0.00060 -0.00245
Si7 0.00016 -0.00300 0.00558
Si8 -0.05196 0.00194 -0.00436
Si9 -0.00670 -0.00144 -0.00322
Si10 0.00010 0.00145 0.00314
Si11 -0.00003 0.00080 0.00462
Si12 -0.00198 -0.00078 -0.00466
Ni1 0.01374 0.00036 0.00051
Ni2 0.00018 -0.00044 -0.00046
Ni3 0.03311 -0.00027 -0.00031
Ni4 0.06276 -0.00025 0.00059
Ni5 -0.00033 0.00013 -0.00009
Ni6 0.00085 -0.00020 0.00003
Ni7 -0.00007 0.00027 -0.00058
Ni8 0.01374 -0.00028 0.00026
Ni9 -0.00014 0.00013 -0.00013
Ni10 -0.00020 -0.00019 -0.00123
Ni11 -0.00032 0.00039 0.00238
Ni12 0.00027 -0.00033 -0.00232
In1 -0.00083 0.00093 -0.00104
In2 0.00106 -0.00093 0.00101
In3 -0.00022 -0.00064 0.00140
In4 0.00017 0.00063 -0.00139
In5 0.00043 0.00348 -0.00599
In6 -0.00005 0.00345 0.00338
In7 0.00021 -0.00350 0.00599
In8 -0.00044 -0.00345 -0.00336

Ni4 moved by 0.00004 0.01500 -0.00003
Si1 -0.00012 0.02432 -0.00758
Si2 -0.00009 0.00205 -0.00200
Si3 -0.00002 -0.00071 -0.00135
Si4 0.00019 0.01304 0.01241
Si5 0.00015 0.00099 0.00359
Si6 -0.00013 0.00053 -0.00255
Si7 0.00021 -0.00276 0.00557
Si8 -0.00042 0.02744 -0.01453
Si9 0.00011 0.00974 0.00671
Si10 0.00005 0.00147 0.00316
Si11 -0.00003 0.00071 0.00458
Si12 0.00006 0.00039 -0.00358
Ni1 -0.00045 0.00624 -0.02262
Ni2 0.00020 -0.00045 -0.00039
Ni3 0.00055 0.19656 -0.00725
Ni4 0.00023 -0.29014 0.04658
Ni5 -0.00021 0.00028 -0.00016
Ni6 0.00022 0.00206 0.00083
Ni7 -0.00008 0.00032 -0.00067
Ni8 -0.00016 0.00571 -0.02150
Ni9 -0.00008 0.00021 -0.00021
Ni10 -0.00017 -0.00033 -0.00097
Ni11 -0.00026 0.00276 0.00361
Ni12 0.00026 -0.00034 -0.00215
In1 -0.00014 0.00094 -0.00101
In2 0.00015 -0.00106 0.00156
In3 -0.00018 -0.00041 0.00146
In4 0.00018 0.00031 -0.00161
In5 -0.00019 0.00350 -0.00574
In6 0.00000 0.00351 0.00349
In7 0.00019 -0.00356 0.00590
In8 -0.00001 -0.00330 -0.00355

Ni4 moved by -0.00004 -0.01500 0.00003
Si1 0.00028 -0.02798 0.01028
Si2 -0.00008 0.00248 -0.00163
Si3 -0.00003 -0.00108 -0.00157
Si4 -0.00015 -0.01151 -0.01040
Si5 0.00010 -0.00220 0.00143
Si6 -0.00012 0.00065 -0.00237
Si7 0.00021 -0.00323 0.00559
Si8 0.00001 -0.02227 0.00431
Si9 -0.00019 -0.01241 -0.01220
Si10 0.00005 0.00143 0.00314
Si11 -0.00003 0.00087 0.00466
Si12 0.00000 -0.00195 -0.00577
Ni1 0.00003 -0.00541 0.02297
Ni2 0.00020 -0.00044 -0.00055
Ni3 -0.00039 -0.19682 0.00758
Ni4 0.00013 0.29053 -0.04404
Ni5 -0.00021 -0.00002 -0.00001
Ni6 0.00020 -0.00233 -0.00073
Ni7 -0.00008 0.00023 -0.00048
Ni8 0.00033 -0.00621 0.02319
Ni9 -0.00008 0.00005 -0.00006
Ni10 -0.00018 -0.00003 -0.00148
Ni11 -0.00026 -0.00208 0.00110
Ni12 0.00026 -0.00033 -0.00249
In1 -0.00014 0.00090 -0.00108
In2 0.00013 -0.00079 0.00052
In3 -0.00021 -0.00085 0.00131
In4 0.00022 0.00096 -0.00117
In5 -0.00022 0.00347 -0.00623
In6 0.00000 0.00338 0.00327
In7 0.00021 -0.00341 0.00607
In8 0.00001 -0.00358 -0.00318

Ni4 moved by 0.00023 0.00066 0.01498
Si1 0.00048 -0.01045 0.01526
Si2 -0.00009 0.00230 -0.00194
Si3 -0.00003 -0.00103 -0.00212
Si4 0.00034 0.01251 0.02416
Si5 0.00023 -0.00073 0.00953
Si6 -0.00012 0.00069 -0.00182
Si7 0.00021 -0.00306 0.00584
Si8 0.00018 -0.00583 0.00760
Si9 0.00025 0.00952 0.01885
Si10 0.00005 0.00150 0.00280
Si11 -0.00006 0.00074 0.00429
Si12 0.00015 -0.00089 0.00152
Ni1 0.00025 -0.02610 0.04860
Ni2 0.00021 -0.00002 -0.00001
Ni3 -0.00038 0.01547 -0.03215
Ni4 -0.00199 0.03247 -0.15784
Ni5 -0.00020 0.00029 0.00101
Ni6 0.00024 -0.00129 0.00276
Ni7 -0.00010 0.00019 -0.00001
Ni8 0.00059 -0.02744 0.05201
Ni9 -0.00008 -0.00013 -0.00038
Ni10 -0.00018 0.00007 -0.00132
Ni11 -0.00022 -0.00077 0.00634
Ni12 0.00028 -0.00023 -0.00219
In1 -0.00013 -0.00001 -0.00055
In2 0.00014 0.00091 0.00031
In3 -0.00024 -0.00091 0.00086
In4 0.00022 0.00098 -0.00098
In5 -0.00022 0.00505 -0.00695
In6 -0.00001 0.00336 0.00296
In7 0.00018 -0.00325 0.00609
In8 0.00004 -0.00392 -0.00252

Ni4 moved by -0.00023 -0.00066 -0.01498
Si1 -0.00032 0.00627 -0.01161
Si2 -0.00008 0.00224 -0.00168
Si3 -0.00002 -0.00078 -0.00078
Si4 -0.00032 -0.01230 -0.02334
Si5 0.00002 -0.00042 -0.00436
Si6 -0.00013 0.00050 -0.00306
Si7 0.00021 -0.00293 0.00532
Si8 -0.00059 0.01146 -0.01881
Si9 -0.00032 -0.01099 -0.02322
Si10 0.00004 0.00140 0.00349
Si11 0.00000 0.00084 0.00494
Si12 -0.00009 -0.00073 -0.01097
Ni1 -0.00067 0.02876 -0.05025
Ni2 0.00019 -0.00088 -0.00097
Ni3 0.00054 -0.01570 0.03234
Ni4 0.00235 -0.03197 0.16052
Ni5 -0.00023 -0.00003 -0.00122
Ni6 0.00018 0.00102 -0.00281
Ni7 -0.00006 0.00036 -0.00111
Ni8 -0.00041 0.02515 -0.04822
Ni9 -0.00008 0.00038 0.00011
Ni10 -0.00018 -0.00043 -0.00113
Ni11 -0.00030 0.00142 -0.00151
Ni12 0.00024 -0.00044 -0.00247
In1 -0.00014 0.00184 -0.00158
In2 0.00014 -0.00275 0.00174
In3 -0.00015 -0.00037 0.00191
In4 0.00018 0.00028 -0.00180
In5 -0.00018 0.00189 -0.00501
In6 0.00000 0.00354 0.00381
In7 0.00022 -0.00372 0.00589
In8 -0.00003 -0.00294 -0.00416

Ni5 moved by 0.01500 -0.00004 -0.00018
Si1 0.00012 -0.00227 0.00180
Si2 0.00172 0.00232 -0.00184
Si3 0.06137 -0.00239 -0.00359
Si4 0.00063 0.00090 0.00146
Si5 -0.00107 -0.00060 0.00245
Si6 -0.00239 0.00080 -0.00251
Si7 0.00105 -0.00300 0.00560
Si8 -0.00026 0.00300 -0.00558
Si9 0.00000 -0.00145 -0.00314
Si10 -0.00015 0.00146 0.00315
Si11 0.00042 0.00077 0.00463
Si12 0.00002 -0.00079 -0.00463
Ni1 0.00002 0.00044 0.00048
Ni2 0.05076 0.00061 -0.00178
Ni3 0.00023 -0.00013 0.00013
Ni4 0.00029 0.00018 0.00123
Ni5 -0.13790 0.00004 0.00315
Ni6 0.00264 -0.00014 0.00008
Ni7 0.00033 0.00029 -0.00059
Ni8 0.00010 -0.00028 0.00058
Ni9 0.00242 0.00014 -0.00016
Ni10 -0.00081 -0.00018 -0.00125
Ni11 -0.00028 0.00034 0.00231
Ni12 -0.00040 -0.00034 -0.00233
In1 0.02085 0.00123 -0.00067
In2 0.00039 -0.00095 0.00099
In3 -0.00022 -0.00063 0.00139
In4 0.00018 0.00063 -0.00139
In5 -0.00022 0.00349 -0.00598
In6 0.00005 0.00346 0.00338
In7 0.00005 -0.00350 0.00599
In8 0.00005 -0.00345 -0.00338

Ni5 moved by -0.01500 0.00004 0.00018
Si1 0.00005 -0.00227 0.00182
Si2 -0.00189 0.00234 -0.00183
Si3 -0.06145 -0.00195 -0.00199
Si4 -0.00058 0.00091 0.00148
Si5 0.00132 -0.00061 0.00244
Si6 0.00214 0.00069 -0.00256
Si7 -0.00063 -0.00300 0.00562
Si8 -0.00016 0.00299 -0.00559
Si9 -0.00009 -0.00145 -0.00315
Si10 0.00024 0.00145 0.00314
Si11 -0.00048 0.00079 0.00464
Si12 0.00004 -0.00079 -0.00463
Ni1 -0.00042 0.00044 0.00046
Ni2 -0.05036 0.00099 -0.00059
Ni3 -0.00007 -0.00013 0.00014
Ni4 0.00006 0.00018 0.00124
Ni5 0.13751 -0.00084 -0.00027
Ni6 -0.00222 -0.00012 0.00012
Ni7 -0.00049 0.00028 -0.00057
Ni8 0.00006 -0.00027 0.00059
Ni9 -0.00258 0.00015 -0.00007
Ni10 0.00046 -0.00017 -0.00127
Ni11 -0.00025 0.00033 0.00232
Ni12 0.00093 -0.00033 -0.00233
In1 -0.02111 0.00133 -0.00017
In2 -0.00011 -0.00095 0.00101
In3 -0.00018 -0.00063 0.00138
In4 0.00022 0.00063 -0.00138
In5 -0.00019 0.00348 -0.00599
In6 -0.00005 0.00344 0.00339
In7 0.00035 -0.00348 0.00599
In8 -0.00005 -0.00345 -0.00337

Ni5 moved by 0.00004 0.01500 -0.00003
Si1 0.00008 -0.00212 0.00169
Si2 -0.00010 0.00026 -0.00213
Si3 0.00024 0.02146 0.01791
Si4 0.00003 0.00117 0.00177
Si5 0.00011 -0.00110 0.00179
Si6 0.00023 0.09612 0.00569
Si7 0.00021 -0.00249 0.00528
Si8 -0.00021 0.00295 -0.00573
Si9 -0.00005 -0.00144 -0.00310
Si10 0.00005 0.00115 0.00331
Si11 -0.00003 0.00085 0.00462
Si12 0.00003 -0.00082 -0.00466
Ni1 -0.00019 0.00030 0.00151
Ni2 -0.00005 0.03703 -0.02342
Ni3 0.00008 -0.00026 0.00021
Ni4 0.00018 0.00033 0.00138
Ni5 -0.00066 -0.15955 -0.00831
Ni6 0.00021 0.00066 0.00020
Ni7 -0.00008 0.00012 -0.00044
Ni8 0.00008 -0.00025 0.00067
Ni9 -0.00008 0.00001 -0.00010
Ni10 -0.00018 0.00201 -0.00254
Ni11 -0.00026 0.00042 0.00231
Ni12 0.00026 -0.00017 -0.00231
In1 0.00004 0.00224 0.01161
In2 0.00004 0.00124 -0.00782
In3 -0.00020 -0.00061 0.00140
In4 0.00019 0.00050 -0.00145
In5 -0.00020 0.00344 -0.00583
In6 0.00001 0.00346 0.00364
In7 0.00020 -0.00350 0.00616
In8 0.00000 -0.00338 -0.00331

Ni5 moved by -0.00004 -0.01500 0.00003
Si1 0.00009 -0.00242 0.00192
Si2 -0.00007 0.00450 -0.00177
Si3 -0.00030 -0.02362 -0.02162
Si4 0.00002 0.00063 0.00113
Si5 0.00013 -0.00009 0.00314
Si6 -0.00049 -0.09786 -0.01053
Si7 0.00021 -0.00354 0.00595
Si8 -0.00021 0.00305 -0.00544
Si9 -0.00005 -0.00146 -0.00320
Si10 0.00005 0.00176 0.00300
Si11 -0.00003 0.00074 0.00464
Si12 0.00003 -0.00075 -0.00459
Ni1 -0.00022 0.00059 -0.00055
Ni2 0.00044 -0.03792 0.02145
Ni3 0.00008 0.00001 0.00006
Ni4 0.00018 0.00003 0.00108
Ni5 0.00026 0.16299 0.00966
Ni6 0.00021 -0.00092 0.00001
Ni7 -0.00008 0.00044 -0.00073
Ni8 0.00008 -0.00031 0.00049
Ni9 -0.00008 0.00024 -0.00013
Ni10 -0.00017 -0.00237 -0.00002
Ni11 -0.00026 0.00025 0.00234
Ni12 0.00026 -0.00050 -0.00234
In1 -0.00031 -0.00041 -0.01350
In2 0.00024 -0.00312 0.01016
In3 -0.00020 -0.00065 0.00137
In4 0.00020 0.00077 -0.00132
In5 -0.00020 0.00353 -0.00614
In6 -0.00001 0.00344 0.00310
In7 0.00020 -0.00348 0.00581
In8 0.00000 -0.00351 -0.00345

Ni5 moved by 0.00023 0.00066 0.01498
Si1 0.00007 -0.00130 0.00087
Si2 -0.00007 0.00897 -0.00316
Si3 0.00049 0.02140 0.02695
Si4 0.00001 0.00052 0.00007
Si5 0.00001 -0.00073 -0.00606
Si6 -0.00015 -0.00084 -0.00520
Si7 0.00022 -0.00290 0.00614
Si8 -0.00021 0.00325 -0.00567
Si9 -0.00005 -0.00148 -0.00319
Si10 0.00004 0.00123 0.00249
Si11 -0.00006 0.00074 0.00401
Si12 0.00003 -0.00090 -0.00478
Ni1 -0.00021 0.00128 -0.00094
Ni2 0.00023 -0.01890 -0.00719
Ni3 0.00009 -0.00054 0.00048
Ni4 0.00020 0.00012 0.00238
Ni5 -0.00149 -0.01590 -0.06996
Ni6 0.00035 0.00001 0.00975
Ni7 -0.00007 0.00150 0.00082
Ni8 0.00009 0.00026 0.00091
Ni9 0.00001 -0.00206 0.00751
Ni10 -0.00015 0.00064 0.00142
Ni11 -0.00026 0.00029 0.00248
Ni12 0.00028 -0.00024 -0.00103
In1 0.00024 0.00819 0.02232
In2 0.00036 -0.00311 0.01847
In3 -0.00020 -0.00066 0.00127
In4 0.00019 0.00062 -0.00138
In5 -0.00021 0.00370 -0.00617
In6 0.00001 0.00330 0.00344
In7 0.00020 -0.00308 0.00606
In8 0.00001 -0.00340 -0.00312

Ni5 moved by -0.00023 -0.00066 -0.01498
Si1 0.00010 -0.00327 0.00270
Si2 -0.00011 -0.00393 -0.00133
Si3 -0.00056 -0.02422 -0.03016
Si4 0.00004 0.00129 0.00277
Si5 0.00023 -0.00045 0.01088
Si6 -0.00010 0.00242 0.00000
Si7 0.00020 -0.00317 0.00499
Si8 -0.00021 0.00276 -0.00551
Si9 -0.00005 -0.00143 -0.00310
Si10 0.00005 0.00166 0.00383
Si11 -0.00001 0.00084 0.00528
Si12 0.00003 -0.00067 -0.00448
Ni1 -0.00019 -0.00037 0.00182
Ni2 0.00017 0.01797 0.00659
Ni3 0.00007 0.00027 -0.00025
Ni4 0.00016 0.00024 0.00013
Ni5 0.00107 0.01648 0.06900
Ni6 0.00008 -0.00028 -0.00918
Ni7 -0.00009 -0.00093 -0.00203
Ni8 0.00007 -0.00081 0.00027
Ni9 -0.00017 0.00236 -0.00778
Ni10 -0.00021 -0.00113 -0.00397
Ni11 -0.00026 0.00037 0.00217
Ni12 0.00025 -0.00043 -0.00368
In1 -0.00050 -0.00590 -0.02363
In2 -0.00007 0.00082 -0.01524
In3 -0.00020 -0.00060 0.00150
In4 0.00020 0.00063 -0.00139
In5 -0.00020 0.00328 -0.00580
In6 -0.00001 0.00360 0.00330
In7 0.00021 -0.00390 0.00593
In8 -0.00001 -0.00350 -0.00363

Ni7 moved by 0.01500 -0.00004 -0.00018
Si1 0.00007 -0.00227 0.00182
Si2 0.00092 0.00228 -0.00184
Si3 0.00186 -0.00091 -0.00152
Si4 0.00006 0.00089 0.00147
Si5 0.00019 -0.00059 0.00247
Si6 -0.00009 0.00058 -0.00248
Si7 0.04217 -0.00297 0.00659
Si8 -0.00015 0.00300 -0.00555
Si9 -0.00008 -0.00147 -0.00313
Si10 -0.00614 0.00170 0.00316
Si11 0.07676 -0.00106 0.00205
Si12 -0.00020 -0.00076 -0.00458
Ni1 -0.00019 0.00045 0.00045
Ni2 -0.00056 -0.00046 -0.00042
Ni3 0.00006 -0.00012 0.00013
Ni4 0.00016 0.00018 0.00120
Ni5 0.00020 0.00013 -0.00010
Ni6 0.00023 -0.00013 0.00008
Ni7 -0.14270 0.00062 0.00249
Ni8 0.00000 -0.00029 0.00053
Ni9 -0.01031 0.00010 -0.00010
Ni10 -0.01384 -0.00002 -0.00130
Ni11 -0.00027 0.00033 0.00231
Ni12 0.05630 0.00085 -0.00376
In1 -0.00014 0.00094 -0.00102
In2 0.00018 -0.00093 0.00105
In3 0.00007 -0.00073 0.00137
In4 0.00028 0.00069 -0.00143
In5 -0.00026 0.00355 -0.00595
In6 -0.00013 0.00349 0.00335
In7 -0.00420 -0.00357 0.00608
In8 -0.00025 -0.00351 -0.00341

Ni7 moved by -0.01500 0.00004 0.00018
Si1 0.00010 -0.00226 0.00182
Si2 -0.00109 0.00228 -0.00181
Si3 -0.00191 -0.00090 -0.00145
Si4 -0.00001 0.00090 0.00145
Si5 0.00006 -0.00059 0.00248
Si6 -0.00016 0.00059 -0.00247
Si7 -0.04171 -0.00275 0.00740
Si8 -0.00027 0.00299 -0.00562
Si9 -0.00002 -0.00144 -0.00315
Si10 0.00624 0.00157 0.00311
Si11 -0.07685 -0.00034 0.00439
Si12 0.00026 -0.00082 -0.00467
Ni1 -0.00021 0.00044 0.00047
Ni2 0.00097 -0.00043 -0.00048
Ni3 0.00010 -0.00014 0.00014
Ni4 0.00019 0.00019 0.00125
Ni5 -0.00062 0.00013 -0.00007
Ni6 0.00019 -0.00013 0.00007
Ni7 0.14253 -0.00053 -0.00143
Ni8 0.00016 -0.00026 0.00063
Ni9 0.01015 0.00007 -0.00035
Ni10 0.01348 -0.00014 -0.00161
Ni11 -0.00025 0.00033 0.00232
Ni12 -0.05579 0.00122 -0.00246
In1 -0.00014 0.00093 -0.00103
In2 0.00010 -0.00093 0.00105
In3 -0.00047 -0.00055 0.00137
In4 0.00012 0.00059 -0.00133
In5 -0.00014 0.00343 -0.00603
In6 0.00013 0.00340 0.00338
In7 0.00460 -0.00348 0.00597
In8 0.00025 -0.00337 -0.00335

Ni7 moved by 0.00004 0.01500 -0.00003
Si1 0.00008 -0.00229 0.00177
Si2 -0.00010 0.00219 -0.00304
Si3 -0.00002 0.00055 -0.00162
Si4 0.00002 0.00094 0.00143
Si5 0.00012 -0.00064 0.00213
Si6 -0.00014 0.00032 -0.00395
Si7 0.00034 -0.00077 0.01111
Si8 -0.00021 0.00301 -0.00541
Si9 -0.00003 -0.00149 -0.00308
Si10 0.00027 0.08747 0.00377
Si11 0.00012 0.02940 0.02121
Si12 0.00000 -0.00083 -0.00463
Ni1 -0.00020 0.00041 0.00023
Ni2 0.00020 -0.00176 -0.00039
Ni3 0.00008 -0.00022 0.00002
Ni4 0.00018 0.00023 0.00114
Ni5 -0.00019 -0.00004 0.00116
Ni6 0.00022 -0.00010 0.00061
Ni7 -0.00010 -0.17330 0.01859
Ni8 0.00006 -0.00035 0.00041
Ni9 0.00009 0.00683 0.01403
Ni10 -0.00048 0.00583 -0.02773
Ni11 -0.00025 0.00038 0.00262
Ni12 0.00010 0.04256 -0.02198
In1 -0.00014 0.00071 -0.00092
In2 0.00014 -0.00069 0.00130
In3 -0.00021 -0.00027 0.00172
In4 0.00015 0.00065 -0.00228
In5 -0.00021 0.00404 -0.00614
In6 0.00001 0.00299 0.00317
In7 0.00010 -0.00206 -0.00156
In8 -0.00002 -0.00368 -0.00370

Ni7 moved by -0.00004 -0.01500 0.00003
Si1 0.00009 -0.00223 0.00187
Si2 -0.00007 0.00236 -0.00051
Si3 -0.00003 -0.00236 -0.00132
Si4 0.00003 0.00086 0.00149
Si5 0.00013 -0.00054 0.00280
Si6 -0.00010 0.00087 -0.00101
Si7 0.00008 -0.00521 -0.00010
Si8 -0.00021 0.00298 -0.00577
Si9 -0.00007 -0.00141 -0.00322
Si10 -0.00018 -0.08654 0.00317
Si11 -0.00019 -0.02791 -0.01255
Si12 0.00006 -0.00074 -0.00462
Ni1 -0.00021 0.00048 0.00069
Ni2 0.00021 0.00083 -0.00054
Ni3 0.00008 -0.00003 0.00025
Ni4 0.00018 0.00014 0.00132
Ni5 -0.00023 0.00028 -0.00129
Ni6 0.00020 -0.00016 -0.00046
Ni7 -0.00006 0.17543 -0.01957
Ni8 0.00010 -0.00020 0.00075
Ni9 -0.00024 -0.00635 -0.01368
Ni10 0.00013 -0.00607 0.02558
Ni11 -0.00027 0.00029 0.00203
Ni12 0.00041 -0.04301 0.01626
In1 -0.00014 0.00116 -0.00115
In2 0.00013 -0.00117 0.00077
In3 -0.00019 -0.00100 0.00102
In4 0.00024 0.00063 -0.00049
In5 -0.00019 0.00293 -0.00584
In6 -0.00002 0.00395 0.00351
In7 0.00031 -0.00505 0.01364
In8 0.00002 -0.00320 -0.00305

Ni7 moved by 0.00023 0.00066 0.01498
Si1 0.00009 -0.00203 0.00159
Si2 -0.00003 0.00250 0.00123
Si3 0.00000 -0.00057 -0.00001
Si4 0.00002 0.00094 0.00159
Si5 0.00013 -0.00102 0.00244
Si6 -0.00010 -0.00011 -0.00060
Si7 0.00089 -0.00302 0.03137
Si8 -0.00019 0.00315 -0.00547
Si9 0.00000 -0.00135 -0.00257
Si10 0.00005 0.00465 0.00734
Si11 0.00041 0.02472 0.02546
Si12 -0.00006 -0.00123 -0.00573
Ni1 -0.00020 0.00063 0.00057
Ni2 0.00010 -0.00068 -0.00837
Ni3 0.00007 -0.00045 -0.00013
Ni4 0.00018 0.00010 0.00176
Ni5 -0.00019 0.00023 0.00139
Ni6 0.00021 -0.00004 0.00042
Ni7 -0.00213 0.01154 -0.15228
Ni8 0.00002 -0.00045 0.00020
Ni9 0.00016 0.01033 0.02246
Ni10 0.00031 -0.02288 0.05001
Ni11 -0.00023 0.00038 0.00222
Ni12 0.00038 -0.01916 -0.00538
In1 -0.00012 0.00132 -0.00043
In2 0.00013 -0.00115 0.00081
In3 -0.00026 -0.00104 -0.00071
In4 0.00005 -0.00007 -0.00274
In5 -0.00022 0.00431 -0.00583
In6 0.00003 0.00465 0.00684
In7 0.00059 -0.01072 0.03636
In8 -0.00007 -0.00349 -0.00383

Ni7 moved by -0.00023 -0.00066 -0.01498
Si1 0.00008 -0.00250 0.00205
Si2 -0.00014 0.00211 -0.00474
Si3 -0.00005 -0.00125 -0.00284
Si4 0.00003 0.00084 0.00131
Si5 0.00012 -0.00016 0.00251
Si6 -0.00015 0.00127 -0.00438
Si7 -0.00043 -0.00272 -0.01902
Si8 -0.00022 0.00284 -0.00568
Si9 -0.00009 -0.00156 -0.00375
Si10 0.00004 -0.00160 -0.00126
Si11 -0.00048 -0.02385 -0.01652
Si12 0.00013 -0.00030 -0.00353
Ni1 -0.00021 0.00027 0.00037
Ni2 0.00030 -0.00026 0.00728
Ni3 0.00009 0.00019 0.00041
Ni4 0.00018 0.00028 0.00067
Ni5 -0.00023 -0.00006 -0.00155
Ni6 0.00021 -0.00022 -0.00026
Ni7 0.00194 -0.01071 0.14848
Ni8 0.00014 -0.00010 0.00102
Ni9 -0.00030 -0.00893 -0.02116
Ni10 -0.00065 0.02107 -0.04983
Ni11 -0.00029 0.00029 0.00241
Ni12 0.00014 0.01840 0.00099
In1 -0.00016 0.00055 -0.00160
In2 0.00015 -0.00070 0.00127
In3 -0.00014 -0.00020 0.00356
In4 0.00035 0.00133 -0.00012
In5 -0.00018 0.00265 -0.00607
In6 -0.00004 0.00217 -0.00026
In7 -0.00022 0.00425 -0.02677
In8 0.00007 -0.00340 -0.00297

Ni11 moved by 0.01500 -0.00004 -0.00018
Si1 0.00068 -0.00226 0.00183
Si2 -0.00009 0.00227 -0.00182
Si3 -0.00005 -0.00089 -0.00147
Si4 -0.00011 0.00090 0.00146
Si5 0.00052 -0.00061 0.00247
Si6 -0.00012 0.00059 -0.00247
Si7 0.00024 -0.00302 0.00556
Si8 0.00129 0.00303 -0.00558
Si9 0.07842 -0.00329 -0.00566
Si10 -0.00002 0.00146 0.00314
Si11 0.00020 0.00081 0.00466
Si12 -0.00190 -0.00058 -0.00465
Ni1 0.00038 0.00046 0.00044
Ni2 0.00027 -0.00045 -0.00046
Ni3 0.00227 -0.00009 0.00012
Ni4 0.00024 0.00017 0.00121
Ni5 -0.00023 0.00013 -0.00008
Ni6 -0.00045 -0.00014 0.00008
Ni7 -0.00009 0.00028 -0.00055
Ni8 0.05612 0.00090 -0.00078
Ni9 -0.00008 0.00014 -0.00013
Ni10 -0.00019 -0.00019 -0.00121
Ni11 -0.15172 0.00060 0.00609
Ni12 0.00005 -0.00033 -0.00230
In1 -0.00003 0.00093 -0.00103
In2 -0.00008 -0.00094 0.00105
In3 0.00005 -0.00060 0.00143
In4 -0.00064 0.00057 -0.00146
In5 0.01607 0.00367 -0.00588
In6 -0.00024 0.00352 0.00334
In7 0.00021 -0.00351 0.00597
In8 -0.00097 -0.00352 -0.00332

Ni11 moved by -0.01500 0.00004 0.00018
Si1 -0.00051 -0.00228 0.00183
Si2 -0.00008 0.00225 -0.00182
Si3 0.00000 -0.00090 -0.00146
Si4 0.00016 0.00090 0.00146
Si5 -0.00028 -0.00059 0.00248
Si6 -0.00013 0.00059 -0.00247
Si7 0.00017 -0.00297 0.00561
Si8 -0.00171 0.00310 -0.00561
Si9 -0.07855 -0.00276 -0.00358
Si10 0.00011 0.00144 0.00315
Si11 -0.00027 0.00077 0.00460
Si12 0.00196 -0.00061 -0.00477
Ni1 -0.00078 0.00047 0.00047
Ni2 0.00014 -0.00044 -0.00046
Ni3 -0.00211 -0.00014 0.00019
Ni4 0.00012 0.00021 0.00122
Ni5 -0.00020 0.00013 -0.00008
Ni6 0.00088 -0.00013 0.00007
Ni7 -0.00007 0.00027 -0.00061
Ni8 -0.05597 0.00127 0.00051
Ni9 -0.00008 0.00012 -0.00013
Ni10 -0.00017 -0.00018 -0.00125
Ni11 0.15124 -0.00045 0.00214
Ni12 0.00047 -0.00034 -0.00236
In1 -0.00025 0.00093 -0.00103
In2 0.00035 -0.00093 0.00103
In3 -0.00045 -0.00066 0.00134
In4 0.00103 0.00069 -0.00129
In5 -0.01646 0.00377 -0.00518
In6 0.00024 0.00335 0.00341
In7 0.00020 -0.00346 0.00601
In8 0.00097 -0.00342 -0.00342

Ni11 moved by 0.00004 0.01500 -0.00003
Si1 0.00008 -0.00170 0.00165
Si2 -0.00008 0.00229 -0.00179
Si3 -0.00003 -0.00087 -0.00152
Si4 0.00003 0.00080 0.00180
Si5 0.00013 -0.00055 0.00254
Si6 -0.00012 0.00057 -0.00249
Si7 0.00021 -0.00300 0.00546
Si8 -0.00025 0.00165 -0.00822
Si9 0.00023 0.02616 0.01869
Si10 0.00005 0.00147 0.00331
Si11 -0.00003 0.00085 0.00433
Si12 0.00036 0.09162 0.00062
Ni1 -0.00020 0.00042 0.00051
Ni2 0.00021 -0.00043 -0.00022
Ni3 0.00007 -0.00042 -0.00009
Ni4 0.00017 0.00260 -0.00001
Ni5 -0.00021 0.00022 -0.00012
Ni6 0.00021 0.00003 0.00016
Ni7 -0.00008 0.00032 -0.00054
Ni8 -0.00010 0.04255 -0.02062
Ni9 -0.00008 0.00010 -0.00014
Ni10 -0.00018 -0.00019 -0.00113
Ni11 -0.00068 -0.16297 -0.00645
Ni12 0.00027 -0.00017 -0.00235
In1 -0.00014 0.00093 -0.00079
In2 0.00014 -0.00100 0.00120
In3 -0.00019 -0.00063 0.00123
In4 0.00015 -0.00050 -0.00170
In5 -0.00014 0.00222 0.00338
In6 -0.00001 0.00358 0.00384
In7 0.00020 -0.00354 0.00603
In8 0.00001 -0.00241 -0.00657

Ni11 moved by -0.00004 -0.01500 0.00003
Si1 0.00009 -0.00285 0.00204
Si2 -0.00009 0.00224 -0.00185
Si3 -0.00002 -0.00092 -0.00140
Si4 0.00002 0.00099 0.00114
Si5 0.00012 -0.00062 0.00240
Si6 -0.00013 0.00061 -0.00245
Si7 0.00021 -0.00299 0.00572
Si8 -0.00017 0.00457 -0.00339
Si9 -0.00034 -0.02944 -0.02590
Si10 0.00005 0.00143 0.00298
Si11 -0.00003 0.00072 0.00492
Si12 -0.00030 -0.09588 -0.00928
Ni1 -0.00020 0.00048 0.00041
Ni2 0.00020 -0.00046 -0.00070
Ni3 0.00009 0.00015 0.00038
Ni4 0.00018 -0.00223 0.00241
Ni5 -0.00021 0.00004 -0.00003
Ni6 0.00021 -0.00030 -0.00001
Ni7 -0.00008 0.00023 -0.00063
Ni8 0.00025 -0.04301 0.02074
Ni9 -0.00008 0.00016 -0.00014
Ni10 -0.00018 -0.00018 -0.00133
Ni11 0.00018 0.16640 0.01263
Ni12 0.00026 -0.00050 -0.00230
In1 -0.00014 0.00093 -0.00129
In2 0.00014 -0.00086 0.00086
In3 -0.00021 -0.00063 0.00154
In4 0.00024 0.00178 -0.00105
In5 -0.00027 0.00475 -0.01525
In6 0.00000 0.00330 0.00292
In7 0.00020 -0.00343 0.00594
In8 0.00000 -0.00449 -0.00004

Ni11 moved by 0.00023 0.00066 0.01498
Si1 0.00010 -0.00183 0.00263
Si2 -0.00009 0.00232 -0.00171
Si3 -0.00002 -0.00091 -0.00157
Si4 0.00001 0.00112 0.00078
Si5 0.00013 -0.00078 0.00176
Si6 -0.00012 0.00074 -0.00269
Si7 0.00021 -0.00316 0.00559
Si8 -0.00012 0.00479 -0.00063
Si9 0.00055 0.02556 0.02430
Si10 0.00006 0.00131 0.00257
Si11 -0.00004 0.00127 0.00480
Si12 0.00004 -0.00292 -0.00397
Ni1 -0.00019 0.00145 0.00167
Ni2 0.00021 -0.00037 -0.00010
Ni3 0.00017 -0.00225 0.00833
Ni4 0.00022 0.00148 0.00500
Ni5 -0.00021 0.00012 0.00007
Ni6 0.00022 -0.00010 0.00138
Ni7 -0.00009 0.00056 -0.00069
Ni8 0.00020 -0.01751 -0.00256
Ni9 -0.00007 -0.00010 -0.00019
Ni10 -0.00018 -0.00001 -0.00110
Ni11 -0.00136 -0.01660 -0.05795
Ni12 0.00031 -0.00036 -0.00091
In1 -0.00014 0.00102 -0.00095
In2 0.00015 -0.00079 0.00107
In3 -0.00021 -0.00012 -0.00010
In4 0.00008 -0.00088 -0.00613
In5 -0.00009 0.01011 0.01132
In6 -0.00002 0.00357 0.00334
In7 0.00018 -0.00304 0.00535
In8 0.00013 -0.00368 0.00128

Ni11 moved by -0.00023 -0.00066 -0.01498
Si1 0.00006 -0.00279 0.00096
Si2 -0.00008 0.00221 -0.00192
Si3 -0.00002 -0.00089 -0.00134
Si4 0.00004 0.00066 0.00218
Si5 0.00012 -0.00039 0.00322
Si6 -0.00013 0.00044 -0.00223
Si7 0.00021 -0.00282 0.00558
Si8 -0.00031 0.00206 -0.01179
Si9 -0.00066 -0.02943 -0.03069
Si10 0.00004 0.00159 0.00371
Si11 -0.00002 0.00031 0.00446
Si12 0.00001 0.00155 -0.00568
Ni1 -0.00022 -0.00053 -0.00079
Ni2 0.00020 -0.00053 -0.00083
Ni3 -0.00001 0.00201 -0.00805
Ni4 0.00013 -0.00125 -0.00264
Ni5 -0.00021 0.00014 -0.00024
Ni6 0.00020 -0.00016 -0.00128
Ni7 -0.00007 -0.00002 -0.00048
Ni8 -0.00004 0.01694 0.00395
Ni9 -0.00009 0.00035 -0.00008
Ni10 -0.00018 -0.00035 -0.00137
Ni11 0.00088 0.01715 0.06334
Ni12 0.00021 -0.00032 -0.00371
In1 -0.00013 0.00083 -0.00113
In2 0.00013 -0.00107 0.00101
In3 -0.00018 -0.00111 0.00286
In4 0.00032 0.00219 0.00330
In5 -0.00031 -0.00279 -0.02271
In6 0.00001 0.00329 0.00335
In7 0.00023 -0.00390 0.00658
In8 -0.00012 -0.00337 -0.00755

In1 moved by 0.01500 -0.00004 -0.00018
Si1 0.00018 -0.00227 0.00180
Si2 0.00036 0.00227 -0.00182
Si3 0.00228 -0.00092 -0.00143
Si4 0.00079 0.00089 0.00147
Si5 -0.00288 -0.00063 0.00235
Si6 0.01855 0.00078 -0.00306
Si7 0.00074 -0.00300 0.00558
Si8 -0.00030 0.00300 -0.00558
Si9 -0.00005 -0.00145 -0.00314
Si10 -0.00014 0.00145 0.00314
Si11 0.00013 0.00079 0.00461
Si12 0.00002 -0.00079 -0.00462
Ni1 0.00005 0.00045 0.00051
Ni2 -0.00583 -0.00045 -0.00033
Ni3 0.00012 -0.00013 0.00013
Ni4 0.00087 0.00018 0.00123
Ni5 0.02076 -0.00025 -0.00101
Ni6 0.00046 -0.00011 0.00002
Ni7 -0.00008 0.00027 -0.00057
Ni8 0.00012 -0.00027 0.00057
Ni9 0.00019 0.00013 -0.00014
Ni10 -0.00110 -0.00018 -0.00122
Ni11 -0.00015 0.00033 0.00231
Ni12 0.00005 -0.00033 -0.00231
In1 -0.06211 0.00176 0.00053
In2 0.02697 -0.00152 0.00099
In3 -0.00019 -0.00063 0.00139
In4 0.00020 0.00063 -0.00139
In5 -0.00018 0.00348 -0.00598
In6 -0.00002 0.00344 0.00338
In7 0.00020 -0.00348 0.00598
In8 0.00001 -0.00344 -0.00338

In1 moved by -0.01500 0.00004 0.00018
Si1 -0.00001 -0.00226 0.00179
Si2 -0.00053 0.00227 -0.00181
Si3 -0.00233 -0.00091 -0.00136
Si4 -0.00074 0.00089 0.00148
Si5 0.00313 -0.00066 0.00226
Si6 -0.01881 0.00095 -0.00270
Si7 -0.00032 -0.00300 0.00559
Si8 -0.00012 0.00299 -0.00559
Si9 -0.00004 -0.00145 -0.00315
Si10 0.00023 0.00146 0.00315
Si11 -0.00019 0.00078 0.00464
Si12 0.00004 -0.00078 -0.00464
Ni1 -0.00045 0.00046 0.00052
Ni2 0.00624 -0.00048 -0.00047
Ni3 0.00004 -0.00013 0.00014
Ni4 -0.00051 0.00018 0.00125
Ni5 -0.02120 -0.00017 -0.00051
Ni6 -0.00004 -0.00012 0.00002
Ni7 -0.00008 0.00027 -0.00058
Ni8 0.00004 -0.00027 0.00059
Ni9 -0.00035 0.00014 -0.00014
Ni10 0.00074 -0.00018 -0.00125
Ni11 -0.00037 0.00034 0.00233
Ni12 0.00048 -0.00033 -0.00233
In1 0.06186 0.00121 -0.00085
In2 -0.02668 -0.00118 0.00162
In3 -0.00020 -0.00063 0.00138
In4 0.00020 0.00063 -0.00138
In5 -0.00023 0.00349 -0.00598
In6 0.00002 0.00345 0.00338
In7 0.00020 -0.00349 0.00598
In8 -0.00001 -0.00345 -0.00338

In1 moved by 0.00004 0.01500 -0.00003
Si1 0.00011 -0.00087 0.00310
Si2 -0.00009 0.00081 -0.00208
Si3 0.00001 0.00563 0.00000
Si4 0.00001 0.00063 0.00026
Si5 0.00040 0.00535 0.02190
Si6 -0.00030 0.01468 -0.01644
Si7 0.00020 -0.00264 0.00569
Si8 -0.00020 0.00258 -0.00530
Si9 -0.00005 -0.00150 -0.00310
Si10 0.00004 0.00170 0.00284
Si11 -0.00003 0.00068 0.00456
Si12 0.00004 -0.00077 -0.00474
Ni1 -0.00023 0.00025 -0.00201
Ni2 0.00013 0.00064 -0.00617
Ni3 0.00007 -0.00030 -0.00060
Ni4 0.00017 0.00020 0.00031
Ni5 -0.00011 0.00152 0.00668
Ni6 0.00019 0.00210 -0.00188
Ni7 -0.00007 0.00005 -0.00019
Ni8 0.00008 -0.00003 0.00035
Ni9 -0.00007 0.00050 -0.00040
Ni10 -0.00016 -0.00031 0.00061
Ni11 -0.00026 0.00033 0.00242
Ni12 0.00026 -0.00040 -0.00218
In1 -0.00016 -0.08588 0.00633
In2 0.00005 0.05511 -0.01000
In3 -0.00020 -0.00066 0.00126
In4 0.00020 0.00069 -0.00135
In5 -0.00020 0.00348 -0.00607
In6 0.00000 0.00345 0.00347
In7 0.00020 -0.00364 0.00612
In8 0.00000 -0.00335 -0.00340

In1 moved by -0.00004 -0.01500 0.00003
Si1 0.00006 -0.00368 0.00051
Si2 -0.00007 0.00370 -0.00156
Si3 -0.00006 -0.00737 -0.00297
Si4 0.00004 0.00115 0.00268
Si5 -0.00015 -0.00668 -0.01654
Si6 0.00005 -0.01345 0.01113
Si7 0.00021 -0.00335 0.00549
Si8 -0.00021 0.00342 -0.00588
Si9 -0.00005 -0.00140 -0.00318
Si10 0.00005 0.00120 0.00346
Si11 -0.00003 0.00090 0.00469
Si12 0.00002 -0.00080 -0.00452
Ni1 -0.00018 0.00066 0.00299
Ni2 0.00028 -0.00166 0.00544
Ni3 0.00009 0.00004 0.00087
Ni4 0.00019 0.00017 0.00217
Ni5 -0.00031 -0.00111 -0.00721
Ni6 0.00023 -0.00228 0.00229
Ni7 -0.00009 0.00049 -0.00098
Ni8 0.00008 -0.00052 0.00082
Ni9 -0.00009 -0.00024 0.00013
Ni10 -0.00020 -0.00005 -0.00306
Ni11 -0.00027 0.00034 0.00222
Ni12 0.00027 -0.00026 -0.00246
In1 -0.00013 0.08821 -0.00939
In2 0.00024 -0.05745 0.01291
In3 -0.00020 -0.00060 0.00150
In4 0.00020 0.00057 -0.00141
In5 -0.00020 0.00348 -0.00590
In6 0.00000 0.00344 0.00328
In7 0.00020 -0.00333 0.00585
In8 0.00000 -0.00354 -0.00335

In1 moved by 0.00023 0.00066 0.01498
Si1 0.00011 -0.00177 0.00358
Si2 -0.00004 0.00242 0.00145
Si3 0.00009 0.00081 0.00731
Si4 0.00010 0.00155 0.00732
Si5 0.00070 0.02230 0.04449
Si6 0.00008 -0.01336 0.00857
Si7 0.00022 -0.00345 0.00593
Si8 -0.00021 0.00294 -0.00558
Si9 -0.00004 -0.00150 -0.00318
Si10 0.00004 0.00126 0.00302
Si11 -0.00003 0.00065 0.00429
Si12 0.00002 -0.00104 -0.00472
Ni1 -0.00017 -0.00032 0.00348
Ni2 0.00067 -0.00894 0.04076
Ni3 0.00008 -0.00077 0.00012
Ni4 0.00019 0.00022 0.00173
Ni5 0.00016 0.01248 0.02225
Ni6 0.00040 -0.00931 0.01788
Ni7 -0.00007 0.00038 0.00001
Ni8 0.00008 0.00000 0.00033
Ni9 -0.00008 0.00038 -0.00033
Ni10 -0.00018 0.00033 -0.00190
Ni11 -0.00026 0.00058 0.00240
Ni12 0.00027 -0.00017 -0.00230
In1 -0.00231 0.00398 -0.15810
In2 0.00021 -0.00983 0.00140
In3 -0.00020 -0.00054 0.00137
In4 0.00019 0.00056 -0.00169
In5 -0.00020 0.00355 -0.00587
In6 0.00000 0.00349 0.00350
In7 0.00020 -0.00335 0.00582
In8 0.00001 -0.00355 -0.00336

In1 moved by -0.00023 -0.00066 -0.01498
Si1 0.00006 -0.00278 0.00001
Si2 -0.00013 0.00212 -0.00518
Si3 -0.00014 -0.00269 -0.01038
Si4 -0.00005 0.00024 -0.00432
Si5 -0.00042 -0.02215 -0.03731
Si6 -0.00033 0.01502 -0.01370
Si7 0.00020 -0.00257 0.00524
Si8 -0.00021 0.00305 -0.00560
Si9 -0.00005 -0.00139 -0.00311
Si10 0.00005 0.00166 0.00328
Si11 -0.00004 0.00092 0.00496
Si12 0.00005 -0.00055 -0.00454
Ni1 -0.00023 0.00124 -0.00242
Ni2 -0.00030 0.00877 -0.04495
Ni3 0.00008 0.00050 0.00017
Ni4 0.00017 0.00015 0.00078
Ni5 -0.00060 -0.01281 -0.02321
Ni6 0.00003 0.00841 -0.01644
Ni7 -0.00009 0.00016 -0.00118
Ni8 0.00008 -0.00054 0.00084
Ni9 -0.00008 -0.00014 0.00003
Ni10 -0.00017 -0.00069 -0.00059
Ni11 -0.00027 0.00008 0.00224
Ni12 0.00026 -0.00049 -0.00235
In1 0.00206 -0.00347 0.15714
In2 0.00006 0.00811 0.00037
In3 -0.00020 -0.00073 0.00140
In4 0.00021 0.00071 -0.00108
In5 -0.00021 0.00342 -0.00611
In6 0.00000 0.00340 0.00324
In7 0.00020 -0.00362 0.00615
In8 0.00000 -0.00333 -0.00339

In3 moved by 0.01500 -0.00004 -0.00018
Si1 0.00011 -0.00227 0.00182
Si2 -0.00003 0.00227 -0.00182
Si3 -0.00004 -0.00089 -0.00146
Si4 0.00002 0.00089 0.00147
Si5 0.00014 -0.00059 0.00247
Si6 -0.00010 0.00059 -0.00247
Si7 0.00045 -0.00302 0.00559
Si8 -0.00020 0.00302 -0.00556
Si9 -0.00008 -0.00146 -0.00312
Si10 -0.00039 0.00148 0.00318
Si11 0.00092 0.00081 0.00466
Si12 0.00009 -0.00086 -0.00465
Ni1 -0.00023 0.00046 0.00045
Ni2 0.00023 -0.00046 -0.00048
Ni3 0.00007 -0.00014 0.00013
Ni4 0.00020 0.00020 0.00119
Ni5 -0.00023 0.00013 -0.00008
Ni6 0.00019 -0.00014 0.00008
Ni7 0.00019 0.00026 -0.00063
Ni8 0.00016 -0.00031 0.00045
Ni9 -0.00013 0.00014 -0.00014
Ni10 -0.00015 -0.00020 -0.00121
Ni11 -0.00001 0.00034 0.00232
Ni12 -0.00057 -0.00037 -0.00237
In1 -0.00013 0.00093 -0.00103
In2 0.00014 -0.00093 0.00103
In3 -0.02847 -0.00177 0.00278
In4 0.02173 0.00153 -0.00235
In5 0.00011 0.00356 -0.00604
In6 0.01020 0.00387 0.00262
In7 -0.00238 -0.00351 0.00616
In8 -0.00180 -0.00356 -0.00297

In3 moved by -0.01500 0.00004 0.00018
Si1 0.00006 -0.00225 0.00181
Si2 -0.00014 0.00226 -0.00181
Si3 0.00000 -0.00090 -0.00146
Si4 0.00002 0.00090 0.00146
Si5 0.00011 -0.00059 0.00246
Si6 -0.00015 0.00059 -0.00246
Si7 -0.00004 -0.00298 0.00557
Si8 -0.00022 0.00297 -0.00562
Si9 -0.00002 -0.00144 -0.00316
Si10 0.00049 0.00143 0.00313
Si11 -0.00098 0.00074 0.00461
Si12 -0.00003 -0.00073 -0.00462
Ni1 -0.00017 0.00043 0.00046
Ni2 0.00018 -0.00043 -0.00044
Ni3 0.00008 -0.00011 0.00014
Ni4 0.00016 0.00017 0.00127
Ni5 -0.00019 0.00013 -0.00008
Ni6 0.00023 -0.00013 0.00009
Ni7 -0.00035 0.00029 -0.00055
Ni8 0.00000 -0.00024 0.00072
Ni9 -0.00003 0.00011 -0.00013
Ni10 -0.00021 -0.00017 -0.00124
Ni11 -0.00051 0.00032 0.00232
Ni12 0.00110 -0.00030 -0.00229
In1 -0.00014 0.00093 -0.00103
In2 0.00014 -0.00093 0.00103
In3 0.02807 0.00019 0.00001
In4 -0.02134 0.00039 -0.00104
In5 -0.00051 0.00342 -0.00594
In6 -0.01020 0.00269 0.00475
In7 0.00278 -0.00348 0.00564
In8 0.00181 -0.00331 -0.00361

In3 moved by 0.00004 0.01500 -0.00003
Si1 0.00007 -0.00224 0.00178
Si2 -0.00007 0.00234 -0.00198
Si3 -0.00003 -0.00087 -0.00128
Si4 0.00004 0.00089 0.00140
Si5 0.00012 -0.00058 0.00225
Si6 -0.00012 0.00059 -0.00238
Si7 0.00020 -0.00295 0.00502
Si8 -0.00021 0.00271 -0.00498
Si9 -0.00006 -0.00147 -0.00384
Si10 0.00005 0.00159 0.00411
Si11 -0.00007 0.00076 0.00359
Si12 0.00009 -0.00025 -0.00306
Ni1 -0.00021 0.00036 0.00054
Ni2 0.00021 -0.00041 -0.00072
Ni3 0.00008 -0.00011 0.00024
Ni4 0.00018 0.00040 0.00095
Ni5 -0.00021 0.00015 -0.00011
Ni6 0.00021 -0.00027 0.00008
Ni7 -0.00017 0.00064 -0.00100
Ni8 0.00012 -0.00027 -0.00012
Ni9 -0.00010 0.00034 -0.00021
Ni10 -0.00018 -0.00051 -0.00087
Ni11 -0.00023 0.00033 0.00281
Ni12 0.00018 -0.00148 -0.00382
In1 -0.00014 0.00090 -0.00094
In2 0.00014 -0.00087 0.00096
In3 -0.00130 -0.05748 0.01081
In4 0.00085 0.04932 -0.01063
In5 -0.00016 0.00318 -0.00686
In6 0.00027 0.01213 -0.01088
In7 0.00021 -0.00342 0.01248
In8 0.00024 -0.00346 0.00664

In3 moved by -0.00004 -0.01500 0.00003
Si1 0.00009 -0.00229 0.00186
Si2 -0.00010 0.00220 -0.00167
Si3 -0.00001 -0.00093 -0.00165
Si4 0.00001 0.00090 0.00153
Si5 0.00013 -0.00060 0.00268
Si6 -0.00013 0.00059 -0.00256
Si7 0.00021 -0.00304 0.00615
Si8 -0.00021 0.00327 -0.00619
Si9 -0.00004 -0.00143 -0.00245
Si10 0.00005 0.00132 0.00218
Si11 0.00001 0.00080 0.00566
Si12 -0.00003 -0.00131 -0.00621
Ni1 -0.00019 0.00053 0.00037
Ni2 0.00020 -0.00048 -0.00019
Ni3 0.00008 -0.00015 0.00003
Ni4 0.00017 -0.00004 0.00151
Ni5 -0.00021 0.00011 -0.00005
Ni6 0.00021 0.00000 0.00008
Ni7 0.00001 -0.00009 -0.00014
Ni8 0.00004 -0.00029 0.00128
Ni9 -0.00006 -0.00008 -0.00005
Ni10 -0.00018 0.00014 -0.00159
Ni11 -0.00030 0.00033 0.00182
Ni12 0.00035 0.00081 -0.00086
In1 -0.00014 0.00096 -0.00113
In2 0.00014 -0.00098 0.00111
In3 0.00088 0.05582 -0.00746
In4 -0.00042 -0.04769 0.00699
In5 -0.00024 0.00378 -0.00505
In6 -0.00028 -0.00519 0.01794
In7 0.00020 -0.00364 -0.00046
In8 -0.00025 -0.00332 -0.01348

In3 moved by 0.00023 0.00066 0.01498
Si1 0.00008 -0.00235 0.00161
Si2 -0.00009 0.00203 -0.00209
Si3 -0.00003 -0.00077 -0.00160
Si4 0.00003 0.00082 0.00149
Si5 0.00012 -0.00065 0.00256
Si6 -0.00012 0.00059 -0.00218
Si7 0.00020 -0.00278 0.00497
Si8 -0.00020 0.00295 -0.00466
Si9 -0.00003 -0.00110 -0.00287
Si10 0.00003 0.00196 0.00467
Si11 0.00002 -0.00011 0.00574
Si12 -0.00010 -0.00146 -0.00455
Ni1 -0.00020 0.00038 0.00060
Ni2 0.00020 -0.00055 -0.00036
Ni3 0.00008 -0.00014 -0.00009
Ni4 0.00016 0.00026 0.00069
Ni5 -0.00021 0.00015 -0.00020
Ni6 0.00021 -0.00021 0.00008
Ni7 -0.00010 0.00064 -0.00275
Ni8 0.00002 -0.00117 -0.00075
Ni9 -0.00008 0.00052 0.00011
Ni10 -0.00018 -0.00041 -0.00080
Ni11 -0.00023 0.00017 0.00086
Ni12 0.00010 -0.00071 -0.00711
In1 -0.00014 0.00081 -0.00104
In2 0.00013 -0.00090 0.00072
In3 0.00009 0.00610 -0.05135
In4 -0.00018 -0.00608 -0.00581
In5 -0.00020 0.00171 -0.00439
In6 -0.00069 -0.00762 0.01878
In7 0.00081 0.00620 0.03025
In8 0.00048 0.00173 0.01946

In3 moved by -0.00023 -0.00066 -0.01498
Si1 0.00009 -0.00219 0.00202
Si2 -0.00008 0.00249 -0.00155
Si3 -0.00002 -0.00102 -0.00133
Si4 0.00002 0.00098 0.00144
Si5 0.00013 -0.00053 0.00237
Si6 -0.00013 0.00060 -0.00276
Si7 0.00022 -0.00321 0.00621
Si8 -0.00021 0.00305 -0.00652
Si9 -0.00007 -0.00182 -0.00343
Si10 0.00006 0.00094 0.00162
Si11 -0.00007 0.00169 0.00361
Si12 0.00016 -0.00009 -0.00463
Ni1 -0.00020 0.00051 0.00032
Ni2 0.00020 -0.00034 -0.00054
Ni3 0.00008 -0.00010 0.00038
Ni4 0.00019 0.00010 0.00177
Ni5 -0.00022 0.00012 0.00004
Ni6 0.00022 -0.00006 0.00007
Ni7 -0.00006 -0.00008 0.00159
Ni8 0.00014 0.00062 0.00186
Ni9 -0.00008 -0.00027 -0.00037
Ni10 -0.00018 0.00006 -0.00167
Ni11 -0.00029 0.00049 0.00377
Ni12 0.00042 0.00006 0.00241
In1 -0.00014 0.00105 -0.00103
In2 0.00014 -0.00096 0.00134
In3 -0.00046 -0.00692 0.05349
In4 0.00057 0.00725 0.00336
In5 -0.00021 0.00529 -0.00767
In6 0.00067 0.01410 -0.01171
In7 -0.00038 -0.01269 -0.01710
In8 -0.00051 -0.00909 -0.02735

In5 moved by 0.01500 -0.00004 -0.00018
Si1 0.00054 -0.00227 0.00182
Si2 -0.00011 0.00226 -0.00181
Si3 -0.00003 -0.00090 -0.00146
Si4 -0.00020 0.00090 0.00146
Si5 0.00029 -0.00059 0.00247
Si6 -0.00017 0.00059 -0.00247
Si7 0.00023 -0.00299 0.00561
Si8 0.00029 0.00302 -0.00561
Si9 0.00312 -0.00152 -0.00318
Si10 0.00008 0.00144 0.00315
Si11 -0.00008 0.00083 0.00468
Si12 0.01502 -0.00049 -0.00519
Ni1 -0.00016 0.00044 0.00045
Ni2 0.00026 -0.00044 -0.00048
Ni3 0.00027 -0.00014 0.00015
Ni4 -0.00045 0.00020 0.00122
Ni5 -0.00022 0.00013 -0.00009
Ni6 0.00006 -0.00013 0.00008
Ni7 -0.00014 0.00027 -0.00060
Ni8 -0.00432 -0.00030 0.00074
Ni9 -0.00007 0.00015 -0.00014
Ni10 -0.00019 -0.00019 -0.00125
Ni11 0.01599 0.00002 0.00145
Ni12 0.00027 -0.00034 -0.00234
In1 -0.00011 0.00093 -0.00103
In2 0.00014 -0.00093 0.00103
In3 0.00011 -0.00058 0.00138
In4 -0.00238 0.00055 -0.00114
In5 -0.05036 0.00357 -0.00451
In6 -0.00037 0.00341 0.00334
In7 0.00024 -0.00348 0.00602
In8 0.02246 -0.00340 -0.00377

In5 moved by -0.01500 0.00004 0.00018
Si1 -0.00037 -0.00227 0.00183
Si2 -0.00006 0.00227 -0.00183
Si3 -0.00002 -0.00089 -0.00147
Si4 0.00024 0.00089 0.00147
Si5 -0.00004 -0.00059 0.00247
Si6 -0.00008 0.00059 -0.00247
Si7 0.00018 -0.00299 0.00555
Si8 -0.00070 0.00299 -0.00557
Si9 -0.00321 -0.00146 -0.00303
Si10 0.00001 0.00146 0.00314
Si11 0.00003 0.00074 0.00457
Si12 -0.01496 -0.00055 -0.00480
Ni1 -0.00024 0.00045 0.00045
Ni2 0.00014 -0.00045 -0.00044
Ni3 -0.00011 -0.00012 0.00012
Ni4 0.00081 0.00017 0.00122
Ni5 -0.00020 0.00013 -0.00008
Ni6 0.00036 -0.00013 0.00008
Ni7 -0.00002 0.00028 -0.00055
Ni8 0.00448 -0.00030 0.00054
Ni9 -0.00009 0.00011 -0.00013
Ni10 -0.00017 -0.00017 -0.00121
Ni11 -0.01653 0.00021 0.00217
Ni12 0.00026 -0.00033 -0.00230
In1 -0.00016 0.00093 -0.00103
In2 0.00014 -0.00093 0.00103
In3 -0.00051 -0.00068 0.00142
In4 0.00278 0.00068 -0.00179
In5 0.04997 0.00413 -0.00631
In6 0.00036 0.00349 0.00342
In7 0.00016 -0.00349 0.00593
In8 -0.02245 -0.00418 -0.00242

In5 moved by 0.00004 0.01500 -0.00003
Si1 0.00008 -0.00222 0.00204
Si2 -0.00009 0.00226 -0.00186
Si3 -0.00003 -0.00089 -0.00154
Si4 0.00003 0.00120 0.00115
Si5 0.00012 -0.00078 0.00207
Si6 -0.00012 0.00058 -0.00252
Si7 0.00021 -0.00294 0.00535
Si8 -0.00022 0.00227 -0.00509
Si9 0.00004 0.00423 -0.00136
Si10 0.00003 0.00146 0.00289
Si11 0.00003 0.00094 0.00423
Si12 -0.00022 0.01155 -0.01787
Ni1 -0.00020 0.00028 0.00083
Ni2 0.00020 -0.00047 -0.00047
Ni3 0.00007 -0.00002 -0.00073
Ni4 0.00019 0.00020 0.00281
Ni5 -0.00021 0.00009 0.00013
Ni6 0.00021 -0.00014 0.00049
Ni7 -0.00001 0.00083 0.00023
Ni8 -0.00007 0.00117 -0.00699
Ni9 -0.00008 0.00009 -0.00005
Ni10 -0.00017 -0.00026 -0.00099
Ni11 -0.00019 -0.00085 0.00874
Ni12 0.00024 -0.00039 -0.00189
In1 -0.00014 0.00093 -0.00096
In2 0.00014 -0.00108 0.00118
In3 -0.00015 -0.00093 -0.00040
In4 0.00030 0.00070 0.00809
In5 -0.00063 -0.06242 0.00612
In6 0.00005 0.00392 0.00420
In7 0.00021 -0.00370 0.00612
In8 0.00036 0.04438 -0.01395

In5 moved by -0.00004 -0.01500 0.00003
Si1 0.00008 -0.00231 0.00160
Si2 -0.00008 0.00226 -0.00178
Si3 -0.00002 -0.00090 -0.00139
Si4 0.00002 0.00060 0.00178
Si5 0.00013 -0.00040 0.00286
Si6 -0.00013 0.00060 -0.00241
Si7 0.00021 -0.00305 0.00582
Si8 -0.00020 0.00370 -0.00610
Si9 -0.00013 -0.00711 -0.00502
Si10 0.00007 0.00145 0.00339
Si11 -0.00009 0.00063 0.00502
Si12 0.00028 -0.01300 0.00825
Ni1 -0.00021 0.00062 0.00008
Ni2 0.00021 -0.00042 -0.00044
Ni3 0.00009 -0.00024 0.00101
Ni4 0.00017 0.00017 -0.00035
Ni5 -0.00021 0.00017 -0.00029
Ni6 0.00021 -0.00013 -0.00033
Ni7 -0.00015 -0.00028 -0.00139
Ni8 0.00023 -0.00182 0.00822
Ni9 -0.00008 0.00016 -0.00021
Ni10 -0.00019 -0.00011 -0.00146
Ni11 -0.00034 0.00170 -0.00421
Ni12 0.00028 -0.00028 -0.00275
In1 -0.00013 0.00093 -0.00110
In2 0.00013 -0.00077 0.00089
In3 -0.00024 -0.00032 0.00316
In4 0.00011 0.00047 -0.01071
In5 0.00024 0.06960 -0.01856
In6 -0.00006 0.00297 0.00255
In7 0.00020 -0.00327 0.00581
In8 -0.00039 -0.05162 0.00805

In5 moved by 0.00023 0.00066 0.01498
Si1 0.00009 -0.00272 0.00251
Si2 -0.00008 0.00235 -0.00146
Si3 -0.00003 -0.00092 -0.00124
Si4 0.00003 0.00079 0.00161
Si5 0.00012 -0.00050 0.00200
Si6 -0.00012 0.00059 -0.00253
Si7 0.00022 -0.00292 0.00514
Si8 -0.00017 0.00273 -0.00242
Si9 0.00005 0.00041 0.00559
Si10 0.00003 0.00140 0.00353
Si11 0.00003 0.00041 0.00424
Si12 0.00001 -0.01256 0.00595
Ni1 -0.00020 0.00055 0.00048
Ni2 0.00020 -0.00046 -0.00061
Ni3 0.00007 0.00010 -0.00020
Ni4 0.00017 0.00042 0.00031
Ni5 -0.00021 0.00028 -0.00027
Ni6 0.00021 0.00004 0.00016
Ni7 -0.00004 0.00015 -0.00042
Ni8 0.00042 -0.00745 0.03090
Ni9 -0.00008 0.00020 -0.00007
Ni10 -0.00018 -0.00027 -0.00112
Ni11 -0.00014 0.00940 0.01885
Ni12 0.00023 -0.00029 -0.00291
In1 -0.00014 0.00085 -0.00091
In2 0.00014 -0.00080 0.00086
In3 -0.00022 -0.00155 0.00303
In4 0.00074 0.00742 0.02304
In5 -0.00122 0.01220 -0.09931
In6 -0.00004 0.00352 0.00439
In7 0.00026 -0.00334 0.00672
In8 -0.00014 -0.01004 -0.00583

In5 moved by -0.00023 -0.00066 -0.01498
Si1 0.00008 -0.00183 0.00113
Si2 -0.00009 0.00217 -0.00216
Si3 -0.00002 -0.00088 -0.00168
Si4 0.00002 0.00103 0.00134
Si5 0.00013 -0.00069 0.00293
Si6 -0.00012 0.00059 -0.00241
Si7 0.00020 -0.00308 0.00603
Si8 -0.00024 0.00328 -0.00886
Si9 -0.00015 -0.00340 -0.01208
Si10 0.00006 0.00150 0.00275
Si11 -0.00009 0.00116 0.00504
Si12 0.00005 0.01140 -0.01537
Ni1 -0.00020 0.00035 0.00044
Ni2 0.00020 -0.00044 -0.00032
Ni3 0.00009 -0.00037 0.00045
Ni4 0.00019 -0.00005 0.00213
Ni5 -0.00021 -0.00002 0.00011
Ni6 0.00021 -0.00031 0.00000
Ni7 -0.00012 0.00040 -0.00075
Ni8 -0.00029 0.00750 -0.03223
Ni9 -0.00008 0.00006 -0.00020
Ni10 -0.00018 -0.00009 -0.00135
Ni11 -0.00040 -0.00918 -0.01493
Ni12 0.00029 -0.00038 -0.00171
In1 -0.00014 0.00101 -0.00117
In2 0.00014 -0.00106 0.00119
In3 -0.00017 0.00028 -0.00018
In4 -0.00031 -0.00562 -0.02457
In5 0.00084 -0.00627 0.09010
In6 0.00003 0.00334 0.00233
In7 0.00015 -0.00363 0.00522
In8 0.00014 0.00320 -0.00123

In6 moved by 0.01500 -0.00004 -0.00018
Si1 0.00007 -0.00227 0.00181
Si2 -0.00012 0.00228 -0.00182
Si3 0.00000 -0.00091 -0.00147
Si4 0.00000 0.00090 0.00146
Si5 0.00013 -0.00059 0.00246
Si6 -0.00015 0.00059 -0.00246
Si7 0.00041 -0.00300 0.00556
Si8 -0.00024 0.00301 -0.00558
Si9 -0.00003 -0.00143 -0.00310
Si10 0.00003 0.00147 0.00311
Si11 0.00014 0.00077 0.00446
Si12 0.00024 -0.00081 -0.00464
Ni1 -0.00018 0.00045 0.00047
Ni2 0.00022 -0.00044 -0.00044
Ni3 0.00008 -0.00014 0.00012
Ni4 0.00023 0.00018 0.00123
Ni5 -0.00016 0.00014 -0.00008
Ni6 0.00026 -0.00013 0.00009
Ni7 -0.00021 0.00030 -0.00055
Ni8 -0.00017 -0.00029 0.00051
Ni9 0.00005 0.00012 -0.00013
Ni10 0.00027 -0.00019 -0.00121
Ni11 -0.00050 0.00033 0.00231
Ni12 -0.00071 -0.00028 -0.00225
In1 -0.00016 0.00093 -0.00103
In2 0.00015 -0.00093 0.00104
In3 0.01000 -0.00010 0.00008
In4 -0.00160 0.00078 -0.00112
In5 -0.00057 0.00353 -0.00602
In6 -0.03036 0.00265 0.00471
In7 0.02266 -0.00351 0.00584
In8 0.00021 -0.00340 -0.00336

In6 moved by -0.01500 0.00004 0.00018
Si1 0.00009 -0.00226 0.00182
Si2 -0.00005 0.00224 -0.00181
Si3 -0.00005 -0.00089 -0.00146
Si4 0.00005 0.00089 0.00147
Si5 0.00012 -0.00059 0.00247
Si6 -0.00010 0.00059 -0.00247
Si7 0.00000 -0.00298 0.00559
Si8 -0.00018 0.00298 -0.00559
Si9 -0.00007 -0.00147 -0.00319
Si10 0.00007 0.00141 0.00318
Si11 -0.00020 0.00077 0.00453
Si12 -0.00018 -0.00075 -0.00461
Ni1 -0.00023 0.00044 0.00045
Ni2 0.00018 -0.00044 -0.00047
Ni3 0.00008 -0.00012 0.00015
Ni4 0.00013 0.00018 0.00123
Ni5 -0.00026 0.00013 -0.00009
Ni6 0.00016 -0.00013 0.00007
Ni7 0.00005 0.00026 -0.00052
Ni8 0.00033 -0.00026 0.00064
Ni9 -0.00021 0.00014 -0.00012
Ni10 -0.00062 -0.00018 -0.00125
Ni11 -0.00002 0.00035 0.00234
Ni12 0.00123 -0.00037 -0.00242
In1 -0.00012 0.00093 -0.00103
In2 0.00013 -0.00093 0.00103
In3 -0.01040 -0.00089 0.00211
In4 0.00201 0.00052 -0.00155
In5 0.00016 0.00344 -0.00594
In6 0.03036 0.00463 0.00210
In7 -0.02226 -0.00417 0.00675
In8 -0.00021 -0.00347 -0.00341

In6 moved by 0.00004 0.01500 -0.00003
Si1 0.00009 -0.00223 0.00186
Si2 -0.00008 0.00210 -0.00153
Si3 -0.00003 -0.00094 -0.00148
Si4 0.00003 0.00086 0.00158
Si5 0.00012 -0.00061 0.00243
Si6 -0.00012 0.00063 -0.00219
Si7 0.00021 -0.00233 0.00547
Si8 -0.00020 0.00306 -0.00513
Si9 -0.00002 -0.00138 -0.00303
Si10 0.00001 0.00143 0.00216
Si11 0.00036 0.00498 0.02082
Si12 -0.00004 -0.00059 -0.00567
Ni1 -0.00020 0.00052 0.00028
Ni2 0.00019 -0.00026 -0.00076
Ni3 0.00008 -0.00032 -0.00030
Ni4 0.00017 0.00025 0.00113
Ni5 -0.00020 0.00014 -0.00023
Ni6 0.00021 -0.00007 0.00013
Ni7 -0.00002 -0.00021 0.00067
Ni8 0.00001 -0.00052 0.00055
Ni9 -0.00008 0.00009 -0.00008
Ni10 -0.00018 -0.00004 -0.00172
Ni11 -0.00017 0.00047 0.00246
Ni12 0.00021 0.00072 -0.00250
In1 -0.00014 0.00093 -0.00099
In2 0.00014 -0.00083 0.00092
In3 0.00031 0.00799 -0.01006
In4 0.00013 0.00060 0.00393
In5 -0.00024 0.00396 -0.00591
In6 -0.00123 -0.05917 0.00264
In7 0.00065 0.04431 -0.00228
In8 0.00004 -0.00355 -0.00316

In6 moved by -0.00004 -0.01500 0.00003
Si1 0.00008 -0.00230 0.00178
Si2 -0.00009 0.00243 -0.00211
Si3 -0.00002 -0.00086 -0.00144
Si4 0.00002 0.00093 0.00134
Si5 0.00013 -0.00058 0.00250
Si6 -0.00013 0.00055 -0.00274
Si7 0.00021 -0.00367 0.00570
Si8 -0.00021 0.00293 -0.00605
Si9 -0.00008 -0.00152 -0.00326
Si10 0.00008 0.00147 0.00415
Si11 -0.00042 -0.00358 -0.01128
Si12 0.00010 -0.00099 -0.00358
Ni1 -0.00021 0.00037 0.00064
Ni2 0.00021 -0.00063 -0.00016
Ni3 0.00008 0.00006 0.00057
Ni4 0.00018 0.00012 0.00132
Ni5 -0.00022 0.00013 0.00007
Ni6 0.00021 -0.00020 0.00003
Ni7 -0.00014 0.00075 -0.00184
Ni8 0.00015 -0.00004 0.00062
Ni9 -0.00008 0.00018 -0.00019
Ni10 -0.00018 -0.00033 -0.00073
Ni11 -0.00035 0.00019 0.00219
Ni12 0.00032 -0.00137 -0.00209
In1 -0.00014 0.00092 -0.00108
In2 0.00013 -0.00102 0.00115
In3 -0.00069 -0.00935 0.01251
In4 0.00026 0.00075 -0.00680
In5 -0.00016 0.00301 -0.00605
In6 0.00124 0.06667 0.00322
In7 -0.00027 -0.05170 0.01521
In8 -0.00004 -0.00334 -0.00360

In6 moved by 0.00023 0.00066 0.01498
Si1 0.00008 -0.00219 0.00197
Si2 -0.00008 0.00243 -0.00196
Si3 -0.00003 -0.00094 -0.00145
Si4 0.00003 0.00083 0.00163
Si5 0.00012 -0.00061 0.00233
Si6 -0.00012 0.00048 -0.00236
Si7 0.00022 -0.00228 0.00651
Si8 -0.00021 0.00294 -0.00506
Si9 -0.00004 -0.00146 -0.00283
Si10 0.00012 0.00210 0.00790
Si11 0.00063 0.01830 0.03874
Si12 0.00000 -0.00064 -0.00509
Ni1 -0.00021 0.00051 0.00032
Ni2 0.00020 -0.00023 -0.00070
Ni3 0.00007 -0.00035 -0.00038
Ni4 0.00018 0.00030 0.00078
Ni5 -0.00021 0.00040 -0.00003
Ni6 0.00021 -0.00006 0.00033
Ni7 -0.00005 0.00010 0.00308
Ni8 0.00004 -0.00061 0.00014
Ni9 -0.00006 -0.00051 0.00000
Ni10 -0.00017 -0.00036 -0.00040
Ni11 -0.00030 0.00080 0.00233
Ni12 0.00035 -0.00367 0.00248
In1 -0.00014 0.00102 -0.00090
In2 0.00014 -0.00095 0.00105
In3 -0.00091 -0.01439 0.01662
In4 0.00078 0.01050 0.02123
In5 -0.00023 0.00434 -0.00496
In6 -0.00026 -0.00024 -0.07963
In7 -0.00016 -0.01230 0.00362
In8 0.00000 -0.00324 -0.00531

In6 moved by -0.00023 -0.00066 -0.01498
Si1 0.00009 -0.00235 0.00167
Si2 -0.00009 0.00211 -0.00168
Si3 -0.00002 -0.00086 -0.00148
Si4 0.00002 0.00097 0.00129
Si5 0.00012 -0.00057 0.00260
Si6 -0.00013 0.00070 -0.00258
Si7 0.00020 -0.00373 0.00466
Si8 -0.00021 0.00305 -0.00608
Si9 -0.00005 -0.00146 -0.00348
Si10 -0.00002 0.00081 -0.00153
Si11 -0.00066 -0.01568 -0.02742
Si12 0.00006 -0.00092 -0.00413
Ni1 -0.00020 0.00038 0.00060
Ni2 0.00020 -0.00067 -0.00022
Ni3 0.00009 0.00009 0.00064
Ni4 0.00018 0.00007 0.00166
Ni5 -0.00021 -0.00014 -0.00013
Ni6 0.00021 -0.00021 -0.00017
Ni7 -0.00011 0.00046 -0.00415
Ni8 0.00012 0.00007 0.00098
Ni9 -0.00010 0.00077 -0.00026
Ni10 -0.00019 -0.00001 -0.00202
Ni11 -0.00023 -0.00013 0.00237
Ni12 0.00019 0.00275 -0.00662
In1 -0.00014 0.00084 -0.00116
In2 0.00014 -0.00090 0.00102
In3 0.00054 0.01356 -0.01415
In4 -0.00041 -0.00970 -0.02517
In5 -0.00017 0.00264 -0.00695
In6 0.00021 0.00625 0.08536
In7 0.00056 0.00545 0.00802
In8 0.00000 -0.00366 -0.00149
```

### The stretched cell

Its vectors, as rows in Å, are:

```
 3.7809  -0.0084  -0.0429
 0.0143   4.7389  -0.0168
 0.4449   1.1430  27.2522
```

It returned this stress in GPa, positive in tension:

```
1.2120  0.0031  0.0140
0.0031  1.1570  0.0093
0.0140  0.0093  1.2169
```

So its pressure is -1.1956 GPa from the relaxed cell's 0.0002, at a volume +1.20% from it. The largest force left on an atom is 4.8 meV/Å. Its displaced cells returned these forces in eV/Å, with the shifts in Å:

```
at rest
Si1 -0.00006 0.00225 -0.00111
Si2 0.00006 -0.00225 0.00111
Si3 -0.00009 0.00072 0.00148
Si4 0.00009 -0.00072 -0.00148
Si5 -0.00007 0.00058 -0.00054
Si6 0.00007 -0.00058 0.00054
Si7 -0.00012 0.00304 -0.00375
Si8 0.00012 -0.00304 0.00375
Si9 0.00018 0.00129 0.00051
Si10 -0.00018 -0.00129 -0.00051
Si11 -0.00036 -0.00154 -0.00018
Si12 0.00036 0.00154 0.00018
Ni1 0.00007 -0.00052 -0.00083
Ni2 -0.00007 0.00052 0.00083
Ni3 -0.00001 -0.00016 -0.00061
Ni4 0.00047 -0.00002 -0.00060
Ni5 0.00017 -0.00039 -0.00191
Ni6 -0.00017 0.00039 0.00191
Ni7 0.00021 -0.00191 -0.00029
Ni8 -0.00021 0.00191 0.00029
Ni9 0.00001 0.00016 0.00061
Ni10 -0.00047 0.00002 0.00060
Ni11 0.00118 -0.00051 -0.00068
Ni12 -0.00118 0.00051 0.00068
In1 -0.00012 -0.00109 0.00009
In2 0.00012 0.00109 -0.00009
In3 0.00020 0.00123 0.00212
In4 -0.00020 -0.00123 -0.00212
In5 0.00034 -0.00429 0.00150
In6 -0.00020 -0.00033 -0.00105
In7 -0.00034 0.00429 -0.00150
In8 0.00020 0.00033 0.00105

Si1 moved by 0.01500 -0.00003 -0.00017
Si1 -0.19492 0.00290 0.00015
Si2 0.00004 -0.00225 0.00112
Si3 -0.00011 0.00071 0.00148
Si4 0.00477 -0.00074 -0.00160
Si5 0.00321 0.00054 -0.00059
Si6 0.00043 -0.00059 0.00054
Si7 -0.00015 0.00303 -0.00375
Si8 0.01959 -0.00316 0.00368
Si9 0.00118 0.00129 0.00055
Si10 -0.00018 -0.00129 -0.00052
Si11 -0.00031 -0.00153 -0.00018
Si12 0.00133 0.00154 0.00013
Ni1 0.03204 -0.00067 -0.00229
Ni2 -0.00001 0.00052 0.00081
Ni3 0.07824 0.00129 -0.00042
Ni4 0.05098 -0.00179 -0.00022
Ni5 0.00021 -0.00039 -0.00191
Ni6 0.00160 0.00039 0.00184
Ni7 0.00019 -0.00190 -0.00028
Ni8 0.00071 0.00193 0.00029
Ni9 0.00000 0.00017 0.00062
Ni10 -0.00038 0.00002 0.00059
Ni11 0.00175 -0.00053 -0.00072
Ni12 -0.00117 0.00051 0.00068
In1 -0.00003 -0.00108 0.00009
In2 0.00052 0.00108 -0.00011
In3 0.00020 0.00122 0.00212
In4 -0.00014 -0.00122 -0.00212
In5 0.00081 -0.00429 0.00149
In6 -0.00022 -0.00033 -0.00105
In7 -0.00036 0.00429 -0.00149
In8 0.00018 0.00033 0.00106

Si1 moved by -0.01500 0.00003 0.00017
Si1 0.19478 0.00113 -0.00379
Si2 0.00008 -0.00226 0.00111
Si3 -0.00007 0.00072 0.00148
Si4 -0.00459 -0.00068 -0.00149
Si5 -0.00335 0.00056 -0.00050
Si6 -0.00030 -0.00058 0.00053
Si7 -0.00009 0.00304 -0.00374
Si8 -0.01934 -0.00302 0.00408
Si9 -0.00082 0.00130 0.00057
Si10 -0.00018 -0.00128 -0.00051
Si11 -0.00040 -0.00155 -0.00018
Si12 -0.00061 0.00153 0.00019
Ni1 -0.03194 -0.00062 -0.00190
Ni2 -0.00012 0.00053 0.00084
Ni3 -0.07822 0.00200 0.00160
Ni4 -0.05002 -0.00104 0.00063
Ni5 0.00013 -0.00038 -0.00190
Ni6 -0.00195 0.00041 0.00185
Ni7 0.00022 -0.00190 -0.00030
Ni8 -0.00112 0.00193 0.00027
Ni9 0.00001 0.00015 0.00060
Ni10 -0.00056 0.00002 0.00060
Ni11 0.00061 -0.00051 -0.00071
Ni12 -0.00120 0.00050 0.00068
In1 -0.00021 -0.00109 0.00010
In2 -0.00028 0.00110 -0.00011
In3 0.00021 0.00125 0.00212
In4 -0.00027 -0.00125 -0.00212
In5 -0.00013 -0.00428 0.00152
In6 -0.00019 -0.00034 -0.00105
In7 -0.00032 0.00429 -0.00151
In8 0.00023 0.00033 0.00104

Si1 moved by 0.00005 0.01500 -0.00005
Si1 -0.00031 -0.08315 -0.03116
Si2 0.00007 -0.00221 0.00127
Si3 -0.00009 0.00074 0.00140
Si4 0.00013 0.01003 -0.00123
Si5 0.00002 0.00407 0.00622
Si6 0.00006 -0.00098 0.00011
Si7 -0.00012 0.00294 -0.00394
Si8 0.00025 0.01693 0.01222
Si9 0.00017 -0.00029 0.00077
Si10 -0.00017 -0.00127 -0.00053
Si11 -0.00035 -0.00139 -0.00043
Si12 0.00036 0.00138 0.00082
Ni1 0.00006 0.00211 -0.00223
Ni2 -0.00007 0.00045 0.00023
Ni3 0.00011 0.02823 0.01505
Ni4 0.00026 0.02422 -0.00868
Ni5 0.00018 -0.00025 -0.00087
Ni6 -0.00011 -0.00184 0.00860
Ni7 0.00019 -0.00192 -0.00001
Ni8 -0.00021 0.00174 0.00044
Ni9 0.00001 0.00021 0.00042
Ni10 -0.00048 -0.00017 0.00063
Ni11 0.00120 0.00000 -0.00010
Ni12 -0.00115 0.00053 0.00081
In1 -0.00011 0.00030 0.00055
In2 0.00012 -0.00035 0.00021
In3 0.00017 0.00127 0.00196
In4 -0.00020 -0.00117 -0.00238
In5 0.00034 -0.00433 0.00105
In6 -0.00021 -0.00032 -0.00113
In7 -0.00035 0.00426 -0.00140
In8 0.00022 0.00027 0.00129

Si1 moved by -0.00005 -0.01500 0.00005
Si1 0.00016 0.08767 0.02688
Si2 0.00006 -0.00231 0.00097
Si3 -0.00009 0.00070 0.00157
Si4 0.00005 -0.01147 -0.00197
Si5 -0.00015 -0.00296 -0.00741
Si6 0.00007 -0.00018 0.00098
Si7 -0.00012 0.00314 -0.00357
Si8 0.00000 -0.02279 -0.00376
Si9 0.00019 0.00282 0.00029
Si10 -0.00019 -0.00130 -0.00050
Si11 -0.00036 -0.00169 0.00007
Si12 0.00036 0.00179 -0.00048
Ni1 0.00008 -0.00324 0.00067
Ni2 -0.00007 0.00060 0.00141
Ni3 -0.00011 -0.02812 -0.01560
Ni4 0.00069 -0.02491 0.00818
Ni5 0.00016 -0.00053 -0.00296
Ni6 -0.00024 0.00272 -0.00490
Ni7 0.00022 -0.00189 -0.00055
Ni8 -0.00021 0.00210 0.00014
Ni9 0.00000 0.00011 0.00079
Ni10 -0.00047 0.00022 0.00057
Ni11 0.00117 -0.00102 -0.00121
Ni12 -0.00121 0.00048 0.00056
In1 -0.00013 -0.00247 -0.00037
In2 0.00012 0.00251 -0.00038
In3 0.00023 0.00120 0.00229
In4 -0.00020 -0.00129 -0.00187
In5 0.00034 -0.00425 0.00195
In6 -0.00019 -0.00035 -0.00098
In7 -0.00034 0.00432 -0.00161
In8 0.00018 0.00040 0.00081

Si1 moved by 0.00024 0.00063 0.01498
Si1 -0.00231 -0.03069 -0.08931
Si2 0.00007 -0.00210 0.00177
Si3 -0.00008 0.00090 0.00194
Si4 0.00007 0.00231 -0.00823
Si5 0.00020 0.00968 0.02177
Si6 0.00007 -0.00089 0.00020
Si7 -0.00012 0.00300 -0.00366
Si8 0.00032 0.00640 0.00983
Si9 0.00031 0.00125 0.01127
Si10 -0.00018 -0.00144 -0.00053
Si11 -0.00036 -0.00134 -0.00019
Si12 0.00038 0.00073 0.00192
Ni1 0.00058 0.00408 0.02091
Ni2 -0.00009 0.00058 -0.00040
Ni3 0.00049 0.01432 0.01250
Ni4 0.00099 -0.00687 0.01269
Ni5 0.00015 -0.00047 -0.00271
Ni6 -0.00016 0.00060 0.00041
Ni7 0.00021 -0.00198 -0.00039
Ni8 -0.00017 0.00068 0.00316
Ni9 0.00000 0.00013 0.00027
Ni10 -0.00047 -0.00014 0.00045
Ni11 0.00121 -0.00062 0.00024
Ni12 -0.00118 0.00050 0.00072
In1 -0.00010 0.00026 0.00180
In2 0.00016 0.00080 0.00295
In3 0.00021 0.00115 0.00182
In4 -0.00022 -0.00137 -0.00239
In5 0.00035 -0.00407 0.00230
In6 -0.00020 -0.00035 -0.00091
In7 -0.00033 0.00429 -0.00113
In8 0.00019 0.00070 0.00094

Si1 moved by -0.00024 -0.00063 -0.01498
Si1 0.00221 0.03508 0.08994
Si2 0.00005 -0.00242 0.00049
Si3 -0.00010 0.00054 0.00104
Si4 0.00011 -0.00380 0.00549
Si5 -0.00034 -0.00910 -0.02375
Si6 0.00006 -0.00026 0.00091
Si7 -0.00012 0.00307 -0.00385
Si8 -0.00008 -0.01190 -0.00228
Si9 0.00006 0.00125 -0.01009
Si10 -0.00018 -0.00114 -0.00052
Si11 -0.00036 -0.00173 -0.00017
Si12 0.00034 0.00232 -0.00161
Ni1 -0.00050 -0.00534 -0.02387
Ni2 -0.00005 0.00048 0.00201
Ni3 -0.00048 -0.01438 -0.01396
Ni4 -0.00003 0.00671 -0.01392
Ni5 0.00019 -0.00029 -0.00114
Ni6 -0.00020 0.00056 0.00260
Ni7 0.00021 -0.00183 -0.00017
Ni8 -0.00023 0.00312 -0.00238
Ni9 0.00001 0.00020 0.00094
Ni10 -0.00047 0.00018 0.00073
Ni11 0.00116 -0.00040 -0.00156
Ni12 -0.00118 0.00051 0.00065
In1 -0.00015 -0.00247 -0.00165
In2 0.00008 0.00139 -0.00322
In3 0.00020 0.00132 0.00242
In4 -0.00019 -0.00110 -0.00185
In5 0.00033 -0.00452 0.00066
In6 -0.00020 -0.00031 -0.00118
In7 -0.00035 0.00428 -0.00186
In8 0.00021 -0.00002 0.00116

Si3 moved by 0.01500 -0.00003 -0.00017
Si1 -0.00008 0.00226 -0.00110
Si2 0.00474 -0.00223 0.00114
Si3 -0.10814 0.00084 0.00037
Si4 0.00004 -0.00071 -0.00148
Si5 -0.00034 0.00059 -0.00055
Si6 0.03686 -0.00176 0.00088
Si7 0.00092 0.00303 -0.00376
Si8 0.00015 -0.00304 0.00374
Si9 0.00015 0.00129 0.00052
Si10 -0.00005 -0.00129 -0.00047
Si11 -0.00029 -0.00154 -0.00017
Si12 0.00034 0.00154 0.00017
Ni1 0.00006 -0.00051 -0.00082
Ni2 -0.00639 0.00071 0.00095
Ni3 -0.00008 -0.00017 -0.00062
Ni4 0.00049 -0.00002 -0.00059
Ni5 0.05809 0.00047 -0.00136
Ni6 0.00043 0.00038 0.00190
Ni7 0.00206 -0.00191 -0.00028
Ni8 -0.00018 0.00190 0.00029
Ni9 0.00180 0.00014 0.00074
Ni10 0.00682 0.00002 0.00058
Ni11 0.00115 -0.00051 -0.00067
Ni12 -0.00135 0.00051 0.00067
In1 0.00218 -0.00106 0.00001
In2 0.00082 0.00107 -0.00008
In3 0.00017 0.00122 0.00212
In4 -0.00018 -0.00122 -0.00212
In5 0.00033 -0.00429 0.00149
In6 -0.00017 -0.00034 -0.00105
In7 -0.00056 0.00430 -0.00150
In8 0.00020 0.00033 0.00105

Si3 moved by -0.01500 0.00003 0.00017
Si1 -0.00004 0.00225 -0.00111
Si2 -0.00462 -0.00223 0.00119
Si3 0.10790 -0.00019 -0.00206
Si4 0.00014 -0.00072 -0.00148
Si5 0.00021 0.00057 -0.00052
Si6 -0.03671 -0.00114 0.00147
Si7 -0.00116 0.00304 -0.00375
Si8 0.00009 -0.00303 0.00375
Si9 0.00020 0.00129 0.00051
Si10 -0.00030 -0.00130 -0.00048
Si11 -0.00043 -0.00155 -0.00019
Si12 0.00037 0.00154 0.00018
Ni1 0.00008 -0.00052 -0.00084
Ni2 0.00626 0.00063 0.00078
Ni3 0.00007 -0.00016 -0.00061
Ni4 0.00045 -0.00002 -0.00060
Ni5 -0.05771 0.00091 0.00014
Ni6 -0.00078 0.00039 0.00191
Ni7 -0.00164 -0.00190 -0.00023
Ni8 -0.00023 0.00191 0.00029
Ni9 -0.00178 0.00012 0.00083
Ni10 -0.00776 0.00007 0.00078
Ni11 0.00122 -0.00051 -0.00069
Ni12 -0.00101 0.00051 0.00069
In1 -0.00243 -0.00104 0.00010
In2 -0.00058 0.00108 -0.00006
In3 0.00024 0.00125 0.00212
In4 -0.00023 -0.00125 -0.00214
In5 0.00035 -0.00429 0.00152
In6 -0.00024 -0.00031 -0.00104
In7 -0.00012 0.00427 -0.00151
In8 0.00020 0.00033 0.00105

Si3 moved by 0.00005 0.01500 -0.00005
Si1 -0.00006 0.00228 -0.00092
Si2 0.00010 0.00854 0.00370
Si3 -0.00023 -0.16569 0.00549
Si4 0.00009 -0.00080 -0.00148
Si5 -0.00005 0.00077 0.00061
Si6 -0.00029 0.02158 -0.01784
Si7 -0.00012 0.00118 -0.00348
Si8 0.00012 -0.00300 0.00380
Si9 0.00018 0.00123 0.00040
Si10 -0.00019 0.00248 -0.00249
Si11 -0.00036 -0.00163 -0.00009
Si12 0.00035 0.00146 0.00029
Ni1 0.00006 -0.00032 -0.00044
Ni2 0.00018 0.07849 0.00160
Ni3 0.00000 -0.00025 -0.00049
Ni4 0.00047 0.00019 -0.00075
Ni5 0.00040 0.02154 0.01892
Ni6 -0.00018 0.00064 0.00148
Ni7 0.00022 -0.00050 0.00001
Ni8 -0.00021 0.00194 0.00038
Ni9 -0.00022 0.01203 -0.02178
Ni10 -0.00032 0.01164 0.01101
Ni11 0.00119 -0.00048 -0.00075
Ni12 -0.00118 0.00043 0.00093
In1 -0.00009 0.00520 0.00147
In2 0.00013 0.00082 0.00056
In3 0.00021 0.00125 0.00226
In4 -0.00020 -0.00124 -0.00220
In5 0.00034 -0.00425 0.00148
In6 -0.00022 -0.00036 -0.00112
In7 -0.00033 0.00455 -0.00157
In8 0.00021 0.00027 0.00101

Si3 moved by -0.00005 -0.01500 0.00005
Si1 -0.00006 0.00224 -0.00127
Si2 0.00002 -0.01297 -0.00156
Si3 0.00004 0.16897 -0.00307
Si4 0.00009 -0.00063 -0.00148
Si5 -0.00008 0.00037 -0.00168
Si6 0.00043 -0.02294 0.01947
Si7 -0.00012 0.00483 -0.00395
Si8 0.00012 -0.00307 0.00368
Si9 0.00018 0.00134 0.00063
Si10 -0.00017 -0.00505 0.00141
Si11 -0.00035 -0.00148 -0.00028
Si12 0.00036 0.00162 0.00007
Ni1 0.00007 -0.00071 -0.00124
Ni2 -0.00031 -0.07897 0.00079
Ni3 -0.00001 -0.00008 -0.00074
Ni4 0.00047 -0.00023 -0.00043
Ni5 -0.00004 -0.02215 -0.02207
Ni6 -0.00017 0.00011 0.00235
Ni7 0.00020 -0.00331 -0.00053
Ni8 -0.00020 0.00187 0.00020
Ni9 0.00022 -0.01170 0.02219
Ni10 -0.00063 -0.01185 -0.01055
Ni11 0.00118 -0.00053 -0.00062
Ni12 -0.00118 0.00058 0.00045
In1 -0.00015 -0.00741 -0.00117
In2 0.00011 0.00137 -0.00074
In3 0.00020 0.00122 0.00199
In4 -0.00020 -0.00123 -0.00205
In5 0.00035 -0.00433 0.00153
In6 -0.00018 -0.00031 -0.00098
In7 -0.00035 0.00402 -0.00145
In8 0.00019 0.00040 0.00109

Si3 moved by 0.00024 0.00063 0.01498
Si1 -0.00006 0.00217 -0.00065
Si2 0.00001 -0.00144 -0.00555
Si3 -0.00230 -0.00299 -0.14361
Si4 0.00009 -0.00072 -0.00141
Si5 -0.00003 0.00093 0.00218
Si6 0.00051 -0.01352 0.01453
Si7 0.00001 0.00332 0.00700
Si8 0.00012 -0.00319 0.00382
Si9 0.00018 0.00124 0.00044
Si10 -0.00006 -0.00307 0.01024
Si11 -0.00035 -0.00086 0.00083
Si12 0.00036 0.00166 0.00016
Ni1 0.00006 -0.00118 -0.00140
Ni2 -0.00002 0.00417 0.00814
Ni3 -0.00001 -0.00008 -0.00060
Ni4 0.00047 0.00007 -0.00124
Ni5 0.00075 0.01953 0.02581
Ni6 -0.00019 0.00066 0.00069
Ni7 0.00021 -0.00202 0.00108
Ni8 -0.00019 0.00188 0.00034
Ni9 0.00043 -0.01742 0.04362
Ni10 -0.00014 0.01015 0.02177
Ni11 0.00117 -0.00059 -0.00076
Ni12 -0.00118 0.00089 -0.00005
In1 -0.00002 0.00062 0.00864
In2 0.00019 -0.00009 0.00548
In3 0.00021 0.00145 0.00194
In4 -0.00019 -0.00132 -0.00214
In5 0.00036 -0.00436 0.00172
In6 -0.00021 -0.00035 -0.00096
In7 -0.00034 0.00404 -0.00125
In8 0.00018 0.00041 0.00118

Si3 moved by -0.00024 -0.00063 -0.01498
Si1 -0.00007 0.00234 -0.00157
Si2 0.00012 -0.00304 0.00797
Si3 0.00212 0.00351 0.15156
Si4 0.00009 -0.00071 -0.00156
Si5 -0.00010 0.00023 -0.00322
Si6 -0.00036 0.01198 -0.01357
Si7 -0.00026 0.00275 -0.01461
Si8 0.00012 -0.00289 0.00367
Si9 0.00018 0.00134 0.00059
Si10 -0.00030 0.00050 -0.01156
Si11 -0.00037 -0.00221 -0.00118
Si12 0.00035 0.00142 0.00020
Ni1 0.00008 0.00012 -0.00018
Ni2 -0.00012 -0.00299 -0.00685
Ni3 0.00000 -0.00026 -0.00062
Ni4 0.00047 -0.00011 0.00005
Ni5 -0.00037 -0.01964 -0.02922
Ni6 -0.00016 0.00011 0.00312
Ni7 0.00020 -0.00181 -0.00169
Ni8 -0.00022 0.00193 0.00024
Ni9 -0.00044 0.01960 -0.04543
Ni10 -0.00083 -0.01152 -0.02261
Ni11 0.00120 -0.00042 -0.00060
Ni12 -0.00118 0.00011 0.00143
In1 -0.00022 -0.00270 -0.00838
In2 0.00006 0.00223 -0.00551
In3 0.00020 0.00101 0.00230
In4 -0.00021 -0.00114 -0.00210
In5 0.00033 -0.00422 0.00128
In6 -0.00019 -0.00032 -0.00115
In7 -0.00034 0.00454 -0.00172
In8 0.00022 0.00026 0.00091

Si5 moved by 0.01500 -0.00003 -0.00017
Si1 0.00322 0.00226 -0.00118
Si2 0.00043 -0.00226 0.00111
Si3 -0.00037 0.00072 0.00149
Si4 0.03689 -0.00180 -0.00113
Si5 -0.13631 0.00001 -0.00084
Si6 0.00324 -0.00060 0.00051
Si7 -0.00012 0.00304 -0.00375
Si8 0.00138 -0.00306 0.00369
Si9 0.00011 0.00128 0.00051
Si10 -0.00014 -0.00129 -0.00053
Si11 -0.00030 -0.00154 -0.00018
Si12 0.00008 0.00154 0.00017
Ni1 0.07910 0.00064 -0.00046
Ni2 0.00096 0.00051 0.00077
Ni3 -0.00214 -0.00013 -0.00058
Ni4 0.00191 0.00000 -0.00060
Ni5 -0.00103 -0.00039 -0.00192
Ni6 -0.00227 0.00062 0.00196
Ni7 0.00028 -0.00191 -0.00028
Ni8 -0.00018 0.00190 0.00031
Ni9 0.00011 0.00017 0.00061
Ni10 -0.00022 0.00002 0.00059
Ni11 0.00160 -0.00050 -0.00067
Ni12 -0.00116 0.00051 0.00069
In1 -0.00260 -0.00104 0.00029
In2 0.01739 0.00128 -0.00058
In3 0.00021 0.00123 0.00212
In4 -0.00017 -0.00123 -0.00213
In5 0.00055 -0.00428 0.00149
In6 -0.00020 -0.00034 -0.00105
In7 -0.00040 0.00429 -0.00150
In8 0.00015 0.00034 0.00105

Si5 moved by -0.01500 0.00003 0.00017
Si1 -0.00334 0.00227 -0.00105
Si2 -0.00030 -0.00226 0.00111
Si3 0.00019 0.00072 0.00148
Si4 -0.03669 -0.00118 -0.00057
Si5 0.13614 -0.00133 -0.00376
Si6 -0.00311 -0.00055 0.00054
Si7 -0.00013 0.00304 -0.00374
Si8 -0.00113 -0.00304 0.00374
Si9 0.00025 0.00128 0.00051
Si10 -0.00022 -0.00128 -0.00050
Si11 -0.00041 -0.00155 -0.00017
Si12 0.00064 0.00154 0.00017
Ni1 -0.07894 0.00131 0.00164
Ni2 -0.00110 0.00052 0.00085
Ni3 0.00213 -0.00016 -0.00063
Ni4 -0.00097 0.00001 -0.00061
Ni5 0.00137 -0.00040 -0.00194
Ni6 0.00192 0.00052 0.00186
Ni7 0.00013 -0.00191 -0.00031
Ni8 -0.00023 0.00191 0.00032
Ni9 -0.00009 0.00015 0.00060
Ni10 -0.00073 0.00002 0.00060
Ni11 0.00077 -0.00051 -0.00068
Ni12 -0.00121 0.00050 0.00067
In1 0.00236 -0.00112 0.00017
In2 -0.01716 0.00147 -0.00031
In3 0.00020 0.00123 0.00212
In4 -0.00023 -0.00124 -0.00212
In5 0.00014 -0.00428 0.00150
In6 -0.00020 -0.00033 -0.00106
In7 -0.00028 0.00429 -0.00150
In8 0.00025 0.00033 0.00104

Si5 moved by 0.00005 0.01500 -0.00005
Si1 0.00005 0.00568 0.00816
Si2 0.00005 -0.00266 0.00080
Si3 -0.00008 0.00091 0.00182
Si4 -0.00021 0.02152 -0.01490
Si5 -0.00040 -0.16808 -0.01905
Si6 0.00004 0.00094 -0.00083
Si7 -0.00012 0.00298 -0.00375
Si8 0.00011 -0.00328 0.00303
Si9 0.00018 0.00126 0.00118
Si10 -0.00018 -0.00120 -0.00027
Si11 -0.00036 -0.00149 -0.00013
Si12 0.00038 0.00193 0.00031
Ni1 0.00031 0.02898 0.02248
Ni2 -0.00006 0.00126 0.00086
Ni3 0.00003 0.00201 0.00155
Ni4 0.00047 0.00152 -0.00084
Ni5 0.00018 -0.00093 -0.00205
Ni6 0.00002 0.09024 -0.00409
Ni7 0.00020 -0.00197 -0.00076
Ni8 -0.00022 0.00164 -0.00035
Ni9 0.00001 0.00027 0.00040
Ni10 -0.00047 -0.00005 0.00069
Ni11 0.00117 -0.00044 -0.00089
Ni12 -0.00118 0.00051 0.00082
In1 0.00013 0.00440 0.01983
In2 -0.00004 0.01422 -0.01397
In3 0.00019 0.00124 0.00204
In4 -0.00021 -0.00120 -0.00214
In5 0.00034 -0.00447 0.00156
In6 -0.00021 -0.00037 -0.00105
In7 -0.00034 0.00427 -0.00147
In8 0.00021 0.00036 0.00099

Si5 moved by -0.00005 -0.01500 0.00005
Si1 -0.00018 -0.00136 -0.01016
Si2 0.00007 -0.00186 0.00141
Si3 -0.00010 0.00053 0.00116
Si4 0.00040 -0.02304 0.01258
Si5 0.00026 0.17212 0.01703
Si6 0.00009 -0.00210 0.00186
Si7 -0.00012 0.00310 -0.00373
Si8 0.00013 -0.00274 0.00446
Si9 0.00018 0.00129 -0.00011
Si10 -0.00018 -0.00137 -0.00075
Si11 -0.00036 -0.00160 -0.00023
Si12 0.00034 0.00116 0.00004
Ni1 -0.00017 -0.02984 -0.02345
Ni2 -0.00007 -0.00022 0.00074
Ni3 -0.00004 -0.00229 -0.00269
Ni4 0.00047 -0.00158 -0.00038
Ni5 0.00017 0.00016 -0.00172
Ni6 -0.00038 -0.09242 0.00809
Ni7 0.00021 -0.00184 0.00017
Ni8 -0.00020 0.00218 0.00091
Ni9 0.00001 0.00006 0.00082
Ni10 -0.00047 0.00009 0.00049
Ni11 0.00119 -0.00058 -0.00047
Ni12 -0.00119 0.00050 0.00054
In1 -0.00038 -0.00640 -0.02008
In2 0.00028 -0.01209 0.01340
In3 0.00021 0.00123 0.00221
In4 -0.00020 -0.00126 -0.00211
In5 0.00034 -0.00411 0.00144
In6 -0.00020 -0.00030 -0.00105
In7 -0.00034 0.00430 -0.00154
In8 0.00020 0.00030 0.00112

Si5 moved by 0.00024 0.00063 0.01498
Si1 0.00023 0.00961 0.02219
Si2 0.00007 -0.00272 0.00077
Si3 -0.00007 0.00189 0.00417
Si4 0.00051 -0.01869 0.01268
Si5 -0.00206 -0.02500 -0.10548
Si6 0.00016 -0.00183 0.00619
Si7 -0.00012 0.00316 -0.00396
Si8 0.00015 -0.00256 0.00515
Si9 0.00019 0.00159 0.00165
Si10 -0.00017 -0.00134 -0.00021
Si11 -0.00037 -0.00138 -0.00052
Si12 0.00035 0.00153 -0.00075
Ni1 0.00063 0.01894 0.01905
Ni2 -0.00009 0.00042 -0.00152
Ni3 -0.00002 0.00079 -0.00267
Ni4 0.00053 0.00111 0.00595
Ni5 0.00006 -0.00113 -0.01012
Ni6 -0.00019 0.01222 -0.00079
Ni7 0.00020 -0.00222 -0.00028
Ni8 -0.00020 0.00049 0.00206
Ni9 0.00000 0.00043 0.00037
Ni10 -0.00047 -0.00010 0.00123
Ni11 0.00116 -0.00042 -0.00149
Ni12 -0.00118 0.00051 0.00040
In1 0.00033 0.01585 0.03627
In2 0.00035 -0.01075 0.00981
In3 0.00021 0.00102 0.00220
In4 -0.00021 -0.00112 -0.00177
In5 0.00034 -0.00469 0.00105
In6 -0.00020 -0.00041 -0.00120
In7 -0.00034 0.00426 -0.00153
In8 0.00020 0.00058 0.00110

Si5 moved by -0.00024 -0.00063 -0.01498
Si1 -0.00034 -0.00449 -0.02352
Si2 0.00006 -0.00181 0.00146
Si3 -0.00011 -0.00043 -0.00115
Si4 -0.00032 0.01662 -0.01584
Si5 0.00192 0.02608 0.10631
Si6 -0.00003 0.00069 -0.00525
Si7 -0.00013 0.00292 -0.00352
Si8 0.00009 -0.00357 0.00240
Si9 0.00017 0.00099 -0.00062
Si10 -0.00019 -0.00124 -0.00081
Si11 -0.00035 -0.00170 0.00016
Si12 0.00036 0.00155 0.00110
Ni1 -0.00047 -0.01937 -0.02056
Ni2 -0.00004 0.00060 0.00312
Ni3 0.00001 -0.00114 0.00156
Ni4 0.00041 -0.00114 -0.00718
Ni5 0.00029 0.00035 0.00622
Ni6 -0.00016 -0.01104 0.00440
Ni7 0.00022 -0.00159 -0.00034
Ni8 -0.00021 0.00333 -0.00148
Ni9 0.00001 -0.00008 0.00085
Ni10 -0.00048 0.00012 -0.00005
Ni11 0.00120 -0.00059 0.00010
Ni12 -0.00119 0.00050 0.00095
In1 -0.00060 -0.01924 -0.03832
In2 -0.00012 0.01331 -0.01016
In3 0.00020 0.00145 0.00205
In4 -0.00020 -0.00136 -0.00247
In5 0.00034 -0.00390 0.00193
In6 -0.00020 -0.00026 -0.00090
In7 -0.00035 0.00432 -0.00147
In8 0.00020 0.00010 0.00100

Si7 moved by 0.01500 -0.00003 -0.00017
Si1 -0.00009 0.00226 -0.00111
Si2 0.01953 -0.00237 0.00102
Si3 0.00095 0.00072 0.00151
Si4 0.00012 -0.00072 -0.00148
Si5 -0.00006 0.00058 -0.00053
Si6 0.00132 -0.00059 0.00051
Si7 -0.19542 0.00367 -0.00258
Si8 0.00001 -0.00304 0.00375
Si9 0.00024 0.00128 0.00051
Si10 0.00424 -0.00132 -0.00064
Si11 0.00316 -0.00155 -0.00025
Si12 0.00031 0.00155 0.00019
Ni1 0.00008 -0.00053 -0.00083
Ni2 0.00066 0.00054 0.00080
Ni3 0.00001 -0.00016 -0.00060
Ni4 0.00052 -0.00002 -0.00060
Ni5 0.00100 -0.00040 -0.00194
Ni6 -0.00022 0.00038 0.00190
Ni7 0.03909 -0.00207 -0.00175
Ni8 -0.00015 0.00190 0.00029
Ni9 0.07491 0.00160 0.00083
Ni10 0.04700 -0.00169 0.00103
Ni11 0.00121 -0.00050 -0.00069
Ni12 0.00026 0.00049 0.00067
In1 0.00039 -0.00109 0.00009
In2 0.00004 0.00109 -0.00008
In3 0.00042 0.00124 0.00212
In4 -0.00024 -0.00125 -0.00213
In5 0.00039 -0.00428 0.00153
In6 -0.00003 -0.00032 -0.00105
In7 0.00017 0.00426 -0.00153
In8 0.00018 0.00033 0.00104

Si7 moved by -0.01500 0.00003 0.00017
Si1 -0.00003 0.00225 -0.00111
Si2 -0.01940 -0.00222 0.00143
Si3 -0.00113 0.00072 0.00153
Si4 0.00006 -0.00072 -0.00148
Si5 -0.00007 0.00058 -0.00054
Si6 -0.00119 -0.00058 0.00052
Si7 0.19517 0.00198 -0.00618
Si8 0.00023 -0.00303 0.00375
Si9 0.00012 0.00130 0.00052
Si10 -0.00460 -0.00125 -0.00049
Si11 -0.00387 -0.00160 -0.00012
Si12 0.00041 0.00153 0.00017
Ni1 0.00006 -0.00052 -0.00082
Ni2 -0.00079 0.00055 0.00084
Ni3 -0.00003 -0.00017 -0.00062
Ni4 0.00042 -0.00002 -0.00059
Ni5 -0.00065 -0.00040 -0.00191
Ni6 -0.00013 0.00038 0.00191
Ni7 -0.03872 -0.00203 -0.00161
Ni8 -0.00026 0.00191 0.00029
Ni9 -0.07486 0.00221 0.00274
Ni10 -0.04792 -0.00091 0.00180
Ni11 0.00115 -0.00051 -0.00068
Ni12 -0.00263 0.00051 0.00065
In1 -0.00063 -0.00108 0.00009
In2 0.00021 0.00109 -0.00008
In3 -0.00002 0.00122 0.00213
In4 -0.00017 -0.00122 -0.00211
In5 0.00029 -0.00430 0.00147
In6 -0.00037 -0.00034 -0.00104
In7 -0.00086 0.00432 -0.00152
In8 0.00023 0.00033 0.00106

Si7 moved by 0.00005 0.01500 -0.00005
Si1 -0.00007 0.00215 -0.00115
Si2 0.00019 0.01771 0.00989
Si3 -0.00009 -0.00114 0.00181
Si4 0.00008 -0.00068 -0.00163
Si5 -0.00006 0.00052 -0.00042
Si6 0.00007 -0.00079 0.00103
Si7 -0.00035 -0.07979 -0.02914
Si8 0.00012 -0.00286 0.00394
Si9 0.00017 0.00123 0.00052
Si10 -0.00011 0.00895 0.00006
Si11 -0.00028 0.00189 0.00571
Si12 0.00036 0.00137 0.00033
Ni1 0.00006 -0.00045 -0.00070
Ni2 -0.00006 0.00013 0.00115
Ni3 -0.00001 -0.00034 -0.00062
Ni4 0.00048 0.00022 -0.00067
Ni5 0.00018 0.00015 -0.00179
Ni6 -0.00017 0.00036 0.00215
Ni7 0.00023 0.00075 -0.00081
Ni8 -0.00019 0.00191 0.00039
Ni9 0.00019 0.02714 0.01712
Ni10 -0.00071 0.02289 -0.00772
Ni11 0.00113 -0.00049 -0.00089
Ni12 -0.00121 -0.00065 0.00109
In1 -0.00013 -0.00071 -0.00047
In2 0.00012 0.00069 -0.00013
In3 0.00018 0.00124 0.00236
In4 -0.00015 -0.00149 -0.00213
In5 0.00033 -0.00418 0.00154
In6 -0.00018 0.00015 -0.00022
In7 -0.00034 0.00374 -0.00176
In8 0.00021 0.00041 0.00115

Si7 moved by -0.00005 -0.01500 0.00005
Si1 -0.00006 0.00236 -0.00109
Si2 -0.00006 -0.02202 -0.00672
Si3 -0.00009 0.00251 0.00116
Si4 0.00010 -0.00075 -0.00134
Si5 -0.00007 0.00063 -0.00066
Si6 0.00006 -0.00026 0.00001
Si7 0.00008 0.08585 0.01968
Si8 0.00012 -0.00321 0.00357
Si9 0.00019 0.00135 0.00051
Si10 -0.00025 -0.01155 -0.00131
Si11 -0.00044 -0.00502 -0.00617
Si12 0.00036 0.00171 0.00003
Ni1 0.00007 -0.00059 -0.00094
Ni2 -0.00008 0.00093 0.00051
Ni3 0.00000 0.00001 -0.00060
Ni4 0.00046 -0.00026 -0.00052
Ni5 0.00017 -0.00092 -0.00197
Ni6 -0.00018 0.00042 0.00168
Ni7 0.00019 -0.00464 0.00037
Ni8 -0.00022 0.00190 0.00018
Ni9 -0.00016 -0.02643 -0.01525
Ni10 -0.00022 -0.02346 0.00960
Ni11 0.00124 -0.00052 -0.00048
Ni12 -0.00115 0.00181 0.00004
In1 -0.00012 -0.00146 0.00065
In2 0.00012 0.00149 -0.00003
In3 0.00023 0.00122 0.00189
In4 -0.00026 -0.00098 -0.00212
In5 0.00035 -0.00440 0.00148
In6 -0.00023 -0.00082 -0.00186
In7 -0.00034 0.00484 -0.00124
In8 0.00019 0.00026 0.00095

Si7 moved by 0.00024 0.00063 0.01498
Si1 -0.00007 0.00207 -0.00103
Si2 0.00027 0.00683 0.00720
Si3 0.00005 0.00087 0.01236
Si4 0.00009 -0.00066 -0.00142
Si5 -0.00007 0.00056 -0.00076
Si6 0.00008 -0.00130 0.00193
Si7 -0.00261 -0.02533 -0.09866
Si8 0.00012 -0.00285 0.00354
Si9 0.00016 0.00141 0.00065
Si10 -0.00016 0.00136 -0.00651
Si11 -0.00016 0.00643 0.02072
Si12 0.00036 0.00137 0.00015
Ni1 0.00006 -0.00055 -0.00132
Ni2 -0.00001 -0.00051 0.00324
Ni3 -0.00002 -0.00009 -0.00060
Ni4 0.00047 -0.00010 -0.00030
Ni5 0.00019 -0.00067 -0.00125
Ni6 -0.00017 0.00022 0.00182
Ni7 0.00085 0.00367 0.02208
Ni8 -0.00017 0.00205 0.00028
Ni9 0.00051 0.01412 0.01371
Ni10 0.00002 -0.00735 0.01347
Ni11 0.00111 -0.00062 -0.00086
Ni12 -0.00100 -0.00203 0.00707
In1 -0.00012 -0.00091 0.00038
In2 0.00012 0.00134 -0.00005
In3 0.00018 0.00088 0.00149
In4 -0.00014 -0.00082 -0.00112
In5 0.00035 -0.00445 0.00110
In6 -0.00015 -0.00032 -0.00033
In7 -0.00030 0.00467 0.00133
In8 0.00018 0.00070 0.00169

Si7 moved by -0.00024 -0.00063 -0.01498
Si1 -0.00006 0.00245 -0.00123
Si2 -0.00014 -0.01084 -0.00494
Si3 -0.00023 0.00048 -0.00927
Si4 0.00009 -0.00077 -0.00155
Si5 -0.00006 0.00059 -0.00033
Si6 0.00005 0.00014 -0.00092
Si7 0.00241 0.03106 0.09435
Si8 0.00013 -0.00323 0.00394
Si9 0.00020 0.00117 0.00038
Si10 -0.00019 -0.00399 0.00575
Si11 -0.00057 -0.01003 -0.02197
Si12 0.00035 0.00170 0.00021
Ni1 0.00007 -0.00050 -0.00030
Ni2 -0.00012 0.00151 -0.00135
Ni3 0.00001 -0.00024 -0.00062
Ni4 0.00048 0.00005 -0.00087
Ni5 0.00016 -0.00010 -0.00249
Ni6 -0.00018 0.00057 0.00203
Ni7 -0.00050 -0.00769 -0.02399
Ni8 -0.00024 0.00176 0.00029
Ni9 -0.00048 -0.01355 -0.01272
Ni10 -0.00095 0.00727 -0.01234
Ni11 0.00125 -0.00039 -0.00050
Ni12 -0.00137 0.00367 -0.00688
In1 -0.00013 -0.00127 -0.00025
In2 0.00013 0.00084 -0.00011
In3 0.00023 0.00158 0.00273
In4 -0.00026 -0.00163 -0.00314
In5 0.00033 -0.00413 0.00191
In6 -0.00025 -0.00036 -0.00178
In7 -0.00038 0.00392 -0.00444
In8 0.00023 -0.00003 0.00041

Si9 moved by 0.01500 -0.00003 -0.00017
Si1 0.00094 0.00225 -0.00113
Si2 0.00007 -0.00225 0.00111
Si3 -0.00012 0.00071 0.00147
Si4 0.00022 -0.00072 -0.00144
Si5 -0.00013 0.00057 -0.00054
Si6 0.00011 -0.00057 0.00054
Si7 -0.00006 0.00303 -0.00376
Si8 0.00455 -0.00298 0.00379
Si9 -0.12463 0.00106 -0.00046
Si10 -0.00026 -0.00128 -0.00052
Si11 -0.00023 -0.00155 -0.00019
Si12 0.03579 0.00043 0.00052
Ni1 0.00191 -0.00052 -0.00082
Ni2 -0.00009 0.00052 0.00083
Ni3 0.00134 -0.00020 -0.00053
Ni4 0.00714 -0.00001 -0.00063
Ni5 0.00020 -0.00039 -0.00191
Ni6 -0.00037 0.00039 0.00191
Ni7 0.00018 -0.00189 -0.00024
Ni8 -0.00577 0.00214 0.00033
Ni9 0.00004 0.00016 0.00061
Ni10 -0.00051 0.00003 0.00061
Ni11 0.07851 0.00054 -0.00017
Ni12 -0.00120 0.00051 0.00071
In1 -0.00013 -0.00109 0.00009
In2 -0.00004 0.00109 -0.00009
In3 0.00018 0.00122 0.00217
In4 -0.00057 -0.00123 -0.00217
In5 0.00342 -0.00422 0.00140
In6 -0.00018 -0.00029 -0.00107
In7 -0.00029 0.00428 -0.00152
In8 0.00000 0.00029 0.00110

Si9 moved by -0.01500 0.00003 0.00017
Si1 -0.00106 0.00227 -0.00111
Si2 0.00006 -0.00226 0.00111
Si3 -0.00007 0.00072 0.00148
Si4 -0.00003 -0.00073 -0.00144
Si5 0.00000 0.00058 -0.00054
Si6 0.00002 -0.00057 0.00054
Si7 -0.00018 0.00304 -0.00373
Si8 -0.00430 -0.00304 0.00378
Si9 0.12492 0.00003 -0.00336
Si10 -0.00010 -0.00129 -0.00051
Si11 -0.00049 -0.00153 -0.00017
Si12 -0.03506 0.00099 0.00112
Ni1 -0.00178 -0.00052 -0.00076
Ni2 -0.00004 0.00052 0.00082
Ni3 -0.00135 -0.00019 -0.00042
Ni4 -0.00620 0.00001 -0.00041
Ni5 0.00015 -0.00039 -0.00191
Ni6 0.00002 0.00038 0.00189
Ni7 0.00024 -0.00192 -0.00034
Ni8 0.00536 0.00204 0.00032
Ni9 -0.00003 0.00017 0.00061
Ni10 -0.00043 0.00002 0.00058
Ni11 -0.07611 0.00116 0.00170
Ni12 -0.00116 0.00050 0.00066
In1 -0.00011 -0.00109 0.00009
In2 0.00028 0.00108 -0.00009
In3 0.00022 0.00124 0.00208
In4 0.00016 -0.00123 -0.00207
In5 -0.00274 -0.00430 0.00157
In6 -0.00023 -0.00037 -0.00103
In7 -0.00039 0.00430 -0.00149
In8 0.00040 0.00036 0.00102

Si9 moved by 0.00005 0.01500 -0.00005
Si1 -0.00007 0.00068 -0.00103
Si2 0.00006 -0.00224 0.00095
Si3 -0.00009 0.00066 0.00143
Si4 0.00008 0.00305 -0.00348
Si5 -0.00007 0.00055 -0.00024
Si6 0.00006 -0.00049 0.00048
Si7 -0.00013 0.00298 -0.00362
Si8 0.00015 0.00725 0.00597
Si9 -0.00004 -0.16949 0.00363
Si10 -0.00017 -0.00124 -0.00043
Si11 -0.00038 -0.00156 -0.00031
Si12 0.00006 0.02222 -0.01832
Ni1 0.00008 0.00086 -0.00025
Ni2 -0.00007 0.00060 0.00096
Ni3 -0.00021 0.01140 -0.02242
Ni4 0.00059 0.01025 0.00759
Ni5 0.00017 -0.00038 -0.00193
Ni6 -0.00018 0.00005 0.00172
Ni7 0.00019 -0.00196 -0.00026
Ni8 0.00005 0.08298 -0.00023
Ni9 0.00000 0.00015 0.00059
Ni10 -0.00047 0.00003 0.00060
Ni11 0.00150 0.02748 0.02531
Ni12 -0.00118 0.00055 0.00057
In1 -0.00012 -0.00114 0.00003
In2 0.00012 0.00131 -0.00022
In3 0.00018 0.00123 0.00239
In4 -0.00018 -0.00111 -0.00157
In5 0.00034 0.00099 0.00311
In6 -0.00017 -0.00034 -0.00111
In7 -0.00037 0.00432 -0.00149
In8 0.00025 0.00036 0.00160

Si9 moved by -0.00005 -0.01500 0.00005
Si1 -0.00006 0.00378 -0.00109
Si2 0.00007 -0.00227 0.00126
Si3 -0.00009 0.00077 0.00153
Si4 0.00010 -0.00448 0.00049
Si5 -0.00007 0.00058 -0.00083
Si6 0.00007 -0.00066 0.00059
Si7 -0.00011 0.00310 -0.00386
Si8 0.00009 -0.01326 0.00143
Si9 0.00039 0.17461 -0.00326
Si10 -0.00018 -0.00134 -0.00059
Si11 -0.00034 -0.00152 -0.00004
Si12 0.00066 -0.01935 0.01924
Ni1 0.00005 -0.00190 -0.00136
Ni2 -0.00007 0.00044 0.00069
Ni3 0.00019 -0.01174 0.02041
Ni4 0.00035 -0.01050 -0.00943
Ni5 0.00018 -0.00039 -0.00188
Ni6 -0.00017 0.00072 0.00210
Ni7 0.00023 -0.00185 -0.00032
Ni8 -0.00047 -0.08144 0.00148
Ni9 0.00001 0.00017 0.00063
Ni10 -0.00047 0.00001 0.00060
Ni11 0.00088 -0.02830 -0.02592
Ni12 -0.00118 0.00046 0.00079
In1 -0.00013 -0.00104 0.00014
In2 0.00013 0.00086 0.00005
In3 0.00022 0.00124 0.00186
In4 -0.00023 -0.00135 -0.00265
In5 0.00034 -0.00958 -0.00002
In6 -0.00023 -0.00034 -0.00099
In7 -0.00032 0.00426 -0.00152
In8 0.00015 0.00029 0.00049

Si9 moved by 0.00024 0.00063 0.01498
Si1 0.00007 0.00248 0.00949
Si2 0.00006 -0.00227 0.00110
Si3 -0.00009 0.00060 0.00141
Si4 0.00022 -0.00246 0.00928
Si5 -0.00005 0.00122 0.00058
Si6 0.00006 -0.00033 0.00082
Si7 -0.00012 0.00304 -0.00361
Si8 0.00005 -0.00192 -0.00225
Si9 -0.00196 -0.00346 -0.13519
Si10 -0.00018 -0.00121 -0.00029
Si11 -0.00032 -0.00178 -0.00020
Si12 0.00078 -0.01317 0.01464
Ni1 0.00009 -0.00022 0.00113
Ni2 -0.00007 0.00031 0.00054
Ni3 0.00040 -0.01708 0.03954
Ni4 0.00074 0.00793 0.01736
Ni5 0.00018 -0.00036 -0.00194
Ni6 -0.00018 0.00056 0.00124
Ni7 0.00020 -0.00187 -0.00006
Ni8 -0.00019 0.00570 0.00453
Ni9 0.00000 0.00022 0.00053
Ni10 -0.00047 0.00003 0.00022
Ni11 0.00181 0.02236 0.02604
Ni12 -0.00121 0.00068 0.00025
In1 -0.00011 -0.00107 0.00007
In2 0.00011 0.00082 -0.00017
In3 0.00022 0.00072 0.00231
In4 -0.00016 -0.00041 -0.00070
In5 0.00042 -0.00229 0.00999
In6 -0.00017 -0.00026 -0.00091
In7 -0.00036 0.00413 -0.00116
In8 0.00025 -0.00064 0.00543

Si9 moved by -0.00024 -0.00063 -0.01498
Si1 -0.00019 0.00206 -0.01185
Si2 0.00007 -0.00224 0.00113
Si3 -0.00010 0.00083 0.00156
Si4 -0.00004 0.00105 -0.01252
Si5 -0.00008 -0.00008 -0.00166
Si6 0.00007 -0.00083 0.00025
Si7 -0.00012 0.00303 -0.00388
Si8 0.00020 -0.00411 0.00987
Si9 0.00232 0.00504 0.14116
Si10 -0.00017 -0.00137 -0.00073
Si11 -0.00040 -0.00130 -0.00015
Si12 -0.00005 0.01581 -0.01430
Ni1 0.00004 -0.00085 -0.00280
Ni2 -0.00006 0.00074 0.00110
Ni3 -0.00044 0.01854 -0.04363
Ni4 0.00018 -0.00925 -0.02043
Ni5 0.00017 -0.00041 -0.00187
Ni6 -0.00017 0.00020 0.00260
Ni7 0.00021 -0.00194 -0.00052
Ni8 -0.00022 -0.00167 -0.00425
Ni9 0.00001 0.00010 0.00069
Ni10 -0.00048 0.00002 0.00096
Ni11 0.00058 -0.02275 -0.02731
Ni12 -0.00115 0.00034 0.00110
In1 -0.00013 -0.00111 0.00009
In2 0.00014 0.00136 0.00001
In3 0.00019 0.00174 0.00195
In4 -0.00025 -0.00206 -0.00349
In5 0.00027 -0.00617 -0.00686
In6 -0.00023 -0.00042 -0.00119
In7 -0.00033 0.00445 -0.00184
In8 0.00016 0.00127 -0.00319

Si11 moved by 0.01500 -0.00003 -0.00017
Si1 -0.00002 0.00226 -0.00111
Si2 0.00103 -0.00228 0.00107
Si3 -0.00002 0.00070 0.00147
Si4 0.00008 -0.00072 -0.00147
Si5 -0.00001 0.00058 -0.00055
Si6 -0.00021 -0.00055 0.00054
Si7 0.00340 0.00306 -0.00383
Si8 0.00007 -0.00304 0.00375
Si9 0.00031 0.00126 0.00056
Si10 0.03526 -0.00229 -0.00015
Si11 -0.12434 -0.00201 -0.00043
Si12 0.00000 0.00154 0.00022
Ni1 0.00001 -0.00050 -0.00081
Ni2 -0.00004 0.00051 0.00088
Ni3 -0.00001 -0.00017 -0.00060
Ni4 0.00048 -0.00002 -0.00062
Ni5 0.00064 -0.00039 -0.00193
Ni6 -0.00017 0.00038 0.00192
Ni7 0.07086 -0.00097 0.00009
Ni8 -0.00044 0.00187 0.00020
Ni9 -0.00219 0.00019 0.00066
Ni10 0.00152 0.00005 0.00060
Ni11 0.00143 -0.00050 -0.00068
Ni12 -0.00273 0.00072 0.00067
In1 0.00004 -0.00109 0.00009
In2 0.00011 0.00110 -0.00011
In3 0.00080 0.00112 0.00215
In4 -0.00032 -0.00114 -0.00235
In5 0.00030 -0.00418 0.00158
In6 0.00070 -0.00008 -0.00077
In7 0.01313 0.00431 -0.00215
In8 0.00036 0.00027 0.00110

Si11 moved by -0.01500 0.00003 0.00017
Si1 -0.00011 0.00225 -0.00111
Si2 -0.00091 -0.00226 0.00110
Si3 -0.00016 0.00072 0.00148
Si4 0.00011 -0.00071 -0.00148
Si5 -0.00012 0.00057 -0.00053
Si6 0.00035 -0.00059 0.00052
Si7 -0.00364 0.00307 -0.00360
Si8 0.00017 -0.00303 0.00374
Si9 0.00005 0.00131 0.00048
Si10 -0.03560 -0.00181 0.00043
Si11 0.12359 -0.00312 -0.00345
Si12 0.00073 0.00154 0.00013
Ni1 0.00013 -0.00054 -0.00085
Ni2 -0.00009 0.00052 0.00081
Ni3 -0.00001 -0.00016 -0.00062
Ni4 0.00046 -0.00003 -0.00058
Ni5 -0.00029 -0.00038 -0.00187
Ni6 -0.00018 0.00039 0.00190
Ni7 -0.07043 -0.00018 0.00203
Ni8 0.00003 0.00194 0.00038
Ni9 0.00220 0.00017 0.00057
Ni10 -0.00246 0.00005 0.00055
Ni11 0.00093 -0.00052 -0.00069
Ni12 0.00037 0.00061 0.00063
In1 -0.00028 -0.00108 0.00008
In2 0.00014 0.00108 -0.00006
In3 -0.00040 0.00134 0.00208
In4 -0.00008 -0.00132 -0.00194
In5 0.00038 -0.00439 0.00143
In6 -0.00111 -0.00056 -0.00112
In7 -0.01381 0.00473 -0.00145
In8 0.00004 0.00039 0.00100

Si11 moved by 0.00005 0.01500 -0.00005
Si1 -0.00005 0.00241 -0.00092
Si2 0.00006 -0.00247 0.00030
Si3 -0.00008 0.00063 0.00215
Si4 0.00009 -0.00080 -0.00135
Si5 -0.00006 0.00063 -0.00038
Si6 0.00007 -0.00018 0.00051
Si7 0.00001 0.00644 0.00438
Si8 0.00013 -0.00320 0.00358
Si9 0.00016 0.00127 0.00028
Si10 -0.00047 0.01945 -0.01561
Si11 -0.00063 -0.15666 -0.00940
Si12 0.00036 0.00187 0.00024
Ni1 0.00006 -0.00057 -0.00079
Ni2 -0.00008 0.00015 0.00005
Ni3 -0.00001 -0.00006 -0.00048
Ni4 0.00046 -0.00009 -0.00065
Ni5 0.00016 -0.00032 -0.00193
Ni6 -0.00018 0.00037 0.00170
Ni7 0.00031 0.02522 0.02125
Ni8 -0.00017 0.00187 0.00020
Ni9 0.00003 0.00241 0.00242
Ni10 -0.00047 0.00114 0.00038
Ni11 0.00122 -0.00046 -0.00023
Ni12 -0.00103 0.08605 -0.00541
In1 -0.00011 -0.00120 -0.00011
In2 0.00010 0.00111 -0.00034
In3 0.00024 0.00132 0.00116
In4 -0.00028 -0.00084 -0.00268
In5 0.00042 -0.00441 0.00121
In6 -0.00009 0.00288 0.01234
In7 -0.00037 0.01551 -0.01310
In8 0.00019 0.00056 0.00122

Si11 moved by -0.00005 -0.01500 0.00005
Si1 -0.00007 0.00211 -0.00129
Si2 0.00006 -0.00205 0.00188
Si3 -0.00010 0.00078 0.00080
Si4 0.00009 -0.00064 -0.00160
Si5 -0.00007 0.00052 -0.00069
Si6 0.00007 -0.00095 0.00056
Si7 -0.00025 -0.00048 -0.01165
Si8 0.00011 -0.00287 0.00390
Si9 0.00019 0.00130 0.00075
Si10 0.00013 -0.02215 0.01523
Si11 -0.00009 0.15611 0.00741
Si12 0.00036 0.00121 0.00014
Ni1 0.00007 -0.00048 -0.00086
Ni2 -0.00006 0.00090 0.00159
Ni3 0.00000 -0.00026 -0.00073
Ni4 0.00048 0.00005 -0.00055
Ni5 0.00019 -0.00046 -0.00188
Ni6 -0.00017 0.00040 0.00211
Ni7 0.00011 -0.02886 -0.02122
Ni8 -0.00024 0.00194 0.00039
Ni9 -0.00002 -0.00207 -0.00110
Ni10 -0.00047 -0.00109 0.00079
Ni11 0.00115 -0.00055 -0.00114
Ni12 -0.00133 -0.08766 0.00751
In1 -0.00013 -0.00098 0.00029
In2 0.00013 0.00107 0.00017
In3 0.00016 0.00114 0.00303
In4 -0.00013 -0.00162 -0.00157
In5 0.00027 -0.00417 0.00180
In6 -0.00033 -0.00342 -0.01468
In7 -0.00032 -0.00690 0.00974
In8 0.00022 0.00010 0.00088

Si11 moved by 0.00024 0.00063 0.01498
Si1 -0.00006 0.00201 -0.00110
Si2 0.00007 -0.00163 0.00284
Si3 -0.00007 0.00081 0.00251
Si4 0.00009 -0.00061 -0.00150
Si5 -0.00007 0.00062 -0.00088
Si6 0.00005 -0.00043 -0.00040
Si7 0.00014 0.00946 0.01815
Si8 0.00013 -0.00289 0.00369
Si9 0.00017 0.00115 0.00049
Si10 0.00022 -0.01944 0.01404
Si11 -0.00204 -0.01699 -0.10083
Si12 0.00041 0.00161 0.00117
Ni1 0.00007 -0.00047 -0.00035
Ni2 -0.00005 -0.00092 0.00234
Ni3 -0.00001 0.00011 -0.00031
Ni4 0.00047 -0.00015 -0.00072
Ni5 0.00016 -0.00038 -0.00261
Ni6 -0.00017 0.00034 0.00170
Ni7 0.00050 0.01465 0.02034
Ni8 -0.00017 0.00192 -0.00086
Ni9 -0.00004 0.00133 -0.00124
Ni10 -0.00040 0.00116 0.00639
Ni11 0.00119 -0.00091 -0.00044
Ni12 -0.00109 0.00869 0.00216
In1 -0.00014 -0.00123 -0.00021
In2 0.00013 0.00100 -0.00015
In3 0.00026 0.00027 0.00263
In4 -0.00020 0.00046 -0.00167
In5 0.00039 -0.00469 0.00084
In6 0.00005 0.01254 0.02541
In7 -0.00017 -0.00695 0.00781
In8 0.00018 -0.00045 0.00076

Si11 moved by -0.00024 -0.00063 -0.01498
Si1 -0.00006 0.00250 -0.00112
Si2 0.00006 -0.00292 -0.00057
Si3 -0.00011 0.00062 0.00044
Si4 0.00009 -0.00083 -0.00146
Si5 -0.00006 0.00053 -0.00021
Si6 0.00008 -0.00072 0.00146
Si7 -0.00037 -0.00286 -0.02471
Si8 0.00011 -0.00317 0.00378
Si9 0.00018 0.00142 0.00055
Si10 -0.00057 0.01624 -0.01517
Si11 0.00131 0.01366 0.10192
Si12 0.00031 0.00147 -0.00078
Ni1 0.00007 -0.00057 -0.00128
Ni2 -0.00008 0.00195 -0.00069
Ni3 0.00000 -0.00043 -0.00090
Ni4 0.00047 0.00010 -0.00046
Ni5 0.00018 -0.00040 -0.00123
Ni6 -0.00018 0.00044 0.00210
Ni7 -0.00006 -0.01790 -0.02073
Ni8 -0.00024 0.00188 0.00141
Ni9 0.00005 -0.00100 0.00253
Ni10 -0.00054 -0.00111 -0.00526
Ni11 0.00117 -0.00011 -0.00095
Ni12 -0.00128 -0.00730 -0.00120
In1 -0.00011 -0.00096 0.00039
In2 0.00012 0.00119 -0.00002
In3 0.00014 0.00218 0.00155
In4 -0.00020 -0.00291 -0.00252
In5 0.00029 -0.00390 0.00215
In6 -0.00050 -0.01409 -0.02948
In7 -0.00051 0.01588 -0.01090
In8 0.00023 0.00112 0.00137

Ni1 moved by 0.01500 -0.00003 -0.00017
Si1 0.03195 0.00227 -0.00016
Si2 0.00012 -0.00224 0.00111
Si3 -0.00010 0.00071 0.00148
Si4 -0.00623 -0.00044 -0.00146
Si5 0.07895 -0.00132 -0.00292
Si6 0.00110 -0.00058 0.00051
Si7 -0.00011 0.00303 -0.00374
Si8 0.00085 -0.00302 0.00376
Si9 0.00202 0.00128 0.00047
Si10 -0.00020 -0.00129 -0.00052
Si11 -0.00042 -0.00155 -0.00018
Si12 0.00038 0.00154 0.00018
Ni1 -0.12717 -0.00001 0.00194
Ni2 -0.00030 0.00051 0.00082
Ni3 -0.00983 -0.00018 -0.00060
Ni4 -0.01318 0.00017 -0.00073
Ni5 0.00035 -0.00039 -0.00190
Ni6 0.04757 0.00135 0.00062
Ni7 0.00020 -0.00189 -0.00030
Ni8 -0.00092 0.00191 0.00031
Ni9 0.00019 0.00016 0.00061
Ni10 -0.00044 0.00002 0.00059
Ni11 0.00179 -0.00052 -0.00070
Ni12 -0.00111 0.00050 0.00068
In1 0.00008 -0.00107 0.00007
In2 -0.00562 0.00105 0.00005
In3 0.00017 0.00122 0.00212
In4 -0.00017 -0.00123 -0.00212
In5 0.00036 -0.00429 0.00151
In6 -0.00019 -0.00032 -0.00106
In7 -0.00028 0.00428 -0.00149
In8 0.00021 0.00033 0.00106

Ni1 moved by -0.01500 0.00003 0.00017
Si1 -0.03204 0.00246 0.00032
Si2 0.00001 -0.00226 0.00112
Si3 -0.00008 0.00072 0.00148
Si4 0.00642 -0.00062 -0.00157
Si5 -0.07911 -0.00066 -0.00093
Si6 -0.00097 -0.00057 0.00053
Si7 -0.00013 0.00304 -0.00374
Si8 -0.00061 -0.00303 0.00372
Si9 -0.00166 0.00129 0.00053
Si10 -0.00016 -0.00129 -0.00051
Si11 -0.00030 -0.00154 -0.00017
Si12 0.00033 0.00154 0.00018
Ni1 0.12730 -0.00096 -0.00098
Ni2 0.00017 0.00052 0.00082
Ni3 0.00982 -0.00022 -0.00083
Ni4 0.01412 0.00001 -0.00093
Ni5 0.00000 -0.00039 -0.00191
Ni6 -0.04793 0.00183 0.00167
Ni7 0.00022 -0.00191 -0.00030
Ni8 0.00051 0.00191 0.00029
Ni9 -0.00018 0.00016 0.00060
Ni10 -0.00050 0.00002 0.00059
Ni11 0.00058 -0.00051 -0.00067
Ni12 -0.00125 0.00050 0.00068
In1 -0.00032 -0.00109 0.00008
In2 0.00586 0.00105 -0.00007
In3 0.00024 0.00124 0.00212
In4 -0.00023 -0.00124 -0.00212
In5 0.00032 -0.00428 0.00151
In6 -0.00021 -0.00034 -0.00104
In7 -0.00041 0.00429 -0.00150
In8 0.00020 0.00033 0.00105

Ni1 moved by 0.00005 0.01500 -0.00005
Si1 0.00007 0.00496 0.00329
Si2 0.00006 -0.00233 0.00116
Si3 -0.00009 0.00090 0.00083
Si4 0.00029 0.07736 -0.00091
Si5 0.00010 0.02991 0.01706
Si6 0.00007 0.00017 0.00042
Si7 -0.00013 0.00311 -0.00377
Si8 0.00011 -0.00343 0.00278
Si9 0.00019 0.00265 0.00076
Si10 -0.00018 -0.00121 -0.00073
Si11 -0.00034 -0.00159 -0.00013
Si12 0.00034 0.00117 -0.00126
Ni1 0.00003 -0.15923 0.01928
Ni2 -0.00007 0.00111 0.00096
Ni3 0.00016 0.00569 0.01199
Ni4 0.00018 0.00543 -0.02701
Ni5 0.00019 -0.00055 -0.00109
Ni6 -0.00038 0.03594 -0.01729
Ni7 0.00022 -0.00196 -0.00008
Ni8 -0.00023 0.00058 0.00019
Ni9 0.00001 0.00018 0.00049
Ni10 -0.00047 0.00007 0.00097
Ni11 0.00118 -0.00047 0.00018
Ni12 -0.00119 0.00053 0.00071
In1 -0.00014 -0.00135 -0.00071
In2 0.00003 0.00231 -0.00831
In3 0.00022 0.00113 0.00208
In4 -0.00022 -0.00117 -0.00219
In5 0.00033 -0.00442 0.00160
In6 -0.00019 -0.00026 -0.00095
In7 -0.00034 0.00429 -0.00151
In8 0.00021 0.00048 0.00123

Ni1 moved by -0.00005 -0.01500 0.00005
Si1 -0.00019 -0.00043 -0.00576
Si2 0.00007 -0.00218 0.00105
Si3 -0.00009 0.00052 0.00215
Si4 -0.00011 -0.08011 -0.00141
Si5 -0.00024 -0.02887 -0.01868
Si6 0.00007 -0.00131 0.00065
Si7 -0.00012 0.00296 -0.00371
Si8 0.00014 -0.00261 0.00478
Si9 0.00017 -0.00010 0.00025
Si10 -0.00017 -0.00137 -0.00029
Si11 -0.00037 -0.00150 -0.00023
Si12 0.00038 0.00192 0.00159
Ni1 0.00012 0.15923 -0.02075
Ni2 -0.00006 -0.00006 0.00067
Ni3 -0.00016 -0.00581 -0.01267
Ni4 0.00077 -0.00532 0.02618
Ni5 0.00016 -0.00021 -0.00275
Ni6 0.00002 -0.03506 0.02009
Ni7 0.00020 -0.00185 -0.00051
Ni8 -0.00018 0.00319 0.00040
Ni9 0.00000 0.00015 0.00073
Ni10 -0.00048 -0.00002 0.00022
Ni11 0.00118 -0.00056 -0.00151
Ni12 -0.00118 0.00048 0.00066
In1 -0.00011 -0.00079 0.00081
In2 0.00022 -0.00028 0.00830
In3 0.00019 0.00134 0.00216
In4 -0.00019 -0.00130 -0.00205
In5 0.00035 -0.00415 0.00140
In6 -0.00021 -0.00041 -0.00115
In7 -0.00034 0.00429 -0.00149
In8 0.00019 0.00018 0.00088

Ni1 moved by 0.00024 0.00063 0.01498
Si1 0.00054 0.00109 0.02206
Si2 0.00003 -0.00285 -0.00005
Si3 -0.00009 0.00112 0.00082
Si4 0.00017 0.00309 0.00589
Si5 0.00042 0.02451 0.01897
Si6 0.00002 -0.00048 -0.00178
Si7 -0.00013 0.00315 -0.00425
Si8 0.00014 -0.00269 0.00605
Si9 0.00020 0.00190 0.00251
Si10 -0.00018 -0.00115 -0.00082
Si11 -0.00033 -0.00151 0.00030
Si12 0.00041 0.00077 0.00166
Ni1 -0.00220 0.01242 -0.15122
Ni2 -0.00003 0.00069 0.00468
Ni3 0.00018 0.00793 0.01962
Ni4 0.00085 -0.02195 0.04770
Ni5 0.00018 0.00058 -0.00324
Ni6 -0.00003 -0.01931 -0.00487
Ni7 0.00019 -0.00207 -0.00037
Ni8 -0.00028 0.00189 -0.00740
Ni9 0.00002 0.00012 0.00065
Ni10 -0.00046 0.00002 0.00112
Ni11 0.00117 -0.00065 0.00058
Ni12 -0.00117 0.00075 0.00118
In1 -0.00010 -0.00352 0.00278
In2 0.00051 -0.00364 0.03774
In3 0.00019 0.00146 0.00230
In4 -0.00024 -0.00159 -0.00202
In5 0.00033 -0.00388 0.00136
In6 -0.00018 -0.00039 -0.00118
In7 -0.00037 0.00419 -0.00163
In8 0.00022 0.00000 0.00087

Ni1 moved by -0.00024 -0.00063 -0.01498
Si1 -0.00062 0.00360 -0.02323
Si2 0.00009 -0.00166 0.00230
Si3 -0.00010 0.00031 0.00213
Si4 0.00002 -0.00438 -0.00909
Si5 -0.00058 -0.02399 -0.02022
Si6 0.00011 -0.00064 0.00288
Si7 -0.00011 0.00290 -0.00322
Si8 0.00010 -0.00331 0.00157
Si9 0.00015 0.00066 -0.00139
Si10 -0.00018 -0.00142 -0.00023
Si11 -0.00038 -0.00157 -0.00064
Si12 0.00031 0.00232 -0.00132
Ni1 0.00233 -0.01319 0.14803
Ni2 -0.00011 0.00033 -0.00314
Ni3 -0.00018 -0.00721 -0.01939
Ni4 0.00011 0.02051 -0.04641
Ni5 0.00017 -0.00138 -0.00050
Ni6 -0.00033 0.02007 0.00888
Ni7 0.00022 -0.00174 -0.00022
Ni8 -0.00014 0.00187 0.00781
Ni9 -0.00001 0.00021 0.00056
Ni10 -0.00048 0.00003 0.00001
Ni11 0.00120 -0.00046 -0.00196
Ni12 -0.00120 0.00026 0.00018
In1 -0.00015 0.00124 -0.00280
In2 -0.00029 0.00641 -0.04089
In3 0.00021 0.00102 0.00194
In4 -0.00017 -0.00087 -0.00219
In5 0.00035 -0.00468 0.00164
In6 -0.00022 -0.00030 -0.00092
In7 -0.00031 0.00439 -0.00137
In8 0.00018 0.00066 0.00123

Ni3 moved by 0.01500 -0.00003 -0.00017
Si1 0.07816 0.00010 -0.00313
Si2 0.00005 -0.00225 0.00111
Si3 -0.00017 0.00072 0.00147
Si4 0.00188 -0.00077 -0.00134
Si5 -0.00220 0.00060 -0.00053
Si6 0.00017 -0.00058 0.00052
Si7 -0.00010 0.00304 -0.00376
Si8 0.07503 -0.00160 0.00388
Si9 0.00152 0.00135 0.00029
Si10 -0.00015 -0.00129 -0.00051
Si11 -0.00036 -0.00155 -0.00019
Si12 -0.00184 0.00152 0.00022
Ni1 -0.00975 -0.00047 -0.00059
Ni2 0.00012 0.00053 0.00083
Ni3 -0.10519 0.00031 0.00090
Ni4 -0.03171 0.00022 -0.00024
Ni5 0.00033 -0.00039 -0.00190
Ni6 0.00218 0.00039 0.00188
Ni7 0.00018 -0.00191 -0.00030
Ni8 -0.01021 0.00190 0.00022
Ni9 -0.00012 0.00016 0.00062
Ni10 -0.00042 0.00002 0.00060
Ni11 0.00322 -0.00055 -0.00075
Ni12 -0.00120 0.00052 0.00070
In1 -0.00006 -0.00108 0.00009
In2 0.00036 0.00108 -0.00008
In3 0.00021 0.00124 0.00211
In4 -0.00025 -0.00126 -0.00213
In5 0.00050 -0.00429 0.00148
In6 -0.00019 -0.00032 -0.00104
In7 -0.00034 0.00430 -0.00151
In8 0.00033 0.00032 0.00108

Ni3 moved by -0.01500 0.00003 0.00017
Si1 -0.07831 0.00083 -0.00122
Si2 0.00007 -0.00226 0.00110
Si3 -0.00002 0.00071 0.00148
Si4 -0.00170 -0.00077 -0.00123
Si5 0.00207 0.00058 -0.00061
Si6 -0.00003 -0.00058 0.00053
Si7 -0.00014 0.00304 -0.00372
Si8 -0.07476 -0.00100 0.00567
Si9 -0.00117 0.00132 0.00035
Si10 -0.00021 -0.00128 -0.00051
Si11 -0.00036 -0.00154 -0.00018
Si12 0.00255 0.00152 0.00021
Ni1 0.00989 -0.00055 -0.00079
Ni2 -0.00025 0.00052 0.00081
Ni3 0.10518 -0.00050 -0.00202
Ni4 0.03265 -0.00025 -0.00093
Ni5 0.00002 -0.00039 -0.00190
Ni6 -0.00253 0.00040 0.00194
Ni7 0.00024 -0.00190 -0.00030
Ni8 0.00980 0.00189 0.00009
Ni9 0.00013 0.00016 0.00060
Ni10 -0.00052 0.00002 0.00059
Ni11 -0.00086 -0.00050 -0.00065
Ni12 -0.00117 0.00050 0.00067
In1 -0.00018 -0.00107 0.00008
In2 -0.00011 0.00106 -0.00006
In3 0.00019 0.00122 0.00212
In4 -0.00015 -0.00121 -0.00210
In5 0.00018 -0.00427 0.00149
In6 -0.00022 -0.00035 -0.00106
In7 -0.00034 0.00429 -0.00149
In8 0.00007 0.00033 0.00103

Ni3 moved by 0.00005 0.01500 -0.00005
Si1 0.00003 0.03026 0.01152
Si2 0.00007 -0.00221 0.00108
Si3 -0.00010 0.00063 0.00157
Si4 -0.00009 0.01116 -0.02114
Si5 -0.00004 0.00270 0.00025
Si6 0.00008 -0.00048 0.00078
Si7 -0.00012 0.00286 -0.00366
Si8 0.00026 0.02389 0.01695
Si9 0.00000 0.01289 -0.01748
Si10 -0.00018 -0.00130 -0.00045
Si11 -0.00036 -0.00144 0.00008
Si12 0.00038 0.00379 0.00135
Ni1 0.00015 0.00506 0.00620
Ni2 -0.00007 0.00053 0.00077
Ni3 -0.00064 -0.28272 -0.00795
Ni4 0.00105 0.18820 0.00587
Ni5 0.00016 -0.00051 -0.00229
Ni6 -0.00020 0.00028 -0.00017
Ni7 0.00021 -0.00198 -0.00058
Ni8 -0.00011 0.00813 0.00901
Ni9 0.00001 0.00029 0.00083
Ni10 -0.00048 0.00011 0.00031
Ni11 0.00119 -0.00079 -0.00277
Ni12 -0.00117 0.00048 0.00049
In1 -0.00013 -0.00126 -0.00051
In2 0.00012 0.00142 0.00013
In3 0.00019 0.00127 0.00213
In4 -0.00018 -0.00106 -0.00172
In5 0.00033 -0.00417 0.00173
In6 -0.00023 -0.00052 -0.00136
In7 -0.00031 0.00420 -0.00149
In8 0.00018 0.00028 0.00051

Ni3 moved by -0.00005 -0.01500 0.00005
Si1 -0.00017 -0.02608 -0.01477
Si2 0.00006 -0.00230 0.00115
Si3 -0.00009 0.00080 0.00139
Si4 0.00026 -0.01259 0.01721
Si5 -0.00009 -0.00159 -0.00151
Si6 0.00006 -0.00069 0.00028
Si7 -0.00012 0.00321 -0.00383
Si8 0.00000 -0.02966 -0.00841
Si9 0.00037 -0.01028 0.01941
Si10 -0.00018 -0.00128 -0.00057
Si11 -0.00036 -0.00164 -0.00045
Si12 0.00034 -0.00068 -0.00082
Ni1 -0.00002 -0.00640 -0.00832
Ni2 -0.00007 0.00051 0.00086
Ni3 0.00063 0.28240 0.00681
Ni4 -0.00010 -0.18822 -0.00710
Ni5 0.00018 -0.00026 -0.00151
Ni6 -0.00015 0.00048 0.00411
Ni7 0.00020 -0.00183 0.00001
Ni8 -0.00030 -0.00403 -0.00793
Ni9 0.00000 0.00003 0.00039
Ni10 -0.00046 -0.00007 0.00088
Ni11 0.00117 -0.00022 0.00128
Ni12 -0.00119 0.00053 0.00087
In1 -0.00011 -0.00090 0.00069
In2 0.00013 0.00073 -0.00029
In3 0.00022 0.00120 0.00211
In4 -0.00023 -0.00140 -0.00254
In5 0.00035 -0.00439 0.00127
In6 -0.00018 -0.00016 -0.00074
In7 -0.00037 0.00438 -0.00151
In8 0.00022 0.00039 0.00160

Ni3 moved by 0.00024 0.00063 0.01498
Si1 0.00036 0.01862 0.01210
Si2 0.00007 -0.00244 0.00079
Si3 -0.00010 0.00084 0.00148
Si4 0.00052 -0.02108 0.04169
Si5 -0.00009 0.00279 -0.00280
Si6 0.00007 -0.00079 0.00031
Si7 -0.00011 0.00303 -0.00373
Si8 0.00057 0.01449 0.01675
Si9 0.00059 -0.02042 0.04360
Si10 -0.00018 -0.00132 -0.00059
Si11 -0.00035 -0.00141 0.00011
Si12 0.00035 0.00339 -0.00165
Ni1 0.00026 0.01153 0.01781
Ni2 -0.00006 0.00041 0.00084
Ni3 -0.00178 -0.01989 -0.13213
Ni4 0.00000 0.00034 -0.03091
Ni5 0.00018 -0.00032 -0.00143
Ni6 -0.00010 0.00035 0.00925
Ni7 0.00020 -0.00197 -0.00054
Ni8 0.00001 0.01583 0.02095
Ni9 0.00002 0.00039 0.00072
Ni10 -0.00048 -0.00009 0.00044
Ni11 0.00125 -0.00075 0.00713
Ni12 -0.00117 0.00047 0.00080
In1 -0.00012 -0.00175 0.00006
In2 0.00012 0.00076 -0.00022
In3 0.00020 0.00142 0.00194
In4 -0.00020 -0.00131 -0.00192
In5 0.00035 -0.00502 0.00105
In6 -0.00022 -0.00067 -0.00157
In7 -0.00034 0.00432 -0.00159
In8 0.00019 0.00024 0.00124

Ni3 moved by -0.00024 -0.00063 -0.01498
Si1 -0.00051 -0.01446 -0.01419
Si2 0.00006 -0.00208 0.00145
Si3 -0.00008 0.00060 0.00147
Si4 -0.00036 0.02159 -0.04761
Si5 -0.00004 -0.00162 0.00152
Si6 0.00006 -0.00038 0.00075
Si7 -0.00013 0.00306 -0.00375
Si8 -0.00031 -0.02019 -0.00939
Si9 -0.00021 0.02114 -0.03983
Si10 -0.00018 -0.00127 -0.00043
Si11 -0.00037 -0.00167 -0.00048
Si12 0.00037 -0.00030 0.00218
Ni1 -0.00014 -0.01375 -0.02078
Ni2 -0.00007 0.00064 0.00075
Ni3 0.00177 0.01943 0.13111
Ni4 0.00094 -0.00039 0.02974
Ni5 0.00017 -0.00045 -0.00233
Ni6 -0.00025 0.00037 -0.00536
Ni7 0.00021 -0.00184 -0.00004
Ni8 -0.00041 -0.01082 -0.01899
Ni9 0.00000 -0.00007 0.00049
Ni10 -0.00046 0.00013 0.00073
Ni11 0.00111 -0.00022 -0.00857
Ni12 -0.00119 0.00054 0.00055
In1 -0.00012 -0.00039 0.00014
In2 0.00013 0.00136 0.00010
In3 0.00020 0.00105 0.00227
In4 -0.00020 -0.00117 -0.00231
In5 0.00034 -0.00354 0.00191
In6 -0.00018 -0.00001 -0.00054
In7 -0.00034 0.00427 -0.00141
In8 0.00021 0.00044 0.00087

Ni4 moved by 0.01500 -0.00003 -0.00017
Si1 0.05044 0.00327 -0.00219
Si2 0.00015 -0.00226 0.00111
Si3 -0.00007 0.00072 0.00148
Si4 0.00739 -0.00072 -0.00139
Si5 0.00137 0.00057 -0.00049
Si6 0.00032 -0.00057 0.00054
Si7 -0.00007 0.00304 -0.00375
Si8 0.04760 -0.00463 0.00398
Si9 0.00684 0.00126 0.00031
Si10 -0.00022 -0.00129 -0.00050
Si11 -0.00034 -0.00155 -0.00018
Si12 0.00235 0.00152 0.00009
Ni1 -0.01359 -0.00053 -0.00055
Ni2 -0.00004 0.00053 0.00082
Ni3 -0.03219 0.00002 -0.00024
Ni4 -0.05548 0.00035 -0.00011
Ni5 0.00029 -0.00039 -0.00191
Ni6 -0.00075 0.00033 0.00186
Ni7 0.00020 -0.00190 -0.00028
Ni8 -0.01344 0.00200 0.00017
Ni9 0.00006 0.00015 0.00060
Ni10 -0.00044 0.00002 0.00060
Ni11 0.00121 -0.00044 -0.00066
Ni12 -0.00117 0.00051 0.00069
In1 0.00053 -0.00108 0.00007
In2 -0.00074 0.00108 -0.00007
In3 0.00020 0.00124 0.00210
In4 -0.00019 -0.00125 -0.00213
In5 -0.00030 -0.00431 0.00151
In6 -0.00016 -0.00033 -0.00105
In7 -0.00036 0.00430 -0.00150
In8 0.00061 0.00033 0.00105

Ni4 moved by -0.01500 0.00003 0.00017
Si1 -0.05058 0.00393 -0.00132
Si2 -0.00003 -0.00225 0.00111
Si3 -0.00011 0.00071 0.00147
Si4 -0.00720 -0.00069 -0.00128
Si5 -0.00150 0.00058 -0.00042
Si6 -0.00019 -0.00057 0.00055
Si7 -0.00017 0.00302 -0.00374
Si8 -0.04734 -0.00395 0.00478
Si9 -0.00649 0.00130 0.00044
Si10 -0.00014 -0.00128 -0.00052
Si11 -0.00037 -0.00153 -0.00018
Si12 -0.00163 0.00154 0.00015
Ni1 0.01372 -0.00059 -0.00076
Ni2 -0.00009 0.00052 0.00082
Ni3 0.03217 -0.00034 -0.00102
Ni4 0.05642 -0.00054 -0.00105
Ni5 0.00006 -0.00039 -0.00192
Ni6 0.00039 0.00031 0.00186
Ni7 0.00022 -0.00191 -0.00030
Ni8 0.01303 0.00187 0.00004
Ni9 -0.00004 0.00017 0.00062
Ni10 -0.00050 0.00002 0.00059
Ni11 0.00116 -0.00045 -0.00062
Ni12 -0.00120 0.00051 0.00067
In1 -0.00077 -0.00108 0.00009
In2 0.00098 0.00109 -0.00010
In3 0.00021 0.00122 0.00214
In4 -0.00022 -0.00122 -0.00213
In5 0.00099 -0.00428 0.00150
In6 -0.00024 -0.00032 -0.00105
In7 -0.00033 0.00427 -0.00150
In8 -0.00021 0.00033 0.00106

Ni4 moved by 0.00005 0.01500 -0.00005
Si1 -0.00032 0.02725 -0.00943
Si2 0.00006 -0.00245 0.00096
Si3 -0.00009 0.00092 0.00156
Si4 0.00023 0.01089 0.00835
Si5 -0.00005 0.00212 0.00054
Si6 0.00006 -0.00065 0.00043
Si7 -0.00012 0.00328 -0.00383
Si8 -0.00016 0.01974 -0.00414
Si9 0.00031 0.01177 0.00898
Si10 -0.00018 -0.00128 -0.00051
Si11 -0.00035 -0.00162 -0.00031
Si12 0.00038 0.00267 0.00120
Ni1 -0.00013 0.00485 -0.02273
Ni2 -0.00007 0.00057 0.00081
Ni3 0.00047 0.18800 -0.00801
Ni4 0.00062 -0.27625 0.04297
Ni5 0.00018 -0.00025 -0.00195
Ni6 -0.00016 0.00247 0.00270
Ni7 0.00021 -0.00186 -0.00036
Ni8 -0.00041 0.00742 -0.02078
Ni9 0.00000 0.00025 0.00049
Ni10 -0.00047 -0.00019 0.00098
Ni11 0.00118 0.00186 0.00076
Ni12 -0.00119 0.00047 0.00088
In1 -0.00012 -0.00107 0.00010
In2 0.00013 0.00097 0.00044
In3 0.00022 0.00143 0.00221
In4 -0.00023 -0.00153 -0.00237
In5 0.00036 -0.00427 0.00170
In6 -0.00020 -0.00025 -0.00086
In7 -0.00035 0.00424 -0.00161
In8 0.00019 0.00049 0.00082

Ni4 moved by -0.00005 -0.01500 0.00005
Si1 0.00019 -0.02189 0.00633
Si2 0.00007 -0.00206 0.00126
Si3 -0.00009 0.00050 0.00140
Si4 -0.00006 -0.01259 -0.01219
Si5 -0.00008 -0.00099 -0.00153
Si6 0.00007 -0.00051 0.00066
Si7 -0.00012 0.00280 -0.00366
Si8 0.00041 -0.02661 0.01253
Si9 0.00006 -0.00897 -0.00720
Si10 -0.00018 -0.00130 -0.00052
Si11 -0.00036 -0.00147 -0.00007
Si12 0.00034 0.00043 -0.00094
Ni1 0.00026 -0.00594 0.02052
Ni2 -0.00007 0.00048 0.00083
Ni3 -0.00048 -0.18833 0.00685
Ni4 0.00032 0.27623 -0.04406
Ni5 0.00017 -0.00052 -0.00188
Ni6 -0.00019 -0.00172 0.00105
Ni7 0.00021 -0.00195 -0.00021
Ni8 0.00000 -0.00358 0.02187
Ni9 0.00001 0.00007 0.00072
Ni10 -0.00048 0.00024 0.00021
Ni11 0.00118 -0.00285 -0.00207
Ni12 -0.00118 0.00054 0.00048
In1 -0.00012 -0.00111 0.00004
In2 0.00011 0.00121 -0.00059
In3 0.00019 0.00103 0.00204
In4 -0.00018 -0.00094 -0.00189
In5 0.00032 -0.00431 0.00131
In6 -0.00020 -0.00041 -0.00123
In7 -0.00033 0.00434 -0.00139
In8 0.00021 0.00019 0.00131

Ni4 moved by 0.00024 0.00063 0.01498
Si1 0.00045 -0.00492 0.01221
Si2 0.00006 -0.00223 0.00097
Si3 -0.00009 0.00056 0.00085
Si4 0.00037 0.00988 0.01969
Si5 0.00004 0.00045 0.00619
Si6 0.00007 -0.00048 0.00119
Si7 -0.00012 0.00297 -0.00347
Si8 0.00063 -0.01085 0.01665
Si9 0.00042 0.01098 0.02030
Si10 -0.00017 -0.00129 -0.00089
Si11 -0.00038 -0.00159 -0.00033
Si12 0.00048 0.00138 0.00597
Ni1 0.00042 -0.02587 0.04520
Ni2 -0.00006 0.00090 0.00133
Ni3 -0.00049 0.01411 -0.03156
Ni4 -0.00159 0.03143 -0.15165
Ni5 0.00019 -0.00021 -0.00093
Ni6 -0.00015 -0.00076 0.00437
Ni7 0.00018 -0.00202 0.00030
Ni8 0.00020 -0.02393 0.04959
Ni9 0.00001 -0.00012 0.00047
Ni10 -0.00047 0.00040 0.00033
Ni11 0.00121 -0.00152 0.00313
Ni12 -0.00114 0.00067 0.00089
In1 -0.00011 -0.00201 0.00052
In2 0.00012 0.00288 -0.00075
In3 0.00014 0.00114 0.00154
In4 -0.00018 -0.00102 -0.00174
In5 0.00031 -0.00282 0.00068
In6 -0.00019 -0.00045 -0.00154
In7 -0.00036 0.00448 -0.00135
In8 0.00022 -0.00012 0.00181

Ni4 moved by -0.00024 -0.00063 -0.01498
Si1 -0.00059 0.00977 -0.01444
Si2 0.00007 -0.00227 0.00126
Si3 -0.00009 0.00087 0.00212
Si4 -0.00021 -0.01283 -0.02466
Si5 -0.00017 0.00073 -0.00704
Si6 0.00006 -0.00067 -0.00006
Si7 -0.00012 0.00309 -0.00404
Si8 -0.00037 0.00442 -0.00918
Si9 -0.00004 -0.00706 -0.01747
Si10 -0.00019 -0.00128 -0.00014
Si11 -0.00034 -0.00148 -0.00006
Si12 0.00023 0.00166 -0.00579
Ni1 -0.00030 0.02652 -0.04932
Ni2 -0.00007 0.00014 0.00025
Ni3 0.00048 -0.01440 0.03026
Ni4 0.00254 -0.03132 0.15070
Ni5 0.00016 -0.00057 -0.00293
Ni6 -0.00020 0.00153 -0.00075
Ni7 0.00023 -0.00179 -0.00083
Ni8 -0.00059 0.02607 -0.04646
Ni9 0.00000 0.00044 0.00075
Ni10 -0.00047 -0.00035 0.00087
Ni11 0.00116 0.00050 -0.00432
Ni12 -0.00122 0.00034 0.00045
In1 -0.00013 -0.00019 -0.00041
In2 0.00012 -0.00069 0.00055
In3 0.00027 0.00130 0.00271
In4 -0.00023 -0.00143 -0.00252
In5 0.00037 -0.00577 0.00234
In6 -0.00022 -0.00021 -0.00055
In7 -0.00032 0.00410 -0.00165
In8 0.00018 0.00080 0.00036

Ni5 moved by 0.01500 -0.00003 -0.00017
Si1 -0.00002 0.00225 -0.00113
Si2 0.00184 -0.00220 0.00110
Si3 0.05780 -0.00075 -0.00052
Si4 0.00069 -0.00071 -0.00149
Si5 -0.00127 0.00057 -0.00056
Si6 -0.00204 -0.00036 0.00050
Si7 0.00071 0.00303 -0.00373
Si8 0.00008 -0.00303 0.00375
Si9 0.00020 0.00129 0.00052
Si10 -0.00038 -0.00129 -0.00050
Si11 0.00010 -0.00156 -0.00018
Si12 0.00037 0.00154 0.00018
Ni1 0.00025 -0.00052 -0.00080
Ni2 0.04768 0.00150 -0.00035
Ni3 0.00015 -0.00017 -0.00062
Ni4 0.00059 -0.00002 -0.00059
Ni5 -0.12890 -0.00039 0.00107
Ni6 0.00210 0.00038 0.00192
Ni7 0.00058 -0.00190 -0.00031
Ni8 -0.00018 0.00190 0.00028
Ni9 0.00236 0.00017 0.00058
Ni10 -0.00104 0.00003 0.00057
Ni11 0.00115 -0.00051 -0.00069
Ni12 -0.00181 0.00051 0.00067
In1 0.01868 -0.00082 0.00042
In2 0.00042 0.00106 -0.00012
In3 0.00018 0.00123 0.00213
In4 -0.00022 -0.00124 -0.00213
In5 0.00033 -0.00429 0.00151
In6 -0.00015 -0.00032 -0.00106
In7 -0.00049 0.00428 -0.00150
In8 0.00026 0.00033 0.00106

Ni5 moved by -0.01500 0.00003 0.00017
Si1 -0.00010 0.00225 -0.00110
Si2 -0.00171 -0.00217 0.00109
Si3 -0.05801 -0.00027 0.00094
Si4 -0.00051 -0.00071 -0.00146
Si5 0.00113 0.00056 -0.00056
Si6 0.00217 -0.00050 0.00045
Si7 -0.00095 0.00303 -0.00371
Si8 0.00017 -0.00304 0.00374
Si9 0.00016 0.00129 0.00051
Si10 0.00002 -0.00129 -0.00052
Si11 -0.00082 -0.00154 -0.00016
Si12 0.00035 0.00154 0.00017
Ni1 -0.00011 -0.00053 -0.00083
Ni2 -0.04782 0.00192 0.00064
Ni3 -0.00017 -0.00016 -0.00061
Ni4 0.00035 -0.00003 -0.00059
Ni5 0.12927 -0.00134 -0.00195
Ni6 -0.00245 0.00039 0.00194
Ni7 -0.00017 -0.00189 -0.00028
Ni8 -0.00023 0.00190 0.00030
Ni9 -0.00235 0.00019 0.00067
Ni10 0.00010 0.00003 0.00056
Ni11 0.00121 -0.00051 -0.00067
Ni12 -0.00056 0.00050 0.00068
In1 -0.01890 -0.00073 0.00087
In2 -0.00018 0.00107 -0.00010
In3 0.00023 0.00124 0.00211
In4 -0.00019 -0.00123 -0.00212
In5 0.00036 -0.00429 0.00149
In6 -0.00025 -0.00034 -0.00103
In7 -0.00019 0.00429 -0.00149
In8 0.00015 0.00034 0.00104

Ni5 moved by 0.00005 0.01500 -0.00005
Si1 -0.00006 0.00238 -0.00121
Si2 0.00005 -0.00445 0.00110
Si3 0.00012 0.02237 0.01969
Si4 0.00009 -0.00045 -0.00122
Si5 -0.00008 0.00003 -0.00123
Si6 0.00039 0.08938 0.00841
Si7 -0.00012 0.00355 -0.00402
Si8 0.00012 -0.00307 0.00357
Si9 0.00018 0.00130 0.00054
Si10 -0.00017 -0.00162 -0.00031
Si11 -0.00036 -0.00147 -0.00017
Si12 0.00035 0.00153 0.00013
Ni1 0.00008 -0.00069 0.00019
Ni2 -0.00032 0.03601 -0.02085
Ni3 -0.00001 -0.00028 -0.00054
Ni4 0.00047 0.00011 -0.00042
Ni5 -0.00017 -0.15061 -0.01009
Ni6 -0.00017 0.00115 0.00203
Ni7 0.00021 -0.00200 -0.00020
Ni8 -0.00021 0.00194 0.00037
Ni9 0.00000 0.00006 0.00060
Ni10 -0.00047 0.00211 -0.00070
Ni11 0.00118 -0.00043 -0.00067
Ni12 -0.00118 0.00061 0.00071
In1 0.00002 -0.00017 0.01145
In2 0.00004 0.00278 -0.00770
In3 0.00020 0.00124 0.00214
In4 -0.00021 -0.00136 -0.00222
In5 0.00035 -0.00435 0.00167
In6 -0.00019 -0.00032 -0.00083
In7 -0.00034 0.00428 -0.00134
In8 0.00020 0.00042 0.00112

Ni5 moved by -0.00005 -0.01500 0.00005
Si1 -0.00006 0.00211 -0.00103
Si2 0.00007 0.00017 0.00086
Si3 -0.00031 -0.02131 -0.01750
Si4 0.00009 -0.00098 -0.00176
Si5 -0.00006 0.00112 0.00015
Si6 -0.00027 -0.09339 -0.00722
Si7 -0.00012 0.00248 -0.00340
Si8 0.00012 -0.00300 0.00392
Si9 0.00018 0.00128 0.00049
Si10 -0.00018 -0.00095 -0.00070
Si11 -0.00035 -0.00160 -0.00019
Si12 0.00036 0.00156 0.00023
Ni1 0.00005 -0.00035 -0.00180
Ni2 0.00018 -0.03497 0.02151
Ni3 0.00000 -0.00004 -0.00068
Ni4 0.00047 -0.00016 -0.00076
Ni5 0.00055 0.15294 0.00773
Ni6 -0.00018 -0.00038 0.00183
Ni7 0.00021 -0.00179 -0.00039
Ni8 -0.00021 0.00187 0.00021
Ni9 0.00001 0.00025 0.00066
Ni10 -0.00047 -0.00206 0.00179
Ni11 0.00118 -0.00058 -0.00069
Ni12 -0.00118 0.00039 0.00065
In1 -0.00026 -0.00202 -0.01112
In2 0.00020 -0.00064 0.00778
In3 0.00020 0.00123 0.00210
In4 -0.00020 -0.00111 -0.00203
In5 0.00034 -0.00423 0.00133
In6 -0.00021 -0.00034 -0.00127
In7 -0.00034 0.00428 -0.00167
In8 0.00020 0.00024 0.00098

Ni5 moved by 0.00024 0.00063 0.01498
Si1 -0.00008 0.00328 -0.00197
Si2 0.00008 0.00462 -0.00067
Si3 0.00044 0.02172 0.02877
Si4 0.00008 -0.00114 -0.00271
Si5 -0.00017 0.00036 -0.00880
Si6 0.00005 -0.00266 -0.00161
Si7 -0.00012 0.00311 -0.00316
Si8 0.00011 -0.00279 0.00362
Si9 0.00018 0.00126 0.00048
Si10 -0.00018 -0.00149 -0.00116
Si11 -0.00039 -0.00157 -0.00084
Si12 0.00036 0.00134 -0.00002
Ni1 0.00006 0.00030 -0.00220
Ni2 0.00006 -0.01670 -0.00601
Ni3 0.00000 -0.00056 -0.00015
Ni4 0.00049 -0.00005 0.00044
Ni5 -0.00114 -0.01573 -0.06537
Ni6 -0.00005 0.00055 0.01062
Ni7 0.00022 -0.00079 0.00107
Ni8 -0.00020 0.00239 0.00070
Ni9 0.00009 -0.00193 0.00800
Ni10 -0.00045 0.00088 0.00302
Ni11 0.00118 -0.00052 -0.00059
Ni12 -0.00117 0.00064 0.00206
In1 0.00022 0.00505 0.02151
In2 0.00031 0.00002 0.01478
In3 0.00020 0.00122 0.00204
In4 -0.00021 -0.00129 -0.00208
In5 0.00033 -0.00406 0.00133
In6 -0.00018 -0.00047 -0.00104
In7 -0.00035 0.00463 -0.00139
In8 0.00022 0.00038 0.00133

Ni5 moved by -0.00024 -0.00063 -0.01498
Si1 -0.00005 0.00119 -0.00031
Si2 0.00003 -0.00864 0.00207
Si3 -0.00065 -0.02126 -0.02610
Si4 0.00010 -0.00028 -0.00033
Si5 0.00004 0.00080 0.00759
Si6 0.00008 0.00187 0.00242
Si7 -0.00013 0.00288 -0.00437
Si8 0.00013 -0.00326 0.00387
Si9 0.00018 0.00131 0.00054
Si10 -0.00018 -0.00109 0.00017
Si11 -0.00033 -0.00151 0.00053
Si12 0.00035 0.00175 0.00038
Ni1 0.00008 -0.00133 0.00052
Ni2 -0.00020 0.01771 0.00794
Ni3 -0.00002 0.00023 -0.00110
Ni4 0.00045 0.00000 -0.00158
Ni5 0.00151 0.01524 0.06093
Ni6 -0.00030 0.00022 -0.00639
Ni7 0.00019 -0.00299 -0.00169
Ni8 -0.00021 0.00141 -0.00011
Ni9 -0.00008 0.00230 -0.00679
Ni10 -0.00049 -0.00096 -0.00193
Ni11 0.00118 -0.00050 -0.00076
Ni12 -0.00119 0.00038 -0.00075
In1 -0.00045 -0.00684 -0.02063
In2 -0.00005 0.00181 -0.01393
In3 0.00021 0.00125 0.00220
In4 -0.00019 -0.00118 -0.00217
In5 0.00035 -0.00451 0.00168
In6 -0.00022 -0.00019 -0.00106
In7 -0.00033 0.00394 -0.00160
In8 0.00018 0.00027 0.00077

Ni7 moved by 0.01500 -0.00003 -0.00017
Si1 -0.00008 0.00224 -0.00111
Si2 0.00098 -0.00225 0.00109
Si3 0.00176 0.00071 0.00142
Si4 0.00012 -0.00072 -0.00147
Si5 0.00001 0.00057 -0.00054
Si6 0.00009 -0.00058 0.00052
Si7 0.03881 0.00306 -0.00263
Si8 0.00018 -0.00302 0.00378
Si9 0.00015 0.00126 0.00051
Si10 -0.00574 -0.00100 -0.00047
Si11 0.07028 -0.00336 -0.00263
Si12 0.00012 0.00158 0.00023
Ni1 0.00006 -0.00051 -0.00084
Ni2 -0.00078 0.00050 0.00087
Ni3 -0.00003 -0.00015 -0.00060
Ni4 0.00046 -0.00002 -0.00063
Ni5 0.00055 -0.00039 -0.00192
Ni6 -0.00015 0.00038 0.00190
Ni7 -0.13272 -0.00155 0.00251
Ni8 -0.00026 0.00189 0.00026
Ni9 -0.01000 0.00013 0.00063
Ni10 -0.01371 0.00018 0.00050
Ni11 0.00116 -0.00051 -0.00067
Ni12 0.05296 0.00163 -0.00070
In1 -0.00015 -0.00108 0.00011
In2 0.00017 0.00109 -0.00007
In3 0.00046 0.00114 0.00212
In4 -0.00016 -0.00118 -0.00220
In5 0.00027 -0.00422 0.00156
In6 -0.00035 -0.00028 -0.00110
In7 -0.00443 0.00420 -0.00143
In8 -0.00004 0.00024 0.00103

Ni7 moved by -0.01500 0.00003 0.00017
Si1 -0.00005 0.00227 -0.00111
Si2 -0.00085 -0.00224 0.00111
Si3 -0.00194 0.00071 0.00150
Si4 0.00007 -0.00071 -0.00149
Si5 -0.00014 0.00058 -0.00052
Si6 0.00004 -0.00058 0.00054
Si7 -0.03901 0.00326 -0.00217
Si8 0.00006 -0.00305 0.00371
Si9 0.00021 0.00131 0.00052
Si10 0.00539 -0.00121 -0.00055
Si11 -0.07101 -0.00251 -0.00038
Si12 0.00059 0.00150 0.00013
Ni1 0.00008 -0.00053 -0.00082
Ni2 0.00065 0.00054 0.00081
Ni3 0.00002 -0.00017 -0.00061
Ni4 0.00048 -0.00002 -0.00057
Ni5 -0.00020 -0.00039 -0.00190
Ni6 -0.00020 0.00039 0.00190
Ni7 0.13310 -0.00281 -0.00102
Ni8 -0.00015 0.00192 0.00033
Ni9 0.01001 0.00010 0.00041
Ni10 0.01276 0.00005 0.00026
Ni11 0.00120 -0.00051 -0.00070
Ni12 -0.05533 0.00205 0.00057
In1 -0.00009 -0.00108 0.00008
In2 0.00007 0.00108 -0.00008
In3 -0.00005 0.00132 0.00210
In4 -0.00025 -0.00128 -0.00204
In5 0.00041 -0.00435 0.00145
In6 -0.00006 -0.00039 -0.00102
In7 0.00375 0.00431 -0.00152
In8 0.00044 0.00043 0.00108

Ni7 moved by 0.00005 0.01500 -0.00005
Si1 -0.00006 0.00224 -0.00118
Si2 0.00005 -0.00243 -0.00008
Si3 -0.00009 0.00211 0.00131
Si4 0.00009 -0.00068 -0.00151
Si5 -0.00007 0.00051 -0.00085
Si6 0.00005 -0.00084 -0.00089
Si7 0.00004 0.00575 0.00168
Si8 0.00011 -0.00303 0.00389
Si9 0.00019 0.00123 0.00055
Si10 0.00004 0.07990 0.00002
Si11 -0.00031 0.02543 0.01463
Si12 0.00032 0.00150 0.00020
Ni1 0.00008 -0.00058 -0.00098
Ni2 -0.00007 -0.00080 0.00091
Ni3 -0.00001 -0.00023 -0.00067
Ni4 0.00047 0.00002 -0.00071
Ni5 0.00018 -0.00050 -0.00079
Ni6 -0.00017 0.00042 0.00239
Ni7 0.00027 -0.16706 0.01836
Ni8 -0.00022 0.00186 0.00021
Ni9 0.00015 0.00636 0.01390
Ni10 -0.00072 0.00556 -0.02467
Ni11 0.00118 -0.00041 -0.00036
Ni12 -0.00132 0.04217 -0.01799
In1 -0.00012 -0.00130 0.00021
In2 0.00012 0.00132 0.00016
In3 0.00017 0.00151 0.00251
In4 -0.00025 -0.00125 -0.00297
In5 0.00034 -0.00384 0.00150
In6 -0.00019 -0.00083 -0.00129
In7 -0.00043 0.00568 -0.00827
In8 0.00018 0.00015 0.00079

Ni7 moved by -0.00005 -0.01500 0.00005
Si1 -0.00006 0.00227 -0.00103
Si2 0.00008 -0.00206 0.00237
Si3 -0.00010 -0.00070 0.00164
Si4 0.00010 -0.00075 -0.00146
Si5 -0.00006 0.00064 -0.00022
Si6 0.00008 -0.00030 0.00194
Si7 -0.00028 0.00032 -0.00929
Si8 0.00013 -0.00304 0.00359
Si9 0.00016 0.00134 0.00048
Si10 -0.00040 -0.08453 -0.00042
Si11 -0.00041 -0.02861 -0.01554
Si12 0.00039 0.00158 0.00015
Ni1 0.00006 -0.00046 -0.00066
Ni2 -0.00006 0.00181 0.00073
Ni3 0.00000 -0.00009 -0.00055
Ni4 0.00047 -0.00007 -0.00048
Ni5 0.00017 -0.00029 -0.00300
Ni6 -0.00018 0.00035 0.00142
Ni7 0.00015 0.16490 -0.01879
Ni8 -0.00019 0.00195 0.00037
Ni9 -0.00013 -0.00582 -0.01210
Ni10 -0.00022 -0.00540 0.02614
Ni11 0.00118 -0.00061 -0.00099
Ni12 -0.00105 -0.04093 0.01834
In1 -0.00012 -0.00087 -0.00004
In2 0.00012 0.00085 -0.00033
In3 0.00023 0.00095 0.00171
In4 -0.00016 -0.00120 -0.00128
In5 0.00034 -0.00475 0.00150
In6 -0.00022 0.00021 -0.00088
In7 -0.00025 0.00278 0.00536
In8 0.00022 0.00052 0.00132

Ni7 moved by 0.00024 0.00063 0.01498
Si1 -0.00005 0.00252 -0.00123
Si2 0.00012 -0.00206 0.00388
Si3 -0.00007 0.00104 0.00288
Si4 0.00009 -0.00064 -0.00144
Si5 -0.00005 0.00011 -0.00049
Si6 0.00008 -0.00122 0.00225
Si7 0.00073 0.00277 0.02011
Si8 0.00012 -0.00294 0.00376
Si9 0.00023 0.00131 0.00074
Si10 -0.00020 0.00139 0.00383
Si11 0.00008 0.02056 0.01994
Si12 0.00025 0.00145 -0.00095
Ni1 0.00007 -0.00031 -0.00090
Ni2 -0.00016 0.00031 -0.00686
Ni3 -0.00001 -0.00046 -0.00085
Ni4 0.00049 -0.00009 -0.00005
Ni5 0.00019 -0.00034 -0.00048
Ni6 -0.00018 0.00047 0.00233
Ni7 -0.00174 0.00938 -0.14046
Ni8 -0.00024 0.00182 0.00066
Ni9 0.00017 0.00950 0.02151
Ni10 -0.00011 -0.02159 0.04973
Ni11 0.00128 -0.00047 -0.00044
Ni12 -0.00100 -0.01723 -0.00277
In1 -0.00010 -0.00075 0.00059
In2 0.00010 0.00089 -0.00028
In3 0.00014 0.00106 0.00009
In4 -0.00040 -0.00188 -0.00385
In5 0.00036 -0.00351 0.00188
In6 -0.00028 0.00057 0.00183
In7 -0.00007 -0.00202 0.02456
In8 0.00019 0.00034 0.00048

Ni7 moved by -0.00024 -0.00063 -0.01498
Si1 -0.00007 0.00199 -0.00098
Si2 0.00001 -0.00237 -0.00154
Si3 -0.00011 0.00038 0.00015
Si4 0.00009 -0.00081 -0.00153
Si5 -0.00008 0.00105 -0.00056
Si6 0.00005 0.00005 -0.00123
Si7 -0.00092 0.00355 -0.02647
Si8 0.00012 -0.00314 0.00376
Si9 0.00013 0.00125 0.00028
Si10 -0.00015 -0.00383 -0.00504
Si11 -0.00081 -0.02429 -0.02061
Si12 0.00047 0.00165 0.00131
Ni1 0.00006 -0.00073 -0.00072
Ni2 0.00002 0.00069 0.00833
Ni3 0.00000 0.00014 -0.00037
Ni4 0.00045 0.00006 -0.00118
Ni5 0.00016 -0.00053 -0.00333
Ni6 -0.00017 0.00030 0.00148
Ni7 0.00212 -0.01287 0.13719
Ni8 -0.00017 0.00198 -0.00005
Ni9 -0.00014 -0.00809 -0.01881
Ni10 -0.00081 0.02025 -0.04598
Ni11 0.00108 -0.00054 -0.00094
Ni12 -0.00136 0.01814 0.00437
In1 -0.00014 -0.00141 -0.00039
In2 0.00014 0.00129 0.00012
In3 0.00026 0.00142 0.00421
In4 0.00000 -0.00056 -0.00048
In5 0.00033 -0.00507 0.00117
In6 -0.00014 -0.00131 -0.00408
In7 -0.00064 0.01105 -0.02965
In8 0.00021 0.00032 0.00157

Ni11 moved by 0.01500 -0.00003 -0.00017
Si1 0.00051 0.00226 -0.00109
Si2 0.00008 -0.00223 0.00111
Si3 -0.00013 0.00072 0.00147
Si4 -0.00008 -0.00071 -0.00147
Si5 0.00035 0.00056 -0.00055
Si6 0.00009 -0.00057 0.00055
Si7 -0.00009 0.00298 -0.00381
Si8 0.00157 -0.00301 0.00382
Si9 0.07748 -0.00056 -0.00190
Si10 -0.00020 -0.00128 -0.00054
Si11 -0.00011 -0.00151 -0.00017
Si12 -0.00120 0.00177 0.00018
Ni1 0.00067 -0.00052 -0.00087
Ni2 0.00001 0.00051 0.00084
Ni3 0.00204 -0.00012 -0.00064
Ni4 0.00049 -0.00004 -0.00062
Ni5 0.00014 -0.00039 -0.00191
Ni6 -0.00080 0.00038 0.00190
Ni7 0.00019 -0.00191 -0.00019
Ni8 0.05394 0.00303 -0.00100
Ni9 -0.00001 0.00017 0.00062
Ni10 -0.00046 0.00002 0.00063
Ni11 -0.14464 -0.00016 0.00284
Ni12 -0.00123 0.00053 0.00078
In1 -0.00003 -0.00108 0.00009
In2 -0.00009 0.00108 -0.00006
In3 0.00039 0.00124 0.00220
In4 -0.00091 -0.00129 -0.00223
In5 0.01361 -0.00413 0.00154
In6 -0.00041 -0.00022 -0.00112
In7 -0.00032 0.00427 -0.00151
In8 -0.00085 0.00022 0.00112

Ni11 moved by -0.01500 0.00003 0.00017
Si1 -0.00063 0.00225 -0.00110
Si2 0.00005 -0.00228 0.00111
Si3 -0.00006 0.00071 0.00149
Si4 0.00026 -0.00071 -0.00149
Si5 -0.00048 0.00058 -0.00051
Si6 0.00004 -0.00058 0.00053
Si7 -0.00015 0.00309 -0.00368
Si8 -0.00132 -0.00293 0.00364
Si9 -0.07715 0.00000 0.00008
Si10 -0.00016 -0.00129 -0.00049
Si11 -0.00060 -0.00157 -0.00018
Si12 0.00191 0.00170 0.00001
Ni1 -0.00054 -0.00049 -0.00079
Ni2 -0.00014 0.00053 0.00082
Ni3 -0.00205 -0.00018 -0.00054
Ni4 0.00045 0.00001 -0.00060
Ni5 0.00021 -0.00038 -0.00191
Ni6 0.00045 0.00038 0.00190
Ni7 0.00022 -0.00190 -0.00039
Ni8 -0.05436 0.00341 0.00024
Ni9 0.00002 0.00015 0.00061
Ni10 -0.00048 0.00003 0.00056
Ni11 0.14704 -0.00123 -0.00069
Ni12 -0.00113 0.00048 0.00057
In1 -0.00021 -0.00109 0.00009
In2 0.00033 0.00109 -0.00009
In3 0.00002 0.00122 0.00205
In4 0.00050 -0.00118 -0.00200
In5 -0.01292 -0.00406 0.00224
In6 0.00001 -0.00046 -0.00099
In7 -0.00036 0.00431 -0.00150
In8 0.00125 0.00040 0.00101

Ni11 moved by 0.00005 0.01500 -0.00005
Si1 -0.00007 0.00275 -0.00122
Si2 0.00006 -0.00223 0.00110
Si3 -0.00009 0.00074 0.00140
Si4 0.00010 -0.00079 -0.00107
Si5 -0.00006 0.00065 -0.00045
Si6 0.00007 -0.00057 0.00054
Si7 -0.00012 0.00305 -0.00385
Si8 0.00008 -0.00416 0.00069
Si9 0.00040 0.02897 0.02138
Si10 -0.00018 -0.00124 -0.00035
Si11 -0.00035 -0.00150 -0.00058
Si12 0.00065 0.08717 0.00486
Ni1 0.00006 -0.00048 -0.00093
Ni2 -0.00006 0.00054 0.00107
Ni3 -0.00003 -0.00044 -0.00088
Ni4 0.00047 0.00233 -0.00175
Ni5 0.00018 -0.00031 -0.00192
Ni6 -0.00017 0.00049 0.00202
Ni7 0.00021 -0.00180 -0.00026
Ni8 -0.00038 0.04350 -0.01963
Ni9 0.00001 0.00014 0.00057
Ni10 -0.00047 -0.00001 0.00075
Ni11 0.00084 -0.15548 -0.00835
Ni12 -0.00116 0.00061 0.00072
In1 -0.00012 -0.00110 0.00031
In2 0.00012 0.00102 0.00008
In3 0.00021 0.00122 0.00194
In4 -0.00026 -0.00221 -0.00251
In5 0.00038 -0.00572 0.00936
In6 -0.00020 -0.00015 -0.00062
In7 -0.00034 0.00422 -0.00147
In8 0.00022 0.00080 -0.00096

Ni11 moved by -0.00005 -0.01500 0.00005
Si1 -0.00006 0.00174 -0.00095
Si2 0.00006 -0.00228 0.00111
Si3 -0.00009 0.00069 0.00157
Si4 0.00009 -0.00064 -0.00187
Si5 -0.00007 0.00051 -0.00061
Si6 0.00006 -0.00058 0.00053
Si7 -0.00012 0.00302 -0.00363
Si8 0.00016 -0.00167 0.00633
Si9 -0.00006 -0.02678 -0.02126
Si10 -0.00018 -0.00133 -0.00068
Si11 -0.00036 -0.00158 0.00022
Si12 0.00007 -0.08663 -0.00383
Ni1 0.00007 -0.00056 -0.00073
Ni2 -0.00007 0.00050 0.00058
Ni3 0.00002 0.00011 -0.00031
Ni4 0.00047 -0.00237 0.00050
Ni5 0.00017 -0.00046 -0.00189
Ni6 -0.00018 0.00027 0.00178
Ni7 0.00020 -0.00201 -0.00033
Ni8 -0.00004 -0.03960 0.01924
Ni9 0.00000 0.00019 0.00064
Ni10 -0.00047 0.00005 0.00043
Ni11 0.00155 0.15707 0.00845
Ni12 -0.00120 0.00040 0.00064
In1 -0.00012 -0.00108 -0.00015
In2 0.00012 0.00116 -0.00026
In3 0.00020 0.00126 0.00231
In4 -0.00015 -0.00025 -0.00172
In5 0.00030 -0.00285 -0.00627
In6 -0.00020 -0.00052 -0.00147
In7 -0.00035 0.00436 -0.00154
In8 0.00019 -0.00015 0.00317

Ni11 moved by 0.00024 0.00063 0.01498
Si1 -0.00005 0.00279 -0.00026
Si2 0.00006 -0.00213 0.00114
Si3 -0.00009 0.00065 0.00140
Si4 0.00007 -0.00049 -0.00220
Si5 -0.00006 0.00037 -0.00131
Si6 0.00007 -0.00043 0.00026
Si7 -0.00013 0.00283 -0.00392
Si8 0.00023 -0.00210 0.00995
Si9 0.00084 0.02769 0.02698
Si10 -0.00016 -0.00140 -0.00094
Si11 -0.00035 -0.00107 0.00004
Si12 0.00037 -0.00119 0.00212
Ni1 0.00008 0.00035 0.00039
Ni2 -0.00006 0.00055 0.00133
Ni3 0.00006 -0.00216 0.00732
Ni4 0.00049 0.00144 0.00298
Ni5 0.00016 -0.00037 -0.00183
Ni6 -0.00017 0.00043 0.00329
Ni7 0.00022 -0.00158 -0.00005
Ni8 -0.00004 -0.01453 -0.00323
Ni9 0.00002 -0.00003 0.00074
Ni10 -0.00046 0.00022 0.00081
Ni11 -0.00008 -0.01575 -0.05880
Ni12 -0.00107 0.00055 0.00189
In1 -0.00013 -0.00096 0.00012
In2 0.00014 0.00122 -0.00001
In3 0.00018 0.00142 0.00083
In4 -0.00032 -0.00278 -0.00635
In5 0.00037 0.00082 0.01695
In6 -0.00015 0.00001 -0.00081
In7 -0.00031 0.00454 -0.00199
In8 0.00025 0.00111 0.00313

Ni11 moved by -0.00024 -0.00063 -0.01498
Si1 -0.00008 0.00163 -0.00201
Si2 0.00006 -0.00238 0.00109
Si3 -0.00010 0.00078 0.00157
Si4 0.00011 -0.00096 -0.00073
Si5 -0.00007 0.00079 0.00026
Si6 0.00006 -0.00072 0.00083
Si7 -0.00011 0.00324 -0.00357
Si8 0.00000 -0.00308 -0.00373
Si9 -0.00051 -0.02602 -0.02600
Si10 -0.00020 -0.00118 -0.00012
Si11 -0.00037 -0.00199 -0.00039
Si12 0.00034 0.00441 -0.00214
Ni1 0.00006 -0.00135 -0.00207
Ni2 -0.00008 0.00049 0.00031
Ni3 -0.00007 0.00184 -0.00853
Ni4 0.00044 -0.00162 -0.00426
Ni5 0.00018 -0.00041 -0.00200
Ni6 -0.00018 0.00035 0.00048
Ni7 0.00019 -0.00223 -0.00052
Ni8 -0.00037 0.01831 0.00402
Ni9 -0.00001 0.00035 0.00048
Ni10 -0.00048 -0.00017 0.00038
Ni11 0.00249 0.01455 0.05836
Ni12 -0.00130 0.00045 -0.00050
In1 -0.00011 -0.00121 0.00005
In2 0.00011 0.00095 -0.00015
In3 0.00023 0.00107 0.00339
In4 -0.00009 0.00035 0.00205
In5 0.00032 -0.00907 -0.01341
In6 -0.00026 -0.00069 -0.00134
In7 -0.00037 0.00405 -0.00105
In8 0.00015 -0.00054 -0.00073

In1 moved by 0.01500 -0.00003 -0.00017
Si1 0.00003 0.00225 -0.00113
Si2 0.00047 -0.00225 0.00111
Si3 0.00221 0.00069 0.00151
Si4 0.00079 -0.00072 -0.00147
Si5 -0.00255 0.00055 -0.00064
Si6 0.01734 -0.00041 0.00002
Si7 0.00039 0.00303 -0.00375
Si8 0.00004 -0.00303 0.00374
Si9 0.00017 0.00129 0.00053
Si10 -0.00034 -0.00129 -0.00053
Si11 -0.00020 -0.00154 -0.00019
Si12 0.00034 0.00154 0.00018
Ni1 0.00027 -0.00052 -0.00078
Ni2 -0.00581 0.00052 0.00094
Ni3 0.00005 -0.00016 -0.00061
Ni4 0.00112 -0.00003 -0.00059
Ni5 0.01895 -0.00074 -0.00276
Ni6 0.00012 0.00041 0.00187
Ni7 0.00018 -0.00191 -0.00027
Ni8 -0.00016 0.00190 0.00028
Ni9 0.00024 0.00016 0.00060
Ni10 -0.00133 0.00003 0.00061
Ni11 0.00127 -0.00051 -0.00070
Ni12 -0.00139 0.00051 0.00070
In1 -0.05733 -0.00027 0.00145
In2 0.02511 0.00051 -0.00010
In3 0.00023 0.00123 0.00213
In4 -0.00023 -0.00123 -0.00213
In5 0.00039 -0.00429 0.00150
In6 -0.00017 -0.00033 -0.00105
In7 -0.00038 0.00429 -0.00150
In8 0.00017 0.00033 0.00105

In1 moved by -0.01500 0.00003 0.00017
Si1 -0.00016 0.00225 -0.00113
Si2 -0.00034 -0.00224 0.00111
Si3 -0.00239 0.00070 0.00158
Si4 -0.00061 -0.00072 -0.00146
Si5 0.00242 0.00050 -0.00073
Si6 -0.01721 -0.00024 0.00028
Si7 -0.00063 0.00303 -0.00374
Si8 0.00021 -0.00304 0.00375
Si9 0.00019 0.00128 0.00050
Si10 -0.00002 -0.00128 -0.00050
Si11 -0.00052 -0.00155 -0.00017
Si12 0.00037 0.00155 0.00017
Ni1 -0.00014 -0.00051 -0.00077
Ni2 0.00568 0.00049 0.00082
Ni3 -0.00006 -0.00016 -0.00061
Ni4 -0.00018 -0.00002 -0.00058
Ni5 -0.01862 -0.00065 -0.00231
Ni6 -0.00047 0.00040 0.00184
Ni7 0.00024 -0.00191 -0.00030
Ni8 -0.00026 0.00190 0.00031
Ni9 -0.00023 0.00017 0.00061
Ni10 0.00039 0.00002 0.00058
Ni11 0.00109 -0.00050 -0.00067
Ni12 -0.00097 0.00050 0.00066
In1 0.05711 -0.00085 0.00030
In2 -0.02486 0.00087 0.00046
In3 0.00017 0.00124 0.00212
In4 -0.00018 -0.00124 -0.00212
In5 0.00029 -0.00429 0.00150
In6 -0.00023 -0.00033 -0.00105
In7 -0.00030 0.00429 -0.00151
In8 0.00023 0.00033 0.00105

In1 moved by 0.00005 0.01500 -0.00005
Si1 -0.00004 0.00363 0.00018
Si2 0.00005 -0.00370 0.00086
Si3 -0.00006 0.00705 0.00283
Si4 0.00007 -0.00101 -0.00264
Si5 0.00017 0.00590 0.01685
Si6 -0.00010 0.01260 -0.01227
Si7 -0.00013 0.00341 -0.00358
Si8 0.00013 -0.00343 0.00400
Si9 0.00018 0.00124 0.00055
Si10 -0.00018 -0.00106 -0.00079
Si11 -0.00036 -0.00166 -0.00031
Si12 0.00037 0.00157 0.00008
Ni1 0.00005 -0.00080 -0.00318
Ni2 -0.00014 0.00176 -0.00431
Ni3 -0.00002 -0.00034 -0.00128
Ni4 0.00046 0.00000 -0.00150
Ni5 0.00025 0.00058 0.00375
Ni6 -0.00019 0.00216 0.00101
Ni7 0.00021 -0.00212 0.00004
Ni8 -0.00020 0.00214 0.00008
Ni9 0.00001 0.00050 0.00029
Ni10 -0.00046 -0.00009 0.00239
Ni11 0.00119 -0.00052 -0.00056
Ni12 -0.00119 0.00044 0.00082
In1 -0.00010 -0.08225 0.00734
In2 0.00001 0.05402 -0.01071
In3 0.00020 0.00121 0.00199
In4 -0.00020 -0.00120 -0.00207
In5 0.00035 -0.00430 0.00145
In6 -0.00020 -0.00034 -0.00100
In7 -0.00035 0.00415 -0.00141
In8 0.00020 0.00046 0.00108

In1 moved by -0.00005 -0.01500 0.00005
Si1 -0.00008 0.00086 -0.00242
Si2 0.00007 -0.00082 0.00135
Si3 -0.00012 -0.00556 0.00010
Si4 0.00011 -0.00044 -0.00030
Si5 -0.00030 -0.00488 -0.01753
Si6 0.00022 -0.01371 0.01298
Si7 -0.00012 0.00266 -0.00390
Si8 0.00012 -0.00263 0.00348
Si9 0.00018 0.00134 0.00049
Si10 -0.00018 -0.00151 -0.00023
Si11 -0.00035 -0.00143 -0.00005
Si12 0.00035 0.00152 0.00028
Ni1 0.00009 -0.00023 0.00158
Ni2 0.00000 -0.00085 0.00613
Ni3 0.00001 0.00002 0.00006
Ni4 0.00048 -0.00004 0.00033
Ni5 0.00009 -0.00122 -0.00792
Ni6 -0.00016 -0.00131 0.00303
Ni7 0.00020 -0.00169 -0.00064
Ni8 -0.00021 0.00167 0.00051
Ni9 0.00000 -0.00018 0.00093
Ni10 -0.00049 0.00014 -0.00119
Ni11 0.00118 -0.00050 -0.00081
Ni12 -0.00118 0.00058 0.00055
In1 -0.00015 0.08051 -0.00810
In2 0.00024 -0.05229 0.01136
In3 0.00020 0.00125 0.00225
In4 -0.00021 -0.00127 -0.00217
In5 0.00033 -0.00427 0.00155
In6 -0.00020 -0.00033 -0.00110
In7 -0.00033 0.00443 -0.00159
In8 0.00020 0.00020 0.00102

In1 moved by 0.00024 0.00063 0.01498
Si1 -0.00004 0.00277 0.00063
Si2 0.00010 -0.00200 0.00413
Si3 0.00000 0.00229 0.00993
Si4 0.00016 -0.00007 0.00397
Si5 0.00044 0.02149 0.03768
Si6 0.00028 -0.01344 0.01047
Si7 -0.00011 0.00248 -0.00340
Si8 0.00012 -0.00310 0.00378
Si9 0.00018 0.00124 0.00051
Si10 -0.00018 -0.00140 -0.00061
Si11 -0.00035 -0.00174 -0.00048
Si12 0.00034 0.00128 0.00012
Ni1 0.00009 -0.00127 0.00196
Ni2 0.00032 -0.00725 0.03873
Ni3 -0.00001 -0.00077 -0.00064
Ni4 0.00048 0.00001 -0.00014
Ni5 0.00050 0.01073 0.01855
Ni6 -0.00003 -0.00750 0.01712
Ni7 0.00022 -0.00179 0.00020
Ni8 -0.00021 0.00216 0.00008
Ni9 0.00000 0.00038 0.00042
Ni10 -0.00048 0.00053 -0.00002
Ni11 0.00119 -0.00028 -0.00065
Ni12 -0.00117 0.00068 0.00075
In1 -0.00208 0.00206 -0.14354
In2 0.00023 -0.00764 0.00070
In3 0.00020 0.00131 0.00210
In4 -0.00020 -0.00130 -0.00250
In5 0.00034 -0.00418 0.00163
In6 -0.00021 -0.00023 -0.00091
In7 -0.00034 0.00439 -0.00166
In8 0.00021 0.00018 0.00108

In1 moved by -0.00024 -0.00063 -0.01498
Si1 -0.00008 0.00172 -0.00289
Si2 0.00002 -0.00249 -0.00199
Si3 -0.00019 -0.00093 -0.00710
Si4 0.00003 -0.00137 -0.00686
Si5 -0.00054 -0.01912 -0.03667
Si6 -0.00016 0.01273 -0.00958
Si7 -0.00013 0.00356 -0.00409
Si8 0.00012 -0.00296 0.00370
Si9 0.00018 0.00135 0.00052
Si10 -0.00017 -0.00116 -0.00042
Si11 -0.00036 -0.00134 0.00012
Si12 0.00038 0.00180 0.00023
Ni1 0.00004 0.00026 -0.00348
Ni2 -0.00048 0.00897 -0.04016
Ni3 -0.00001 0.00044 -0.00055
Ni4 0.00047 -0.00005 -0.00099
Ni5 -0.00018 -0.01205 -0.02313
Ni6 -0.00031 0.00773 -0.01216
Ni7 0.00019 -0.00202 -0.00079
Ni8 -0.00021 0.00165 0.00052
Ni9 0.00001 -0.00007 0.00078
Ni10 -0.00047 -0.00048 0.00117
Ni11 0.00118 -0.00073 -0.00072
Ni12 -0.00119 0.00034 0.00061
In1 0.00186 -0.00552 0.14485
In2 0.00001 0.00994 -0.00116
In3 0.00021 0.00115 0.00214
In4 -0.00020 -0.00117 -0.00174
In5 0.00034 -0.00440 0.00136
In6 -0.00019 -0.00044 -0.00120
In7 -0.00035 0.00419 -0.00134
In8 0.00019 0.00048 0.00102

In3 moved by 0.01500 -0.00003 -0.00017
Si1 -0.00006 0.00223 -0.00110
Si2 0.00013 -0.00225 0.00110
Si3 -0.00012 0.00072 0.00149
Si4 0.00011 -0.00071 -0.00147
Si5 -0.00006 0.00057 -0.00053
Si6 0.00010 -0.00058 0.00053
Si7 0.00010 0.00300 -0.00377
Si8 0.00009 -0.00298 0.00379
Si9 0.00016 0.00126 0.00054
Si10 -0.00055 -0.00126 -0.00047
Si11 0.00024 -0.00150 -0.00014
Si12 0.00024 0.00146 0.00017
Ni1 0.00003 -0.00050 -0.00084
Ni2 -0.00004 0.00051 0.00080
Ni3 0.00000 -0.00018 -0.00060
Ni4 0.00046 -0.00001 -0.00065
Ni5 0.00015 -0.00039 -0.00191
Ni6 -0.00019 0.00038 0.00190
Ni7 0.00046 -0.00193 -0.00034
Ni8 -0.00016 0.00186 0.00012
Ni9 -0.00004 0.00018 0.00061
Ni10 -0.00045 0.00000 0.00062
Ni11 0.00137 -0.00050 -0.00070
Ni12 -0.00189 0.00046 0.00062
In1 -0.00009 -0.00109 0.00008
In2 0.00010 0.00109 -0.00008
In3 -0.02378 -0.00029 0.00410
In4 0.01797 -0.00010 -0.00323
In5 0.00031 -0.00421 0.00143
In6 0.00814 0.00034 -0.00224
In7 -0.00200 0.00430 -0.00129
In8 -0.00072 0.00011 0.00149

In3 moved by -0.01500 0.00003 0.00017
Si1 -0.00006 0.00228 -0.00112
Si2 0.00000 -0.00226 0.00112
Si3 -0.00006 0.00071 0.00147
Si4 0.00007 -0.00072 -0.00148
Si5 -0.00007 0.00059 -0.00054
Si6 0.00003 -0.00057 0.00054
Si7 -0.00034 0.00307 -0.00373
Si8 0.00016 -0.00309 0.00369
Si9 0.00020 0.00131 0.00051
Si10 0.00019 -0.00131 -0.00054
Si11 -0.00095 -0.00161 -0.00022
Si12 0.00048 0.00160 0.00017
Ni1 0.00010 -0.00054 -0.00082
Ni2 -0.00010 0.00053 0.00086
Ni3 -0.00002 -0.00015 -0.00061
Ni4 0.00048 -0.00004 -0.00054
Ni5 0.00020 -0.00038 -0.00191
Ni6 -0.00016 0.00039 0.00192
Ni7 -0.00005 -0.00187 -0.00026
Ni8 -0.00025 0.00194 0.00047
Ni9 0.00006 0.00014 0.00061
Ni10 -0.00049 0.00004 0.00057
Ni11 0.00099 -0.00051 -0.00068
Ni12 -0.00048 0.00055 0.00073
In1 -0.00015 -0.00109 0.00009
In2 0.00015 0.00109 -0.00009
In3 0.02419 0.00254 0.00019
In4 -0.01838 -0.00185 -0.00157
In5 0.00037 -0.00435 0.00158
In6 -0.00854 -0.00128 0.00068
In7 0.00131 0.00428 -0.00185
In8 0.00113 0.00055 0.00073

In3 moved by 0.00005 0.01500 -0.00005
Si1 -0.00007 0.00229 -0.00119
Si2 0.00008 -0.00219 0.00097
Si3 -0.00010 0.00073 0.00170
Si4 0.00011 -0.00072 -0.00157
Si5 -0.00007 0.00058 -0.00075
Si6 0.00007 -0.00055 0.00065
Si7 -0.00012 0.00304 -0.00408
Si8 0.00011 -0.00329 0.00415
Si9 0.00016 0.00128 0.00000
Si10 -0.00017 -0.00116 0.00031
Si11 -0.00048 -0.00146 -0.00113
Si12 0.00047 0.00194 0.00184
Ni1 0.00006 -0.00063 -0.00061
Ni2 -0.00006 0.00059 0.00047
Ni3 0.00001 -0.00012 -0.00043
Ni4 0.00048 0.00017 -0.00069
Ni5 0.00017 -0.00038 -0.00193
Ni6 -0.00018 0.00026 0.00186
Ni7 0.00012 -0.00163 -0.00047
Ni8 -0.00016 0.00188 -0.00036
Ni9 -0.00002 0.00033 0.00054
Ni10 -0.00048 -0.00027 0.00081
Ni11 0.00120 -0.00053 -0.00050
Ni12 -0.00126 -0.00048 -0.00085
In1 -0.00012 -0.00111 0.00016
In2 0.00012 0.00113 -0.00015
In3 -0.00129 -0.04751 0.01340
In4 0.00077 0.04118 -0.01002
In5 0.00037 -0.00460 0.00061
In6 0.00024 0.00687 -0.01355
In7 -0.00034 0.00426 0.00295
In8 0.00041 0.00008 0.00788

In3 moved by -0.00005 -0.01500 0.00005
Si1 -0.00005 0.00222 -0.00102
Si2 0.00005 -0.00231 0.00124
Si3 -0.00008 0.00070 0.00126
Si4 0.00008 -0.00071 -0.00139
Si5 -0.00006 0.00057 -0.00032
Si6 0.00006 -0.00061 0.00042
Si7 -0.00012 0.00303 -0.00339
Si8 0.00013 -0.00278 0.00333
Si9 0.00020 0.00130 0.00102
Si10 -0.00019 -0.00141 -0.00132
Si11 -0.00024 -0.00164 0.00078
Si12 0.00024 0.00115 -0.00149
Ni1 0.00008 -0.00041 -0.00106
Ni2 -0.00007 0.00045 0.00119
Ni3 -0.00002 -0.00020 -0.00079
Ni4 0.00046 -0.00022 -0.00050
Ni5 0.00018 -0.00039 -0.00189
Ni6 -0.00017 0.00051 0.00196
Ni7 0.00030 -0.00218 -0.00010
Ni8 -0.00025 0.00192 0.00095
Ni9 0.00003 -0.00001 0.00069
Ni10 -0.00046 0.00032 0.00038
Ni11 0.00117 -0.00049 -0.00086
Ni12 -0.00110 0.00149 0.00217
In1 -0.00012 -0.00107 0.00001
In2 0.00012 0.00105 -0.00001
In3 0.00166 0.04968 -0.00859
In4 -0.00112 -0.04336 0.00496
In5 0.00031 -0.00399 0.00242
In6 -0.00066 -0.00751 0.01175
In7 -0.00034 0.00425 -0.00591
In8 -0.00001 0.00067 -0.00587

In3 moved by 0.00024 0.00063 0.01498
Si1 -0.00007 0.00209 -0.00140
Si2 0.00006 -0.00251 0.00084
Si3 -0.00009 0.00085 0.00130
Si4 0.00010 -0.00079 -0.00150
Si5 -0.00007 0.00049 -0.00047
Si6 0.00007 -0.00059 0.00089
Si7 -0.00013 0.00327 -0.00438
Si8 0.00012 -0.00304 0.00476
Si9 0.00023 0.00155 0.00066
Si10 -0.00022 -0.00074 0.00090
Si11 -0.00031 -0.00247 0.00040
Si12 0.00016 0.00102 0.00073
Ni1 0.00007 -0.00057 -0.00064
Ni2 -0.00007 0.00045 0.00091
Ni3 -0.00001 -0.00014 -0.00076
Ni4 0.00044 0.00006 -0.00119
Ni5 0.00019 -0.00036 -0.00199
Ni6 -0.00018 0.00028 0.00195
Ni7 0.00019 -0.00150 -0.00239
Ni8 -0.00031 0.00105 -0.00141
Ni9 -0.00001 0.00057 0.00079
Ni10 -0.00047 -0.00022 0.00100
Ni11 0.00125 -0.00070 -0.00195
Ni12 -0.00136 0.00006 -0.00360
In1 -0.00012 -0.00122 0.00007
In2 0.00011 0.00114 -0.00047
In3 0.00131 0.01018 -0.03669
In4 -0.00074 -0.00697 -0.00475
In5 0.00030 -0.00549 0.00215
In6 -0.00125 -0.00971 0.01284
In7 0.00023 0.01127 0.01658
In8 0.00058 0.00268 0.01679

In3 moved by -0.00024 -0.00063 -0.01498
Si1 -0.00006 0.00241 -0.00081
Si2 0.00007 -0.00200 0.00137
Si3 -0.00009 0.00058 0.00165
Si4 0.00008 -0.00064 -0.00146
Si5 -0.00007 0.00066 -0.00061
Si6 0.00006 -0.00056 0.00018
Si7 -0.00011 0.00280 -0.00309
Si8 0.00012 -0.00303 0.00271
Si9 0.00013 0.00102 0.00036
Si10 -0.00014 -0.00183 -0.00192
Si11 -0.00040 -0.00062 -0.00067
Si12 0.00055 0.00209 -0.00031
Ni1 0.00007 -0.00048 -0.00102
Ni2 -0.00007 0.00059 0.00076
Ni3 0.00000 -0.00016 -0.00045
Ni4 0.00050 -0.00011 0.00000
Ni5 0.00016 -0.00040 -0.00183
Ni6 -0.00017 0.00049 0.00185
Ni7 0.00022 -0.00230 0.00178
Ni8 -0.00011 0.00275 0.00195
Ni9 0.00002 -0.00026 0.00043
Ni10 -0.00047 0.00028 0.00018
Ni11 0.00112 -0.00032 0.00058
Ni12 -0.00101 0.00097 0.00489
In1 -0.00012 -0.00096 0.00010
In2 0.00013 0.00104 0.00030
In3 -0.00086 -0.00737 0.04033
In4 0.00033 0.00444 0.00078
In5 0.00038 -0.00305 0.00076
In6 0.00081 0.00868 -0.01461
In7 -0.00088 -0.00236 -0.01865
In8 -0.00021 -0.00233 -0.01554

In5 moved by 0.01500 -0.00003 -0.00017
Si1 0.00040 0.00225 -0.00111
Si2 0.00004 -0.00226 0.00112
Si3 -0.00011 0.00071 0.00149
Si4 -0.00013 -0.00071 -0.00147
Si5 0.00014 0.00058 -0.00054
Si6 0.00001 -0.00058 0.00055
Si7 -0.00007 0.00303 -0.00373
Si8 0.00064 -0.00302 0.00373
Si9 0.00326 0.00121 0.00048
Si10 -0.00013 -0.00131 -0.00053
Si11 -0.00040 -0.00147 -0.00012
Si12 0.01383 0.00183 -0.00029
Ni1 0.00009 -0.00054 -0.00084
Ni2 0.00000 0.00052 0.00080
Ni3 0.00015 -0.00017 -0.00060
Ni4 -0.00018 0.00000 -0.00062
Ni5 0.00016 -0.00038 -0.00192
Ni6 -0.00032 0.00039 0.00190
Ni7 0.00014 -0.00191 -0.00027
Ni8 -0.00429 0.00188 0.00040
Ni9 0.00000 0.00019 0.00061
Ni10 -0.00049 0.00001 0.00058
Ni11 0.01444 -0.00078 -0.00149
Ni12 -0.00116 0.00051 0.00071
In1 -0.00007 -0.00108 0.00009
In2 0.00008 0.00108 -0.00008
In3 0.00018 0.00128 0.00209
In4 -0.00186 -0.00129 -0.00181
In5 -0.04328 -0.00447 0.00289
In6 -0.00040 -0.00042 -0.00113
In7 -0.00048 0.00433 -0.00144
In8 0.01980 0.00058 0.00057

In5 moved by -0.01500 0.00003 0.00017
Si1 -0.00053 0.00224 -0.00110
Si2 0.00009 -0.00225 0.00110
Si3 -0.00008 0.00072 0.00147
Si4 0.00031 -0.00072 -0.00148
Si5 -0.00027 0.00058 -0.00054
Si6 0.00012 -0.00057 0.00053
Si7 -0.00017 0.00305 -0.00377
Si8 -0.00040 -0.00303 0.00373
Si9 -0.00290 0.00129 0.00062
Si10 -0.00023 -0.00126 -0.00050
Si11 -0.00031 -0.00161 -0.00024
Si12 -0.01312 0.00173 -0.00003
Ni1 0.00005 -0.00051 -0.00083
Ni2 -0.00013 0.00052 0.00086
Ni3 -0.00017 -0.00015 -0.00061
Ni4 0.00112 -0.00004 -0.00059
Ni5 0.00019 -0.00039 -0.00190
Ni6 -0.00003 0.00039 0.00192
Ni7 0.00028 -0.00190 -0.00030
Ni8 0.00388 0.00188 0.00029
Ni9 0.00001 0.00013 0.00061
Ni10 -0.00046 0.00003 0.00062
Ni11 -0.01208 -0.00060 -0.00075
Ni12 -0.00120 0.00050 0.00065
In1 -0.00017 -0.00110 0.00009
In2 0.00016 0.00110 -0.00010
In3 0.00023 0.00120 0.00219
In4 0.00145 -0.00120 -0.00255
In5 0.04397 -0.00353 0.00110
In6 0.00000 -0.00023 -0.00096
In7 -0.00021 0.00423 -0.00158
In8 -0.01939 -0.00049 0.00204

In5 moved by 0.00005 0.01500 -0.00005
Si1 -0.00007 0.00221 -0.00088
Si2 0.00006 -0.00229 0.00111
Si3 -0.00009 0.00075 0.00141
Si4 0.00010 -0.00045 -0.00174
Si5 -0.00007 0.00040 -0.00092
Si6 0.00007 -0.00059 0.00051
Si7 -0.00011 0.00315 -0.00391
Si8 0.00009 -0.00359 0.00411
Si9 0.00026 0.00658 0.00215
Si10 -0.00019 -0.00126 -0.00068
Si11 -0.00025 -0.00166 -0.00057
Si12 0.00008 0.01281 -0.01193
Ni1 0.00007 -0.00065 -0.00043
Ni2 -0.00007 0.00052 0.00073
Ni3 -0.00002 -0.00006 -0.00134
Ni4 0.00047 0.00001 0.00088
Ni5 0.00018 -0.00044 -0.00168
Ni6 -0.00017 0.00039 0.00225
Ni7 0.00028 -0.00145 0.00047
Ni8 -0.00034 0.00331 -0.00636
Ni9 0.00001 0.00007 0.00064
Ni10 -0.00045 -0.00002 0.00079
Ni11 0.00124 -0.00188 0.00423
Ni12 -0.00120 0.00044 0.00093
In1 -0.00012 -0.00110 0.00020
In2 0.00012 0.00095 0.00002
In3 0.00026 0.00093 0.00091
In4 -0.00011 -0.00126 0.00470
In5 -0.00023 -0.06350 0.01441
In6 -0.00017 0.00027 -0.00044
In7 -0.00029 0.00420 -0.00154
In8 0.00068 0.04322 -0.00803

In5 moved by -0.00005 -0.01500 0.00005
Si1 -0.00006 0.00229 -0.00133
Si2 0.00006 -0.00222 0.00110
Si3 -0.00009 0.00068 0.00155
Si4 0.00008 -0.00098 -0.00121
Si5 -0.00006 0.00076 -0.00015
Si6 0.00006 -0.00056 0.00057
Si7 -0.00013 0.00292 -0.00358
Si8 0.00015 -0.00249 0.00334
Si9 0.00010 -0.00399 -0.00122
Si10 -0.00016 -0.00132 -0.00035
Si11 -0.00046 -0.00142 0.00021
Si12 0.00063 -0.00960 0.01192
Ni1 0.00007 -0.00039 -0.00124
Ni2 -0.00006 0.00052 0.00093
Ni3 0.00001 -0.00027 0.00014
Ni4 0.00047 -0.00004 -0.00207
Ni5 0.00017 -0.00033 -0.00213
Ni6 -0.00018 0.00038 0.00157
Ni7 0.00013 -0.00236 -0.00106
Ni8 -0.00007 0.00041 0.00701
Ni9 0.00000 0.00025 0.00058
Ni10 -0.00049 0.00007 0.00041
Ni11 0.00112 0.00101 -0.00568
Ni12 -0.00117 0.00057 0.00043
In1 -0.00012 -0.00107 -0.00002
In2 0.00012 0.00123 -0.00019
In3 0.00015 0.00154 0.00334
In4 -0.00028 -0.00128 -0.00881
In5 0.00095 0.05508 -0.01185
In6 -0.00023 -0.00093 -0.00164
In7 -0.00039 0.00437 -0.00149
In8 -0.00032 -0.04285 0.01093

In5 moved by 0.00024 0.00063 0.01498
Si1 -0.00006 0.00180 -0.00026
Si2 0.00008 -0.00215 0.00147
Si3 -0.00010 0.00069 0.00170
Si4 0.00010 -0.00075 -0.00124
Si5 -0.00007 0.00062 -0.00100
Si6 0.00006 -0.00054 0.00050
Si7 -0.00010 0.00307 -0.00415
Si8 0.00015 -0.00330 0.00660
Si9 0.00025 0.00306 0.00884
Si10 -0.00019 -0.00127 -0.00018
Si11 -0.00029 -0.00184 -0.00082
Si12 0.00030 -0.00917 0.00943
Ni1 0.00007 -0.00043 -0.00095
Ni2 -0.00006 0.00051 0.00069
Ni3 -0.00001 0.00007 -0.00109
Ni4 0.00046 0.00017 -0.00138
Ni5 0.00018 -0.00022 -0.00209
Ni6 -0.00018 0.00055 0.00202
Ni7 0.00027 -0.00189 0.00009
Ni8 0.00005 -0.00449 0.02630
Ni9 -0.00001 0.00017 0.00052
Ni10 -0.00047 -0.00008 0.00075
Ni11 0.00123 0.00711 0.01405
Ni12 -0.00119 0.00054 0.00022
In1 -0.00012 -0.00113 0.00023
In2 0.00012 0.00117 -0.00025
In3 0.00014 0.00032 0.00284
In4 0.00028 0.00345 0.01609
In5 -0.00039 0.00563 -0.07797
In6 -0.00026 -0.00012 0.00035
In7 -0.00026 0.00426 -0.00055
In8 0.00004 -0.00579 -0.00077

In5 moved by -0.00024 -0.00063 -0.01498
Si1 -0.00006 0.00269 -0.00195
Si2 0.00005 -0.00236 0.00075
Si3 -0.00008 0.00074 0.00126
Si4 0.00009 -0.00066 -0.00170
Si5 -0.00006 0.00052 -0.00008
Si6 0.00007 -0.00061 0.00057
Si7 -0.00014 0.00300 -0.00332
Si8 0.00009 -0.00275 0.00077
Si9 0.00011 -0.00057 -0.00801
Si10 -0.00017 -0.00130 -0.00085
Si11 -0.00043 -0.00124 0.00049
Si12 0.00041 0.01264 -0.00925
Ni1 0.00007 -0.00062 -0.00070
Ni2 -0.00007 0.00053 0.00096
Ni3 0.00000 -0.00040 -0.00015
Ni4 0.00049 -0.00021 0.00017
Ni5 0.00016 -0.00055 -0.00173
Ni6 -0.00017 0.00022 0.00179
Ni7 0.00015 -0.00193 -0.00069
Ni8 -0.00048 0.00884 -0.02792
Ni9 0.00002 0.00015 0.00070
Ni10 -0.00048 0.00014 0.00042
Ni11 0.00113 -0.00851 -0.01607
Ni12 -0.00117 0.00048 0.00114
In1 -0.00012 -0.00104 -0.00006
In2 0.00012 0.00101 0.00007
In3 0.00027 0.00215 0.00148
In4 -0.00065 -0.00552 -0.01933
In5 0.00108 -0.01505 0.08358
In6 -0.00015 -0.00057 -0.00245
In7 -0.00042 0.00431 -0.00247
In8 0.00037 0.00647 0.00256

In6 moved by 0.01500 -0.00003 -0.00017
Si1 -0.00008 0.00225 -0.00111
Si2 0.00004 -0.00223 0.00110
Si3 -0.00006 0.00070 0.00147
Si4 0.00009 -0.00071 -0.00150
Si5 -0.00007 0.00057 -0.00053
Si6 0.00001 -0.00057 0.00054
Si7 0.00005 0.00305 -0.00372
Si8 0.00010 -0.00303 0.00371
Si9 0.00020 0.00132 0.00054
Si10 -0.00038 -0.00125 -0.00052
Si11 0.00054 -0.00159 -0.00037
Si12 0.00052 0.00153 0.00016
Ni1 0.00008 -0.00051 -0.00080
Ni2 -0.00006 0.00053 0.00085
Ni3 0.00001 -0.00018 -0.00063
Ni4 0.00051 -0.00003 -0.00058
Ni5 0.00022 -0.00038 -0.00189
Ni6 -0.00012 0.00038 0.00193
Ni7 0.00006 -0.00188 -0.00035
Ni8 -0.00045 0.00189 0.00029
Ni9 0.00014 0.00015 0.00060
Ni10 -0.00006 0.00002 0.00060
Ni11 0.00097 -0.00051 -0.00062
Ni12 -0.00223 0.00055 0.00071
In1 -0.00009 -0.00109 0.00008
In2 0.00009 0.00109 -0.00008
In3 0.00854 0.00189 0.00054
In4 -0.00113 -0.00109 -0.00187
In5 0.00014 -0.00427 0.00143
In6 -0.02688 -0.00145 0.00061
In7 0.01926 0.00443 -0.00168
In8 0.00002 0.00042 0.00110

In6 moved by -0.01500 0.00003 0.00017
Si1 -0.00005 0.00226 -0.00111
Si2 0.00009 -0.00228 0.00112
Si3 -0.00012 0.00073 0.00148
Si4 0.00009 -0.00072 -0.00146
Si5 -0.00006 0.00058 -0.00055
Si6 0.00012 -0.00058 0.00054
Si7 -0.00029 0.00302 -0.00379
Si8 0.00015 -0.00304 0.00378
Si9 0.00015 0.00126 0.00049
Si10 0.00002 -0.00134 -0.00051
Si11 -0.00126 -0.00150 -0.00021
Si12 0.00020 0.00157 0.00021
Ni1 0.00006 -0.00053 -0.00085
Ni2 -0.00007 0.00051 0.00081
Ni3 -0.00002 -0.00015 -0.00060
Ni4 0.00043 -0.00002 -0.00062
Ni5 0.00013 -0.00039 -0.00193
Ni6 -0.00023 0.00039 0.00189
Ni7 0.00035 -0.00191 -0.00015
Ni8 0.00003 0.00192 0.00029
Ni9 -0.00012 0.00018 0.00063
Ni10 -0.00088 0.00003 0.00059
Ni11 0.00139 -0.00051 -0.00073
Ni12 -0.00014 0.00047 0.00062
In1 -0.00015 -0.00109 0.00010
In2 0.00015 0.00109 -0.00010
In3 -0.00814 0.00080 0.00320
In4 0.00073 -0.00136 -0.00230
In5 0.00054 -0.00432 0.00157
In6 0.02648 0.00113 -0.00270
In7 -0.01994 0.00354 -0.00074
In8 0.00038 0.00025 0.00099

In6 moved by 0.00005 0.01500 -0.00005
Si1 -0.00006 0.00227 -0.00113
Si2 0.00006 -0.00232 0.00147
Si3 -0.00011 0.00069 0.00147
Si4 0.00009 -0.00078 -0.00140
Si5 -0.00007 0.00054 -0.00061
Si6 0.00007 -0.00054 0.00078
Si7 -0.00011 0.00352 -0.00374
Si8 0.00013 -0.00296 0.00410
Si9 0.00022 0.00129 0.00059
Si10 -0.00023 -0.00126 -0.00147
Si11 0.00005 0.00153 0.01302
Si12 0.00029 0.00176 -0.00061
Ni1 0.00008 -0.00045 -0.00087
Ni2 -0.00007 0.00067 0.00049
Ni3 0.00000 -0.00034 -0.00093
Ni4 0.00046 0.00006 -0.00072
Ni5 0.00019 -0.00037 -0.00205
Ni6 -0.00018 0.00048 0.00196
Ni7 0.00027 -0.00243 0.00064
Ni8 -0.00031 0.00172 0.00031
Ni9 0.00000 0.00011 0.00051
Ni10 -0.00048 0.00017 0.00013
Ni11 0.00131 -0.00033 -0.00034
Ni12 -0.00126 0.00099 0.00149
In1 -0.00012 -0.00110 0.00019
In2 0.00012 0.00122 -0.00024
In3 0.00096 0.00840 -0.00760
In4 -0.00040 -0.00152 0.00031
In5 0.00025 -0.00369 0.00170
In6 -0.00167 -0.05460 0.00046
In7 0.00024 0.04715 -0.00898
In8 0.00028 0.00011 0.00109

In6 moved by -0.00005 -0.01500 0.00005
Si1 -0.00007 0.00224 -0.00108
Si2 0.00006 -0.00219 0.00075
Si3 -0.00008 0.00074 0.00150
Si4 0.00009 -0.00066 -0.00156
Si5 -0.00006 0.00061 -0.00046
Si6 0.00006 -0.00061 0.00030
Si7 -0.00013 0.00255 -0.00373
Si8 0.00012 -0.00311 0.00338
Si9 0.00014 0.00129 0.00044
Si10 -0.00013 -0.00132 0.00047
Si11 -0.00075 -0.00477 -0.01314
Si12 0.00043 0.00132 0.00098
Ni1 0.00006 -0.00059 -0.00078
Ni2 -0.00006 0.00037 0.00116
Ni3 -0.00001 0.00002 -0.00028
Ni4 0.00048 -0.00010 -0.00047
Ni5 0.00016 -0.00039 -0.00177
Ni6 -0.00017 0.00029 0.00186
Ni7 0.00015 -0.00140 -0.00126
Ni8 -0.00011 0.00209 0.00027
Ni9 0.00001 0.00022 0.00070
Ni10 -0.00047 -0.00013 0.00107
Ni11 0.00106 -0.00069 -0.00102
Ni12 -0.00110 0.00003 -0.00012
In1 -0.00012 -0.00108 -0.00002
In2 0.00012 0.00096 0.00007
In3 -0.00054 -0.00601 0.01154
In4 -0.00001 -0.00091 -0.00462
In5 0.00044 -0.00489 0.00131
In6 0.00129 0.05450 -0.00336
In7 -0.00096 -0.03893 0.00692
In8 0.00012 0.00056 0.00099

In6 moved by 0.00024 0.00063 0.01498
Si1 -0.00006 0.00218 -0.00097
Si2 0.00007 -0.00201 0.00100
Si3 -0.00009 0.00064 0.00158
Si4 0.00009 -0.00075 -0.00134
Si5 -0.00006 0.00057 -0.00069
Si6 0.00007 -0.00064 0.00059
Si7 -0.00011 0.00386 -0.00304
Si8 0.00012 -0.00293 0.00441
Si9 0.00016 0.00123 0.00064
Si10 -0.00010 -0.00071 0.00377
Si11 0.00020 0.01264 0.02815
Si12 0.00041 0.00173 -0.00015
Ni1 0.00006 -0.00042 -0.00096
Ni2 -0.00006 0.00070 0.00063
Ni3 0.00000 -0.00048 -0.00112
Ni4 0.00047 0.00016 -0.00111
Ni5 0.00016 -0.00017 -0.00192
Ni6 -0.00016 0.00046 0.00219
Ni7 0.00020 -0.00212 0.00274
Ni8 -0.00025 0.00163 -0.00025
Ni9 0.00003 -0.00039 0.00082
Ni10 -0.00046 -0.00021 0.00133
Ni11 0.00113 -0.00008 -0.00039
Ni12 -0.00113 -0.00161 0.00289
In1 -0.00012 -0.00103 0.00023
In2 0.00012 0.00113 -0.00006
In3 -0.00093 -0.01085 0.01583
In4 0.00033 0.00552 0.01343
In5 0.00027 -0.00366 0.00289
In6 0.00019 -0.00142 -0.06708
In7 -0.00077 -0.00333 -0.00322
In8 0.00023 0.00036 -0.00080

In6 moved by -0.00024 -0.00063 -0.01498
Si1 -0.00006 0.00232 -0.00124
Si2 0.00005 -0.00249 0.00121
Si3 -0.00009 0.00079 0.00138
Si4 0.00009 -0.00067 -0.00162
Si5 -0.00007 0.00058 -0.00039
Si6 0.00006 -0.00052 0.00047
Si7 -0.00013 0.00219 -0.00443
Si8 0.00012 -0.00314 0.00310
Si9 0.00020 0.00134 0.00036
Si10 -0.00026 -0.00185 -0.00472
Si11 -0.00088 -0.01484 -0.02669
Si12 0.00031 0.00136 0.00054
Ni1 0.00008 -0.00062 -0.00069
Ni2 -0.00007 0.00034 0.00103
Ni3 -0.00001 0.00015 -0.00010
Ni4 0.00048 -0.00021 -0.00009
Ni5 0.00019 -0.00060 -0.00190
Ni6 -0.00019 0.00031 0.00163
Ni7 0.00021 -0.00169 -0.00326
Ni8 -0.00016 0.00218 0.00082
Ni9 -0.00002 0.00071 0.00041
Ni10 -0.00048 0.00026 -0.00011
Ni11 0.00124 -0.00094 -0.00091
Ni12 -0.00123 0.00246 -0.00121
In1 -0.00012 -0.00114 -0.00006
In2 0.00012 0.00105 -0.00011
In3 0.00138 0.01371 -0.01189
In4 -0.00077 -0.00830 -0.01853
In5 0.00042 -0.00491 0.00013
In6 -0.00065 -0.00012 0.06409
In7 0.00009 0.01200 -0.00003
In8 0.00017 0.00029 0.00282
```

### The modes' shifts

Each relaxed mode's eigenvector was applied to the two cells' dynamical matrices, which gives its frequency in each to first order and keeps the modes paired. The bulk modulus from the two cells is 2.4712/0.02400 = 103.0 GPa. For the highest mode the slope is (398.15 − 388.00)/2.4712 = 4.11 cm⁻¹ per GPa, and its Grüneisen parameter, the modulus times the slope over the frequency, is 103.0 × 4.11/393.1 = 1.08. An error bar is half the difference between the slopes from squeezing and from stretching, so it holds both the noise and the curvature.

| cm⁻¹ | Symmetry | Squeezed | Stretched | Slope (cm⁻¹ per GPa) | Grüneisen parameter | Kinetic energy and motion |
| --- | --- | --- | --- | --- | --- | --- |
| 21.72 | Ag | 22.09 | 21.56 | 0.21 ± 0.09 | 1.02 | In 49%, Ni 34%, Si 16% |
| 23.90 | Au | 25.00 | 22.81 | 0.89 ± 0.03 | 3.83 | In 83% |
| 24.49 | Au | 26.14 | 23.03 | 1.26 ± 0.04 | 5.29 | In 80% |
| 28.13 | Ag | 28.79 | 27.43 | 0.55 ± 0.04 | 2.01 | Ni 43%, In 37%, Si 20% |
| 42.85 | Au | 43.89 | 41.77 | 0.86 ± 0.04 | 2.06 | In 76%, Ni 17% |
| 46.31 | Au | 48.50 | 44.31 | 1.69 ± 0.03 | 3.77 | In 85% |
| 48.43 | Ag | 50.51 | 46.55 | 1.60 ± 0.03 | 3.41 | In 69%, Ni 22% |
| 51.28 | Ag | 52.47 | 50.03 | 0.99 ± 0.06 | 1.98 | In 52%, Ni 34% |
| 54.87 | Ag | 56.87 | 52.71 | 1.68 ± 0.12 | 3.16 | In 47%, Ni 37%, Si 15% |
| 54.92 | Au | 58.46 | 51.70 | 2.73 ± 0.05 | 5.12 | In 71%, Ni 21% |
| 59.09 | Ag | 61.50 | 56.64 | 1.97 ± 0.08 | 3.43 | In 79% |
| 63.30 | Au | 65.04 | 61.55 | 1.41 ± 0.05 | 2.30 | In 58%, Ni 31% |
| 64.91 | Au | 66.74 | 63.08 | 1.48 ± 0.05 | 2.35 | In 60%, Ni 29% |
| 71.72 | Ag | 73.04 | 70.31 | 1.11 ± 0.08 | 1.59 | Ni 42%, In 41%, Si 17% |
| 81.79 | Ag | 83.99 | 79.78 | 1.70 ± 0.03 | 2.14 | Ni 68%, Si 21% |
| 83.50 | Ag | 86.06 | 80.91 | 2.09 ± 0.09 | 2.57 | In 56%, Ni 36% |
| 83.69 | Au | 85.71 | 81.66 | 1.64 ± 0.06 | 2.02 | Ni 47%, In 41% |
| 84.57 | Au | 86.93 | 82.29 | 1.88 ± 0.03 | 2.29 | Ni 57%, In 33% |
| 90.38 | Ag | 93.79 | 87.08 | 2.71 ± 0.05 | 3.09 | In 56%, Ni 37% |
| 98.64 | Au | 101.42 | 95.87 | 2.25 ± 0.08 | 2.34 | Ni 57%, In 31% |
| 99.19 | Au | 102.48 | 96.14 | 2.56 ± 0.02 | 2.66 | In 62%, Ni 29% |
| 101.53 | Ag | 107.08 | 96.26 | 4.38 ± 0.03 | 4.44 | In 62%, Ni 29% |
| 101.74 | Au | 105.35 | 98.26 | 2.87 ± 0.05 | 2.90 | Ni 49%, In 32%, Si 19% |
| 106.27 | Au | 109.89 | 102.65 | 2.93 ± 0.10 | 2.84 | In 62%, Ni 32% |
| 106.79 | Ag | 110.82 | 102.83 | 3.23 ± 0.08 | 3.12 | In 68%, Ni 27% |
| 109.12 | Au | 113.01 | 105.48 | 3.05 ± 0.01 | 2.87 | In 57%, Ni 29% |
| 112.02 | Ag | 114.46 | 109.67 | 1.94 ± 0.03 | 1.78 | Ni 58%, Si 26%, In 16% |
| 116.28 | Ag | 120.19 | 112.57 | 3.09 ± 0.03 | 2.73 | In 72%, Ni 23% |
| 119.53 | Ag | 123.37 | 115.67 | 3.11 ± 0.12 | 2.68 | Ni 73%, In 24% |
| 121.52 | Au | 125.74 | 117.27 | 3.43 ± 0.13 | 2.90 | Ni 92% |
| 123.88 | Ag | 126.17 | 121.54 | 1.87 ± 0.08 | 1.56 | In 76%, Ni 19% |
| 124.30 | Ag | 127.41 | 121.19 | 2.52 ± 0.09 | 2.09 | In 54%, Ni 41% |
| 126.38 | Ag | 129.16 | 123.46 | 2.31 ± 0.14 | 1.88 | In 77% |
| 126.76 | Au | 129.06 | 124.46 | 1.86 ± 0.07 | 1.51 | Ni 77%, In 16% |
| 130.58 | Au | 132.90 | 128.27 | 1.87 ± 0.07 | 1.48 | In 47%, Ni 46% |
| 132.86 | Ag | 135.64 | 130.14 | 2.23 ± 0.05 | 1.73 | Ni 71%, In 23% |
| 137.49 | Au | 143.02 | 132.17 | 4.39 ± 0.06 | 3.29 | In 71%, Ni 25% |
| 138.58 | Ag | 141.94 | 135.24 | 2.71 ± 0.08 | 2.01 | In 52%, Ni 42% |
| 140.84 | Ag | 145.20 | 136.52 | 3.51 ± 0.11 | 2.57 | In 61%, Ni 36% |
| 151.80 | Au | 153.83 | 149.75 | 1.65 ± 0.06 | 1.12 | Ni 67%, Si 18% |
| 153.41 | Au | 156.95 | 149.95 | 2.83 ± 0.07 | 1.90 | Ni 41%, In 40%, Si 19% |
| 153.69 | Ag | 156.16 | 151.23 | 1.99 ± 0.07 | 1.34 | In 50%, Ni 39% |
| 162.06 | Ag | 165.27 | 158.89 | 2.58 ± 0.07 | 1.64 | Ni 53%, In 38% |
| 180.61 | Ag | 183.74 | 177.48 | 2.53 ± 0.08 | 1.45 | Si 44%, Ni 42% |
| 191.23 | Au | 194.46 | 188.05 | 2.60 ± 0.07 | 1.40 | Si 41%, Ni 40%, In 20% |
| 194.56 | Au | 197.73 | 191.42 | 2.55 ± 0.08 | 1.35 | Ni 77%, Si 22% |
| 198.10 | Ag | 201.06 | 195.17 | 2.38 ± 0.07 | 1.24 | Ni 76%, Si 23% |
| 201.96 | Ag | 204.70 | 199.26 | 2.20 ± 0.06 | 1.12 | Ni 76%, Si 23% |
| 202.00 | Au | 204.64 | 199.35 | 2.14 ± 0.07 | 1.09 | Ni 76%, Si 24% |
| 213.56 | Ag | 216.41 | 210.67 | 2.33 ± 0.10 | 1.12 | Ni 65%, Si 35% |
| 213.86 | Au | 216.92 | 210.81 | 2.47 ± 0.08 | 1.19 | Ni 70%, Si 29% |
| 217.23 | Au | 219.72 | 214.73 | 2.02 ± 0.07 | 0.96 | Ni 64%, Si 36% |
| 217.51 | Ag | 219.82 | 215.11 | 1.91 ± 0.11 | 0.90 | Ni 68%, Si 32% |
| 231.27 | Au | 234.80 | 227.76 | 2.85 ± 0.09 | 1.27 | Si 54%, Ni 45%; stretches Ni–Si |
| 234.26 | Ag | 237.62 | 230.79 | 2.76 ± 0.14 | 1.21 | Si 54%, Ni 45%; stretches Ni–Si |
| 237.15 | Au | 240.37 | 234.00 | 2.58 ± 0.06 | 1.12 | Ni 74%, Si 25% |
| 239.76 | Ag | 242.84 | 236.63 | 2.51 ± 0.11 | 1.08 | Ni 79%, Si 20% |
| 250.16 | Au | 254.43 | 245.99 | 3.42 ± 0.08 | 1.41 | Si 75%, Ni 21% |
| 250.87 | Ag | 254.36 | 247.41 | 2.81 ± 0.09 | 1.15 | Si 58%, Ni 40% |
| 254.79 | Au | 259.00 | 250.61 | 3.40 ± 0.10 | 1.37 | Si 64%, Ni 27% |
| 256.76 | Ag | 260.65 | 252.77 | 3.19 ± 0.16 | 1.28 | Si 80%, Ni 17% |
| 259.28 | Au | 262.20 | 256.39 | 2.35 ± 0.07 | 0.93 | Si 58%, Ni 41% |
| 266.82 | Ag | 270.36 | 263.27 | 2.87 ± 0.10 | 1.11 | Si 65%, Ni 31% |
| 267.71 | Au | 271.21 | 264.21 | 2.83 ± 0.10 | 1.09 | Si 72%, Ni 28%; stretches Ni–Si |
| 269.39 | Ag | 272.93 | 265.86 | 2.86 ± 0.10 | 1.09 | Si 71%, Ni 29%; stretches Ni–Si |
| 280.85 | Ag | 284.09 | 277.60 | 2.62 ± 0.09 | 0.96 | Si 73%, Ni 27%; stretches Ni–Si |
| 281.12 | Au | 284.41 | 277.83 | 2.66 ± 0.09 | 0.98 | Si 73%, Ni 27%; stretches Ni–Si |
| 287.43 | Ag | 292.07 | 282.82 | 3.74 ± 0.11 | 1.34 | Si 65%, Ni 35%; stretches Ni–Si |
| 287.97 | Au | 292.66 | 283.31 | 3.78 ± 0.11 | 1.35 | Si 57%, Ni 41%; stretches Ni–Si |
| 292.36 | Au | 296.57 | 288.22 | 3.38 ± 0.09 | 1.19 | Si 96%; stretches Ni–Si |
| 293.31 | Ag | 297.44 | 289.21 | 3.33 ± 0.10 | 1.17 | Si 94%; stretches Ni–Si |
| 326.97 | Au | 332.12 | 321.86 | 4.15 ± 0.12 | 1.31 | Si 77%, Ni 23%; stretches Ni–Si |
| 328.13 | Ag | 333.02 | 323.15 | 4.00 ± 0.17 | 1.25 | Si 76%, Ni 23%; stretches Ni–Si |
| 335.05 | Au | 339.00 | 331.14 | 3.18 ± 0.08 | 0.98 | Si 86%; stretches Ni–Si |
| 335.19 | Ag | 339.08 | 331.30 | 3.15 ± 0.11 | 0.97 | Si 86%; stretches Ni–Si |
| 351.04 | Au | 356.09 | 346.01 | 4.08 ± 0.13 | 1.20 | Si 81%, Ni 18%; stretches Ni–Si |
| 352.58 | Ag | 357.32 | 347.85 | 3.83 ± 0.12 | 1.12 | Si 80%, Ni 20%; stretches Ni–Si |
| 352.82 | Au | 357.59 | 348.05 | 3.86 ± 0.13 | 1.13 | Si 80%, Ni 20%; stretches Ni–Si |
| 353.41 | Ag | 358.47 | 348.36 | 4.09 ± 0.13 | 1.19 | Si 83%, Ni 17%; stretches Ni–Si |
| 364.15 | Au | 370.72 | 357.60 | 5.31 ± 0.17 | 1.50 | Si 75%, Ni 25%; stretches Ni–Si |
| 364.44 | Ag | 370.95 | 357.96 | 5.26 ± 0.16 | 1.49 | Si 75%, Ni 25%; stretches Ni–Si |
| 368.25 | Au | 373.57 | 362.96 | 4.29 ± 0.13 | 1.20 | Si 79%, Ni 20%; stretches Ni–Si |
| 370.44 | Ag | 375.69 | 365.21 | 4.24 ± 0.13 | 1.18 | Si 81%, Ni 19%; stretches Ni–Si |
| 375.12 | Au | 380.13 | 370.13 | 4.05 ± 0.13 | 1.11 | Si 79%, Ni 21%; stretches Ni–Si |
| 375.40 | Ag | 380.43 | 370.38 | 4.07 ± 0.13 | 1.12 | Si 81%, Ni 19%; stretches Ni–Si |
| 377.50 | Au | 383.00 | 372.03 | 4.44 ± 0.14 | 1.21 | Si 84%, Ni 16%; stretches Ni–Si |
| 380.51 | Ag | 386.00 | 375.03 | 4.44 ± 0.14 | 1.20 | Si 75%, Ni 24%; stretches Ni–Si |
| 382.92 | Au | 389.07 | 376.80 | 4.96 ± 0.15 | 1.33 | Si 95%; stretches Ni–Si |
| 382.93 | Ag | 389.09 | 376.81 | 4.97 ± 0.15 | 1.34 | Si 95%; stretches Ni–Si |
| 391.03 | Ag | 398.08 | 384.02 | 5.69 ± 0.18 | 1.50 | Si 75%, Ni 25%; stretches Ni–Si |
| 391.21 | Au | 398.27 | 384.19 | 5.70 ± 0.18 | 1.50 | Si 75%, Ni 25%; stretches Ni–Si |
| 392.67 | Au | 397.69 | 387.69 | 4.04 ± 0.12 | 1.06 | Ni 88% |
| 393.05 | Ag | 398.15 | 388.00 | 4.11 ± 0.12 | 1.08 | Ni 84%, Si 16%; stretches Ni–Si |

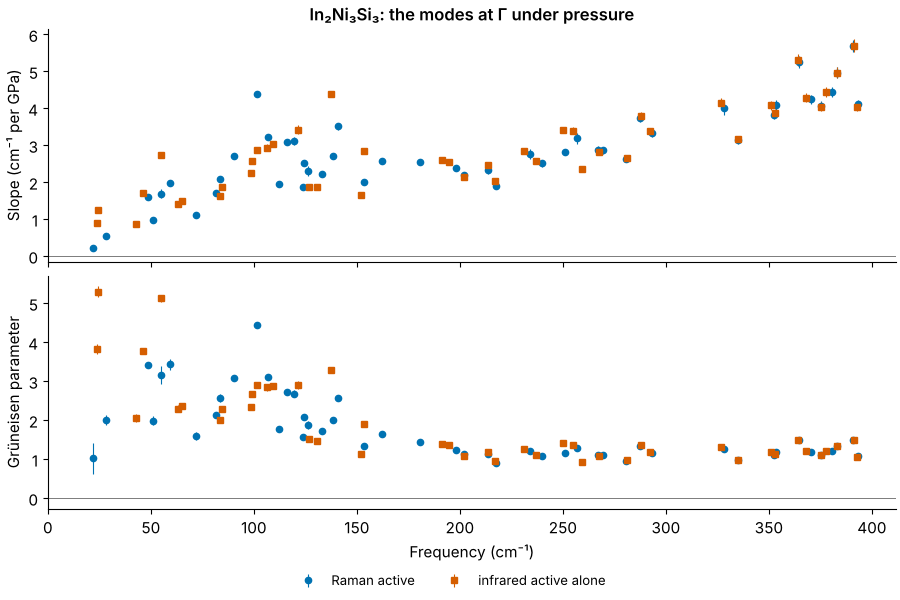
The slope with pressure (top) and the Grüneisen parameter (bottom) of each mode at Γ of polymorph S1 of In2Ni3Si3. An error bar is half the difference between the slopes from squeezing and from stretching.

The error bars are numerical, and rounded up. They leave out the functional's own error, which is usually the larger, and all effects of temperature.

```
Our DFT code, r²SCAN+rVV10, the stress and forces of a strained cell: 32 atoms (P-1 at rest), 10×8×2 k-points, 500 eV, 15 s (median of 12 runs) on one NVIDIA H100 GPU
Our DFT code, r²SCAN+rVV10, the forces in the squeezed cell: 32 atoms (P-1 at rest), 9×8×2 k-points, 500 eV, 7 s (median of 97 runs) on one NVIDIA H100 GPU
Our DFT code, r²SCAN+rVV10, the forces in the stretched cell: 32 atoms (P-1 at rest), 9×8×2 k-points, 500 eV, 8 s (median of 97 runs) on one NVIDIA H100 GPU
```

## Thermal expansion and heat capacity of polymorph S1

The phonons here are calculated in the learned interatomic potential that was used for the structure search.

A harmonic crystal doesn't expand. A real one does because its frequencies change with strain, so that straining it can lower the phonons' free energy at the cost of some elastic energy. Two routes are taken. The first expands to first order about the static structure, which gives every direction. The second finds the least of the free energy over several volumes, which also gives the bulk modulus against temperature, but it keeps the static shape of the cell at each volume. Neither includes the change of frequency that the phonons' own amplitudes bring.

### Polymorph S1

The structure (P-1, 32 atoms) was taken from DFT and relaxed again in the learned potential, since phonons need a structure at rest in the forces that are used. Its volume went from 15.056 to 15.082 Å³ per atom, a change of 0.2%, and the furthest that an atom moved within the cell was 0.155 Å. The conventional cell is then a = 3.763, b = 4.745 and c = 27.080 Å, with α = 87.7°, β = 87.5° and γ = 89.7°.

The force constants come from moving each of the 32 atoms of the primitive cell by ±0.02 Å along three axes, in a supercell of 2944 atoms whose shortest repeat is 36.9 Å. On a mesh of 16×14×2 wave vectors, which avoids Γ, the frequencies reach 13.22 THz and average 6.12 THz. As interpolated, the lowest is imaginary, at 0.34i THz, and the 0.10% of the modes that are imaginary or under 0.1 THz are left out of every sum.

The softest interpolated modes were calculated again in supercells that hold their wave vectors, which are given in the conventional cell's reciprocal axes.

| q | Atoms in the supercell | Lowest mode as interpolated (THz) | Calculated directly (THz) |
| --- | --- | --- | --- |
| (−3/8, −7/16, −1/4) | 512 | 0.34i | 0.34i |
| (1/2, 1/2, 1/2) | 64 | 0.33i | 0.34i |

The mesh's modes are spread as follows, per atom of the crystal. Each mode is divided among the elements by their shares of its kinetic energy.

| Frequency (THz) | All | Si | Ni | In |
| --- | --- | --- | --- | --- |
| 0.00 to 0.44 | 0.0047 | 0.0002 | 0.0003 | 0.0043 |
| 0.44 to 0.88 | 0.0289 | 0.0007 | 0.0014 | 0.0268 |
| 0.88 to 1.32 | 0.0851 | 0.0019 | 0.0040 | 0.0792 |
| 1.32 to 1.76 | 0.0886 | 0.0034 | 0.0090 | 0.0761 |
| 1.76 to 2.20 | 0.1455 | 0.0102 | 0.0391 | 0.0962 |
| 2.20 to 2.64 | 0.1261 | 0.0118 | 0.0485 | 0.0657 |
| 2.64 to 3.09 | 0.1381 | 0.0141 | 0.0449 | 0.0791 |
| 3.09 to 3.53 | 0.1864 | 0.0182 | 0.0646 | 0.1036 |
| 3.53 to 3.97 | 0.2238 | 0.0214 | 0.1104 | 0.0920 |
| 3.97 to 4.41 | 0.1553 | 0.0145 | 0.0829 | 0.0579 |
| 4.41 to 4.85 | 0.1332 | 0.0165 | 0.0769 | 0.0398 |
| 4.85 to 5.29 | 0.0837 | 0.0181 | 0.0604 | 0.0052 |
| 5.29 to 5.73 | 0.0937 | 0.0275 | 0.0635 | 0.0027 |
| 5.73 to 6.17 | 0.1055 | 0.0303 | 0.0725 | 0.0027 |
| 6.17 to 6.61 | 0.1080 | 0.0400 | 0.0644 | 0.0036 |
| 6.61 to 7.05 | 0.1120 | 0.0518 | 0.0571 | 0.0031 |
| 7.05 to 7.49 | 0.1343 | 0.0711 | 0.0599 | 0.0033 |
| 7.49 to 7.93 | 0.1077 | 0.0602 | 0.0455 | 0.0021 |
| 7.93 to 8.37 | 0.0936 | 0.0582 | 0.0347 | 0.0008 |
| 8.37 to 8.82 | 0.0915 | 0.0592 | 0.0317 | 0.0006 |
| 8.82 to 9.26 | 0.0693 | 0.0552 | 0.0139 | 0.0003 |
| 9.26 to 9.70 | 0.0984 | 0.0756 | 0.0223 | 0.0004 |
| 9.70 to 10.14 | 0.1027 | 0.0808 | 0.0215 | 0.0004 |
| 10.14 to 10.58 | 0.0901 | 0.0675 | 0.0224 | 0.0002 |
| 10.58 to 11.02 | 0.0520 | 0.0407 | 0.0112 | 0.0002 |
| 11.02 to 11.46 | 0.1955 | 0.1655 | 0.0294 | 0.0006 |
| 11.46 to 11.90 | 0.0293 | 0.0236 | 0.0057 | 0.0000 |
| 11.90 to 12.34 | 0.0552 | 0.0441 | 0.0111 | 0.0000 |
| 12.34 to 12.78 | 0.0435 | 0.0347 | 0.0088 | 0.0000 |
| 12.78 to 13.22 | 0.0151 | 0.0081 | 0.0070 | 0.0000 |

#### Heat capacity and entropy

With x = hν/kT, a mode adds k·x²eˣ/(eˣ − 1)² to the heat capacity, k[x/(eˣ − 1) − ln(1 − e⁻ˣ)] to the entropy, and hν/2 + kT ln(1 − e⁻ˣ) to the free energy. These are averaged over the mesh, and given per atom. The mean square frequency is 48.27 THz², which corresponds to a Debye temperature of (h/k)·√(5⟨ν²⟩/3) = 430 K.

| T (K) | Free energy (meV) | Energy (meV) | Entropy (k) | Cv (k) | Cv (J/(g K)) |
| --- | --- | --- | --- | --- | --- |
| 0 | 37.97 | 37.97 | 0.0000 | 0.0000 | 0.0000 |
| 30 | 37.83 | 38.27 | 0.1707 | 0.3531 | 0.0479 |
| 40 | 37.63 | 38.67 | 0.3010 | 0.5636 | 0.0765 |
| 50 | 37.31 | 39.24 | 0.4493 | 0.7721 | 0.1048 |
| 75 | 35.91 | 41.43 | 0.8541 | 1.2429 | 0.1687 |
| 100 | 33.62 | 44.54 | 1.2664 | 1.6271 | 0.2209 |
| 125 | 30.46 | 48.38 | 1.6630 | 1.9250 | 0.2613 |
| 150 | 26.48 | 52.78 | 2.0348 | 2.1496 | 0.2918 |
| 200 | 16.24 | 62.73 | 2.6976 | 2.4443 | 0.3318 |
| 250 | 3.37 | 73.67 | 3.2630 | 2.6151 | 0.3550 |
| 300 | −11.76 | 85.18 | 3.7497 | 2.7198 | 0.3692 |
| 350 | −28.85 | 97.05 | 4.1744 | 2.7876 | 0.3784 |
| 400 | −47.66 | 109.17 | 4.5499 | 2.8337 | 0.3847 |
| 450 | −68.00 | 121.45 | 4.8856 | 2.8663 | 0.3891 |
| 500 | −89.72 | 133.85 | 5.1889 | 2.8901 | 0.3923 |
| 600 | −136.78 | 158.91 | 5.7189 | 2.9219 | 0.3967 |
| 700 | −188.06 | 184.18 | 6.1709 | 2.9414 | 0.3993 |
| 800 | −242.97 | 209.58 | 6.5645 | 2.9542 | 0.4010 |
| 900 | −301.07 | 235.08 | 6.9130 | 2.9630 | 0.4022 |
| 1000 | −362.01 | 260.64 | 7.2256 | 2.9694 | 0.4031 |

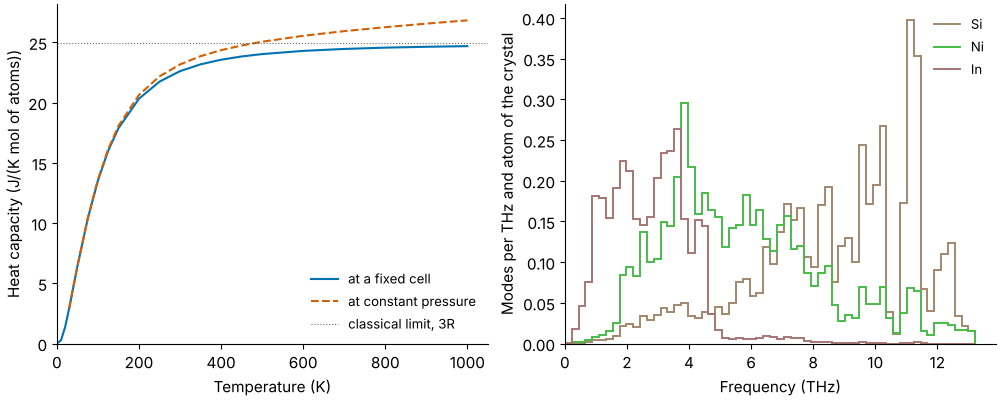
The lattice's heat capacity in S1 (left), and the density of the phonons from which it comes, divided among the elements by their shares of each mode's kinetic energy (right).

#### Stiffness

The cell was strained by ±0.6% in each of the six Voigt directions, with shears as engineering strains, and its atoms were relaxed each time. x, y and z are the Cartesian axes in which the conventional cell's unit vectors are a = (1.000, 0.000, 0.003), b = (0.006, 1.000, 0.003), c = (0.041, 0.038, 0.998). Stresses are in GPa, and positive in tension.

| Strain | xx | yy | zz | yz | xz | xy | Energy (meV/atom) | Largest shift (Å) |
| --- | --- | --- | --- | --- | --- | --- | --- | --- |
| +xx | 1.179 | 0.499 | 0.359 | −0.019 | 0.018 | −0.007 | 0.337 | 0.019 |
| −xx | −1.222 | −0.521 | −0.382 | 0.022 | −0.017 | 0.007 | 0.345 | 0.018 |
| +yy | 0.502 | 1.330 | 0.358 | 0.011 | 0.037 | 0.012 | 0.382 | 0.016 |
| −yy | −0.518 | −1.433 | −0.375 | −0.008 | −0.034 | −0.012 | 0.402 | 0.015 |
| +zz | 0.359 | 0.353 | 0.781 | 0.043 | −0.030 | 0.019 | 0.226 | 0.025 |
| −zz | −0.383 | −0.381 | −0.856 | −0.046 | 0.044 | −0.020 | 0.240 | 0.024 |
| +yz | −0.023 | 0.008 | 0.039 | 0.180 | 0.022 | −0.010 | 0.053 | 0.032 |
| −yz | 0.019 | −0.011 | −0.050 | −0.176 | −0.025 | 0.011 | 0.050 | 0.032 |
| +xz | 0.016 | 0.033 | −0.036 | 0.023 | 0.124 | −0.019 | 0.034 | 0.042 |
| −xz | −0.019 | −0.040 | 0.039 | −0.025 | −0.100 | 0.024 | 0.029 | 0.046 |
| +xy | −0.016 | 0.010 | 0.017 | −0.009 | −0.019 | 0.430 | 0.124 | 0.009 |
| −xy | −0.002 | −0.015 | −0.020 | 0.011 | 0.021 | −0.430 | 0.123 | 0.009 |

Each column of the stiffness is the difference between two such stresses over 0.012. So C₁₁ = (1.179 − (−1.222))/0.012 = 200.0 GPa. Making the matrix symmetric and giving it the relaxed structure's symmetry changes no entry by more than 0.2 GPa.

| C (GPa) | xx | yy | zz | yz | xz | xy |
| --- | --- | --- | --- | --- | --- | --- |
| xx | 200.0 | 85.0 | 61.8 | −3.5 | 2.9 | −1.2 |
| yy | 85.0 | 230.2 | 61.1 | 1.6 | 6.0 | 2.1 |
| zz | 61.8 | 61.1 | 136.4 | 7.4 | −6.2 | 3.2 |
| yz | −3.5 | 1.6 | 7.4 | 29.7 | 4.0 | −1.7 |
| xz | 2.9 | 6.0 | −6.2 | 4.0 | 18.7 | −3.4 |
| xy | −1.2 | 2.1 | 3.2 | −1.7 | −3.4 | 71.7 |

Its least eigenvalue is 16.0 GPa, so it resists every strain. Its inverse is the compliance S, and one over the sum of S's upper left nine entries is the static bulk modulus under even pressure, 101.2 GPa.

#### Grüneisen parameters

The force constants were calculated again in each of the twelve strained cells. A mode with eigenvector e and angular frequency ω then has γᵢ = −⟨e|∂D/∂εᵢ|e⟩/(2ω²) = −∂ln ω/∂εᵢ, where D is the dynamical matrix, and its volume parameter is the mean of γ along x, y and z. The optical modes at Γ are these. Modes within 0.005 THz share their mean. No separate long-range electric term is added to the phonons, so the splitting of longitudinal from transverse optical modes is missing at Γ and rough near it.

| Mode | THz | Mostly | γ xx | γ yy | γ zz | γ volume |
| --- | --- | --- | --- | --- | --- | --- |
| 4 | 0.49 | In 90% | 0.89 | −3.83 | −2.27 | −1.74 |
| 5 | 0.66 | In 57% | 2.72 | 1.24 | −1.02 | 0.98 |
| 6 | 0.72 | In 82% | 2.99 | 3.60 | 9.10 | 5.23 |
| 7 | 0.79 | In 42% | 0.47 | 1.63 | 2.90 | 1.67 |
| 8 | 1.09 | In 80% | 3.28 | 1.26 | 1.67 | 2.07 |
| 9 | 1.33 | In 55% | 2.49 | 1.49 | 2.76 | 2.25 |
| 10 | 1.40 | In 72% | 3.26 | 1.34 | 5.62 | 3.41 |
| 11 | 1.55 | In 59% | 2.22 | 2.42 | 4.37 | 3.00 |
| 12 | 1.60 | In 45% | 1.75 | 1.85 | 6.44 | 3.35 |
| 13 | 1.71 | In 72% | 2.25 | 2.27 | 6.59 | 3.70 |
| 14 | 1.75 | In 78% | 2.72 | 3.21 | 3.14 | 3.03 |
| 15 | 1.80 | In 56% | 3.44 | 1.56 | 2.97 | 2.65 |
| 16 | 2.02 | Ni 44% | 4.51 | 1.03 | 0.64 | 2.06 |
| 17 | 2.05 | In 65% | 2.20 | 2.04 | 3.27 | 2.51 |
| 18 | 2.49 | Ni 58% | 2.40 | 2.35 | 2.99 | 2.58 |
| 19 | 2.49 | Ni 59% | 2.40 | 2.35 | 2.99 | 2.58 |
| 20 | 2.51 | In 68% | 4.06 | 2.30 | 1.31 | 2.56 |
| 21 | 2.52 | Ni 46% | 4.06 | 2.30 | 1.31 | 2.56 |
| 22 | 2.67 | In 54% | 5.57 | 1.75 | 0.79 | 2.70 |
| 23 | 2.89 | Ni 46% | 1.74 | 1.91 | 3.58 | 2.41 |
| 24 | 2.97 | Ni 49% | 5.13 | 1.72 | 1.45 | 2.77 |
| 25 | 3.03 | Ni 51% | 2.40 | 1.86 | 3.10 | 2.45 |
| 26 | 3.08 | In 57% | 2.51 | 2.41 | 5.28 | 3.40 |
| 27 | 3.18 | In 52% | 4.48 | 2.10 | 2.03 | 2.87 |
| 28 | 3.19 | In 50% | 3.20 | 2.15 | 2.07 | 2.47 |
| 29 | 3.31 | Ni 48% | 1.85 | 2.04 | 1.96 | 1.95 |
| 30 | 3.36 | In 64% | 2.52 | 2.36 | 3.06 | 2.64 |
| 31 | 3.49 | Ni 46% | 1.35 | 1.62 | 3.74 | 2.24 |
| 32 | 3.62 | In 72% | 2.64 | 2.68 | 1.37 | 2.23 |
| 33 | 3.65 | In 61% | 1.74 | 1.68 | 2.25 | 1.89 |
| 34 | 3.66 | In 47% | 1.69 | 1.29 | 2.34 | 1.77 |
| 35 | 3.69 | In 66% | 1.64 | 1.27 | 1.49 | 1.47 |
| 36 | 3.85 | Ni 78% | 1.37 | 0.29 | 2.75 | 1.47 |
| 37 | 3.98 | In 63% | 2.65 | 1.94 | 2.60 | 2.40 |
| 38 | 4.04 | Ni 97% | 8.92 | 1.42 | 0.42 | 3.59 |
| 39 | 4.05 | Ni 97% | 8.92 | 1.42 | 0.42 | 3.59 |
| 40 | 4.17 | Ni 69% | 1.75 | 1.32 | 2.23 | 1.77 |
| 41 | 4.30 | In 76% | 2.16 | 2.34 | 3.24 | 2.58 |
| 42 | 4.45 | In 49% | 0.85 | 0.90 | 2.91 | 1.55 |
| 43 | 4.53 | In 77% | 1.60 | 2.00 | 2.29 | 1.96 |
| 44 | 4.59 | Ni 60% | 0.65 | 1.59 | 1.80 | 1.34 |
| 45 | 4.60 | In 76% | 1.54 | 1.89 | 2.28 | 1.90 |
| 46 | 4.81 | Ni 56% | 1.50 | 1.56 | 1.73 | 1.60 |
| 47 | 5.40 | Ni 63% | 0.23 | 1.14 | 2.53 | 1.30 |
| 48 | 5.72 | Ni 68% | 0.43 | 0.94 | 2.44 | 1.27 |
| 49 | 5.75 | Ni 78% | 2.49 | 2.00 | 0.77 | 1.76 |
| 50 | 5.81 | Ni 78% | 2.45 | 1.85 | 0.59 | 1.63 |
| 51 | 5.87 | Ni 79% | 2.36 | 1.87 | 0.55 | 1.59 |
| 52 | 5.93 | Ni 79% | 2.40 | 1.99 | 0.65 | 1.68 |
| 53 | 6.31 | Ni 84% | 1.16 | 1.55 | 0.98 | 1.23 |
| 54 | 6.35 | Ni 83% | 1.20 | 1.57 | 1.00 | 1.26 |
| 55 | 6.49 | Ni 58% | 1.65 | 1.35 | 0.92 | 1.31 |
| 56 | 6.54 | Ni 52% | 1.55 | 1.49 | 0.90 | 1.31 |
| 57 | 6.87 | Si 56% | 2.46 | 1.03 | 1.14 | 1.54 |
| 58 | 7.01 | Si 61% | 2.28 | 0.78 | 1.28 | 1.45 |
| 59 | 7.09 | Si 50% | 1.82 | 1.15 | 1.27 | 1.41 |
| 60 | 7.22 | Ni 59% | 1.48 | 1.09 | 1.30 | 1.29 |
| 61 | 7.42 | Si 68% | 1.40 | 1.25 | 1.35 | 1.33 |
| 62 | 7.45 | Ni 51% | 1.60 | 0.99 | 1.14 | 1.24 |
| 63 | 7.61 | Si 63% | 1.42 | 1.38 | 1.42 | 1.41 |
| 64 | 7.61 | Si 87% | 1.42 | 1.38 | 1.42 | 1.41 |
| 65 | 7.71 | Si 66% | 1.05 | 1.04 | 1.37 | 1.15 |
| 66 | 7.81 | Si 72% | 2.38 | −0.53 | 1.21 | 1.02 |
| 67 | 7.85 | Si 71% | 2.34 | −0.45 | 1.23 | 1.04 |
| 68 | 7.92 | Si 68% | 1.00 | 1.19 | 1.36 | 1.18 |
| 69 | 8.08 | Si 73% | 2.12 | −0.49 | 0.97 | 0.87 |
| 70 | 8.08 | Si 73% | 2.12 | −0.49 | 0.97 | 0.87 |
| 71 | 8.55 | Si 60% | 1.85 | 1.17 | 1.22 | 1.41 |
| 72 | 8.56 | Si 57% | 1.77 | 1.15 | 1.24 | 1.39 |
| 73 | 8.80 | Si 96% | 0.88 | 2.15 | 1.03 | 1.35 |
| 74 | 8.81 | Si 96% | 0.85 | 2.13 | 0.96 | 1.32 |
| 75 | 9.64 | Si 80% | 1.05 | 1.01 | 1.40 | 1.15 |
| 76 | 9.65 | Si 81% | 1.04 | 0.96 | 1.38 | 1.13 |
| 77 | 9.89 | Si 81% | 1.02 | 0.84 | 1.30 | 1.05 |
| 78 | 9.89 | Si 81% | 1.02 | 0.84 | 1.30 | 1.05 |
| 79 | 10.31 | Si 81% | 2.19 | 0.59 | 1.11 | 1.30 |
| 80 | 10.31 | Si 81% | 2.05 | 0.46 | 1.11 | 1.21 |
| 81 | 10.32 | Si 82% | 2.05 | 0.46 | 1.11 | 1.21 |
| 82 | 10.39 | Si 84% | 2.25 | 0.63 | 1.08 | 1.32 |
| 83 | 10.85 | Si 75% | 0.98 | 3.85 | 0.84 | 1.89 |
| 84 | 10.87 | Si 76% | 0.97 | 3.79 | 0.81 | 1.86 |
| 85 | 10.90 | Si 78% | 0.81 | 3.73 | 0.74 | 1.76 |
| 86 | 10.99 | Si 79% | 0.75 | 3.65 | 0.73 | 1.71 |
| 87 | 11.16 | Si 82% | 0.80 | 3.98 | 0.51 | 1.77 |
| 88 | 11.16 | Si 83% | 0.81 | 3.99 | 0.55 | 1.78 |
| 89 | 11.21 | Si 86% | 0.92 | 3.76 | 0.55 | 1.74 |
| 90 | 11.33 | Si 81% | 0.99 | 3.66 | 0.62 | 1.76 |
| 91 | 11.69 | Si 97% | 3.26 | 1.15 | 0.57 | 1.66 |
| 92 | 11.69 | Si 97% | 3.26 | 1.15 | 0.57 | 1.66 |
| 93 | 11.81 | Ni 92% | 0.78 | 3.57 | 0.43 | 1.60 |
| 94 | 11.82 | Ni 90% | 0.81 | 3.53 | 0.45 | 1.60 |
| 95 | 12.04 | Si 76% | 3.36 | 1.52 | 0.67 | 1.85 |
| 96 | 12.04 | Si 76% | 3.36 | 1.52 | 0.67 | 1.85 |

Over the whole mesh, with the branches numbered by frequency at each wave vector:

| Branch | Range (THz) | Mean γ | Its standard deviation | Heat capacity at 300 K (k) | Mostly |
| --- | --- | --- | --- | --- | --- |
| 1 | 0.34i to 1.08 | 1.23 | 5.45 | 0.901 | In 99% |
| 2 | 0.37 to 1.21 | 2.69 | 0.78 | 0.998 | In 96% |
| 3 | 0.49 to 1.55 | 2.63 | 0.99 | 0.997 | In 95% |
| 4 | 0.63 to 1.63 | 2.75 | 0.82 | 0.996 | In 93% |
| 5 | 0.68 to 1.84 | 2.80 | 0.57 | 0.995 | In 90% |
| 6 | 0.75 to 1.90 | 2.80 | 0.53 | 0.995 | In 85% |
| 7 | 0.95 to 2.03 | 2.71 | 0.39 | 0.993 | In 67% |
| 8 | 1.07 to 2.08 | 2.48 | 0.50 | 0.993 | In 70% |
| 9 | 1.21 to 2.16 | 2.52 | 0.53 | 0.992 | In 73% |
| 10 | 1.35 to 2.27 | 2.24 | 0.40 | 0.991 | In 67% |
| 11 | 1.44 to 2.36 | 2.33 | 0.41 | 0.990 | In 64% |
| 12 | 1.59 to 2.49 | 2.56 | 0.41 | 0.990 | In 63% |
| 13 | 1.73 to 2.59 | 2.80 | 0.37 | 0.988 | In 50% |
| 14 | 1.81 to 2.68 | 2.73 | 0.40 | 0.987 | In 55% |
| 15 | 1.93 to 2.87 | 2.73 | 0.49 | 0.986 | In 51% |
| 16 | 2.06 to 3.10 | 2.47 | 0.45 | 0.984 | In 57% |
| 17 | 2.12 to 3.19 | 2.49 | 0.39 | 0.983 | In 62% |
| 18 | 2.40 to 3.22 | 2.50 | 0.34 | 0.982 | In 60% |
| 19 | 2.48 to 3.36 | 2.36 | 0.37 | 0.981 | In 56% |
| 20 | 2.50 to 3.40 | 2.41 | 0.35 | 0.980 | In 57% |
| 21 | 2.58 to 3.47 | 2.37 | 0.39 | 0.979 | In 55% |
| 22 | 2.67 to 3.50 | 2.35 | 0.40 | 0.979 | In 57% |
| 23 | 2.81 to 3.59 | 2.50 | 0.33 | 0.977 | In 59% |
| 24 | 2.94 to 3.69 | 2.43 | 0.30 | 0.976 | In 50% |
| 25 | 2.97 to 3.76 | 2.34 | 0.35 | 0.975 | In 48% |
| 26 | 3.08 to 3.79 | 2.33 | 0.36 | 0.975 | In 49% |
| 27 | 3.17 to 3.83 | 2.23 | 0.35 | 0.974 | In 50% |
| 28 | 3.21 to 3.85 | 2.16 | 0.35 | 0.973 | In 45% |
| 29 | 3.28 to 3.88 | 2.05 | 0.36 | 0.972 | Ni 50% |
| 30 | 3.39 to 3.93 | 2.02 | 0.33 | 0.971 | Ni 52% |
| 31 | 3.51 to 4.05 | 2.21 | 0.27 | 0.970 | In 47% |
| 32 | 3.60 to 4.22 | 2.08 | 0.30 | 0.968 | Ni 51% |
| 33 | 3.64 to 4.28 | 1.99 | 0.38 | 0.967 | Ni 59% |
| 34 | 3.68 to 4.31 | 2.03 | 0.41 | 0.966 | Ni 63% |
| 35 | 3.71 to 4.51 | 2.13 | 0.44 | 0.965 | Ni 58% |
| 36 | 3.85 to 4.55 | 2.07 | 0.42 | 0.963 | Ni 56% |
| 37 | 3.90 to 4.59 | 2.13 | 0.39 | 0.962 | Ni 55% |
| 38 | 3.96 to 4.65 | 2.10 | 0.42 | 0.960 | In 47% |
| 39 | 4.01 to 4.84 | 1.92 | 0.46 | 0.959 | Ni 57% |
| 40 | 4.15 to 4.88 | 1.81 | 0.29 | 0.957 | Ni 59% |
| 41 | 4.23 to 4.97 | 1.76 | 0.44 | 0.955 | Ni 64% |
| 42 | 4.41 to 5.04 | 1.63 | 0.27 | 0.953 | Ni 66% |
| 43 | 4.49 to 5.24 | 1.60 | 0.27 | 0.950 | Ni 66% |
| 44 | 4.54 to 5.34 | 1.57 | 0.22 | 0.949 | Ni 66% |
| 45 | 4.61 to 5.58 | 1.43 | 0.24 | 0.944 | Ni 69% |
| 46 | 4.80 to 5.59 | 1.46 | 0.24 | 0.943 | Ni 70% |
| 47 | 5.28 to 5.89 | 1.45 | 0.16 | 0.936 | Ni 60% |
| 48 | 5.34 to 5.93 | 1.46 | 0.16 | 0.934 | Ni 62% |
| 49 | 5.44 to 6.15 | 1.42 | 0.18 | 0.930 | Ni 71% |
| 50 | 5.51 to 6.21 | 1.40 | 0.18 | 0.929 | Ni 72% |
| 51 | 5.72 to 6.66 | 1.48 | 0.12 | 0.923 | Ni 61% |
| 52 | 5.85 to 6.69 | 1.48 | 0.14 | 0.922 | Ni 62% |
| 53 | 6.10 to 6.84 | 1.50 | 0.15 | 0.918 | Ni 65% |
| 54 | 6.15 to 6.86 | 1.49 | 0.15 | 0.917 | Ni 64% |
| 55 | 6.40 to 7.00 | 1.52 | 0.14 | 0.912 | Ni 52% |
| 56 | 6.43 to 7.01 | 1.53 | 0.12 | 0.911 | Ni 50% |
| 57 | 6.65 to 7.35 | 1.48 | 0.09 | 0.905 | Ni 62% |
| 58 | 6.69 to 7.37 | 1.45 | 0.06 | 0.903 | Ni 61% |
| 59 | 6.87 to 7.53 | 1.47 | 0.09 | 0.900 | Si 52% |
| 60 | 6.91 to 7.56 | 1.49 | 0.11 | 0.898 | Si 49% |
| 61 | 7.14 to 7.67 | 1.52 | 0.14 | 0.894 | Si 55% |
| 62 | 7.18 to 7.68 | 1.53 | 0.16 | 0.892 | Si 54% |
| 63 | 7.21 to 7.78 | 1.54 | 0.16 | 0.888 | Si 59% |
| 64 | 7.36 to 7.80 | 1.45 | 0.16 | 0.886 | Si 62% |
| 65 | 7.43 to 7.97 | 1.28 | 0.17 | 0.882 | Si 58% |
| 66 | 7.55 to 8.10 | 1.27 | 0.15 | 0.879 | Si 57% |
| 67 | 7.61 to 8.35 | 1.24 | 0.13 | 0.871 | Si 56% |
| 68 | 7.63 to 8.37 | 1.24 | 0.11 | 0.870 | Si 55% |
| 69 | 8.09 to 8.55 | 1.13 | 0.12 | 0.863 | Si 71% |
| 70 | 8.09 to 8.55 | 1.14 | 0.12 | 0.863 | Si 70% |
| 71 | 8.35 to 8.85 | 1.28 | 0.13 | 0.857 | Si 64% |
| 72 | 8.41 to 8.85 | 1.27 | 0.14 | 0.856 | Si 63% |
| 73 | 8.81 to 9.25 | 1.39 | 0.06 | 0.843 | Si 82% |
| 74 | 8.82 to 9.25 | 1.39 | 0.05 | 0.842 | Si 82% |
| 75 | 9.08 to 9.63 | 1.25 | 0.08 | 0.830 | Si 78% |
| 76 | 9.09 to 9.64 | 1.24 | 0.08 | 0.830 | Si 78% |
| 77 | 9.40 to 9.88 | 1.22 | 0.12 | 0.823 | Si 77% |
| 78 | 9.42 to 9.88 | 1.22 | 0.12 | 0.822 | Si 76% |
| 79 | 9.55 to 10.31 | 1.32 | 0.08 | 0.811 | Si 75% |
| 80 | 9.63 to 10.31 | 1.29 | 0.08 | 0.811 | Si 77% |
| 81 | 9.80 to 10.33 | 1.34 | 0.05 | 0.808 | Si 82% |
| 82 | 9.81 to 10.38 | 1.35 | 0.06 | 0.807 | Si 81% |
| 83 | 9.99 to 10.90 | 1.49 | 0.17 | 0.799 | Si 68% |
| 84 | 10.00 to 10.91 | 1.49 | 0.16 | 0.798 | Si 69% |
| 85 | 10.87 to 11.20 | 1.76 | 0.05 | 0.777 | Si 84% |
| 86 | 10.90 to 11.20 | 1.76 | 0.06 | 0.776 | Si 84% |
| 87 | 11.00 to 11.35 | 1.65 | 0.07 | 0.772 | Si 84% |
| 88 | 11.02 to 11.37 | 1.64 | 0.07 | 0.771 | Si 85% |
| 89 | 11.06 to 11.43 | 1.63 | 0.06 | 0.769 | Si 86% |
| 90 | 11.07 to 11.43 | 1.63 | 0.06 | 0.768 | Si 85% |
| 91 | 11.18 to 11.60 | 1.61 | 0.04 | 0.765 | Si 83% |
| 92 | 11.25 to 11.61 | 1.60 | 0.05 | 0.763 | Si 84% |
| 93 | 11.72 to 12.52 | 1.72 | 0.05 | 0.736 | Si 86% |
| 94 | 11.72 to 12.53 | 1.72 | 0.05 | 0.735 | Si 85% |
| 95 | 11.96 to 13.22 | 1.74 | 0.04 | 0.725 | Si 68% |
| 96 | 11.96 to 13.22 | 1.73 | 0.04 | 0.725 | Si 68% |

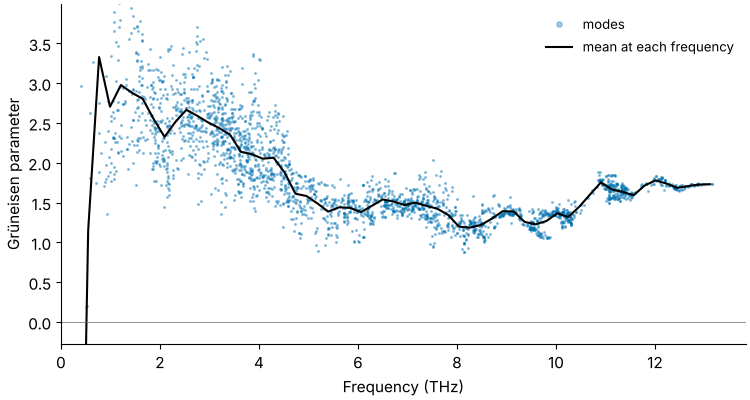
The volume Grüneisen parameters of 2,500 modes of S1 picked at random from the mesh, of which 22 lie outside the plot. A positive one softens as the crystal swells. Modes with a negative one hold 0.3% of the heat capacity at 300 K.

#### Expansion to first order

Warming at a fixed cell builds up a thermal pressure, positive in compression, whose slope with temperature is Σ c·γᵢ/V over the modes, where c is a mode's heat capacity. Letting the cell yield turns that into α = S·Σ c·γ/V. At 300 K, Cv = 2.7198 k per atom and V = 15.082 Å³ per atom, so Cv/V = 2.4897 MPa/K.

| Direction | γ, weighted by heat capacity | Thermal pressure's slope (MPa/K) | α (10⁻⁶/K) |
| --- | --- | --- | --- |
| xx | 1.962 | 4.885 | 13.50 |
| yy | 1.968 | 4.899 | 11.45 |
| zz | 1.649 | 4.105 | 19.23 |
| yz | −0.084 | −0.209 | −10.30 |
| xz | −0.061 | −0.151 | −5.99 |
| xy | −0.071 | −0.176 | −3.96 |

The first three add up to a volume coefficient of 44.2×10⁻⁶/K, and the shears are engineering strains. The tensor's principal values are 7.3, 14.7, 22.2×10⁻⁶/K. Zero-point motion alone swells the static cell by 0.60% in volume. The heat capacity at constant pressure adds T·V·α·C·α, which is 0.0671 k per atom at 300 K.

| T (K) | γ = αBV/Cv | α along a (10⁻⁶/K) | along b | along c | α volume | Volume over the static one (%) | Cp (J/(K mol of atoms)) |
| --- | --- | --- | --- | --- | --- | --- | --- |
| 30 | 2.563 | 2.01 | 0.77 | 5.26 | 8.18 | 0.605 | 2.938 |
| 40 | 2.463 | 3.06 | 1.70 | 7.54 | 12.55 | 0.616 | 4.693 |
| 50 | 2.362 | 4.06 | 2.65 | 9.44 | 16.49 | 0.630 | 6.433 |
| 75 | 2.160 | 6.26 | 4.73 | 12.80 | 24.27 | 0.682 | 10.376 |
| 100 | 2.030 | 8.07 | 6.39 | 14.84 | 29.87 | 0.750 | 13.613 |
| 125 | 1.949 | 9.51 | 7.70 | 16.11 | 33.93 | 0.830 | 16.142 |
| 150 | 1.898 | 10.61 | 8.71 | 16.92 | 36.90 | 0.919 | 18.066 |
| 200 | 1.841 | 12.08 | 10.08 | 17.84 | 40.70 | 1.113 | 20.637 |
| 250 | 1.813 | 12.94 | 10.90 | 18.30 | 42.86 | 1.323 | 22.180 |
| 300 | 1.796 | 13.48 | 11.41 | 18.57 | 44.18 | 1.541 | 23.171 |
| 350 | 1.787 | 13.83 | 11.74 | 18.73 | 45.04 | 1.764 | 23.854 |
| 400 | 1.780 | 14.07 | 11.96 | 18.84 | 45.61 | 1.991 | 24.355 |
| 450 | 1.775 | 14.24 | 12.12 | 18.91 | 46.02 | 2.220 | 24.742 |
| 500 | 1.772 | 14.36 | 12.24 | 18.96 | 46.32 | 2.451 | 25.055 |
| 600 | 1.768 | 14.52 | 12.40 | 19.03 | 46.71 | 2.916 | 25.546 |
| 700 | 1.765 | 14.63 | 12.50 | 19.07 | 46.96 | 3.384 | 25.932 |
| 800 | 1.764 | 14.69 | 12.56 | 19.10 | 47.12 | 3.855 | 26.261 |
| 900 | 1.763 | 14.74 | 12.60 | 19.12 | 47.23 | 4.327 | 26.557 |
| 1000 | 1.762 | 14.77 | 12.64 | 19.13 | 47.31 | 4.799 | 26.831 |

Under 30 K the mesh is too coarse for the few modes that count.

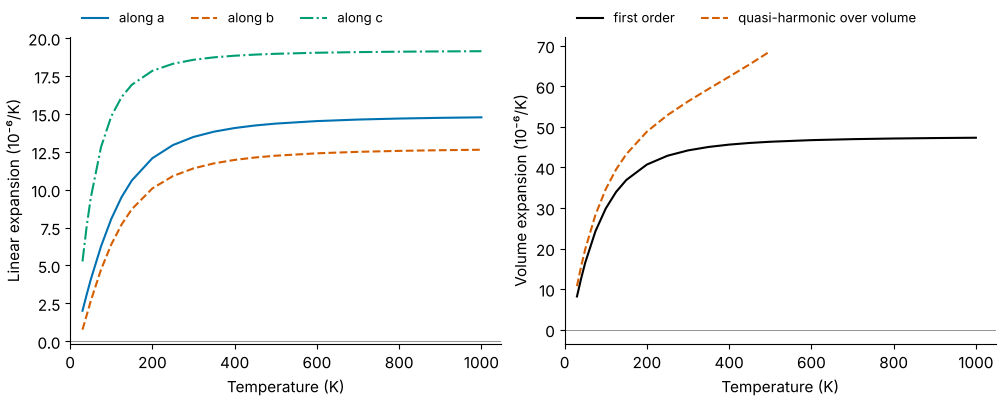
The coefficients of thermal expansion of S1, along the conventional cell's axes to first order (left) and of its volume (right). The quasi-harmonic curve ends where its least free energy leaves the volumes in the fit, or at 1,000 K.

#### The quasi-harmonic approximation over volume

At each of these volumes the cell's shape and the atoms were relaxed in the static potential, and the phonons were calculated again. Energies are in meV per atom, the static one being measured from the static minimum.

| Change (%) | Volume (Å³/atom) | Static energy | Static pressure (GPa) | Lowest mode (THz) | Mean (THz) | Phonons' free energy at 0 K | 300 K | 600 K | 900 K | In the fit |
| --- | --- | --- | --- | --- | --- | --- | --- | --- | --- | --- |
| −3.5 | 14.555 | 6.20 | 3.796 | 0.11 | 6.434 | 39.91 | −6.96 | −127.82 | −287.87 | no |
| −2.0 | 14.781 | 2.02 | 2.196 | 0.45i | 6.308 | 39.14 | −8.76 | −131.07 | −292.56 | yes |
| −1.0 | 14.932 | 0.49 | 1.058 | 0.39i | 6.214 | 38.55 | −10.26 | −133.93 | −296.83 | yes |
| 0.0 | 15.082 | 0.00 | 0.000 | 0.34i | 6.120 | 37.97 | −11.76 | −136.78 | −301.07 | yes |
| 1.0 | 15.233 | 0.46 | −0.966 | 0.31i | 6.030 | 37.41 | −13.23 | −139.56 | −305.19 | yes |
| 2.0 | 15.384 | 1.79 | −1.836 | 0.25i | 5.945 | 36.88 | −14.82 | −142.65 | −309.82 | yes |
| 3.5 | 15.610 | 5.19 | −2.942 | 0.21i | 5.828 | 36.15 | −17.06 | −146.95 | −316.23 | yes |
| 5.0 | 15.837 | 9.95 | −3.729 | 0.13 | 5.730 | 35.55 | −19.19 | −151.12 | −322.49 | no |
| 7.0 | 16.138 | 17.48 | −4.325 | 0.16 | 5.644 | 35.01 | −21.19 | −155.00 | −328.27 | no |
| 9.5 | 16.515 | 27.90 | −4.741 | 0.14 | 5.591 | 34.68 | −23.66 | −159.90 | −335.62 | no |

Modes that are imaginary or under 0.1 THz are left out of the sums, and take their entropy with them. So the fit uses the longest run of volumes round the static one in which a real lowest mode keeps a third of its frequency, the share that is left out changes by under 0.05%, the cell relaxed, and the results lie on smooth curves.

The static energy is fitted by a third-order Birch–Murnaghan curve, which gives the calculated pressures within 0.03 GPa, and the phonons' free energy by a parabola, which misses it at 300 K by at most 0.041 meV per atom. Their sum F is least at the equilibrium volume. There B = V·∂²F/∂V², α = (∂s/∂V)/B with s the entropy, and Cp = Cv + T·V·B·α².

| T (K) | Volume (Å³/atom) | B (GPa) | α volume (10⁻⁶/K) | The same to first order | Cp (J/(K mol of atoms)) |
| --- | --- | --- | --- | --- | --- |
| 0 | 15.1717 | 98.2 | 0.0 | 0.0 | 0.000 |
| 50 | 15.1781 | 97.2 | 19.8 | 16.5 | 6.546 |
| 75 | 15.1872 | 96.2 | 28.3 | 24.3 | 10.513 |
| 100 | 15.1992 | 95.1 | 34.6 | 29.9 | 13.768 |
| 125 | 15.2135 | 93.9 | 39.5 | 33.9 | 16.311 |
| 150 | 15.2293 | 92.7 | 43.3 | 36.9 | 18.247 |
| 200 | 15.2644 | 90.2 | 48.8 | 40.7 | 20.842 |
| 250 | 15.3033 | 87.7 | 52.9 | 42.9 | 22.418 |
| 300 | 15.3452 | 85.0 | 56.3 | 44.2 | 23.459 |
| 350 | 15.3896 | 82.3 | 59.3 | 45.0 | 24.209 |
| 400 | 15.4365 | 79.6 | 62.3 | 45.6 | 24.794 |
| 450 | 15.4858 | 76.7 | 65.4 | 46.0 | 25.287 |
| 500 | 15.5379 | 73.8 | 68.6 | 46.3 | 25.731 |

By 600 K the least free energy has left the volumes in the fit, and no value is given.

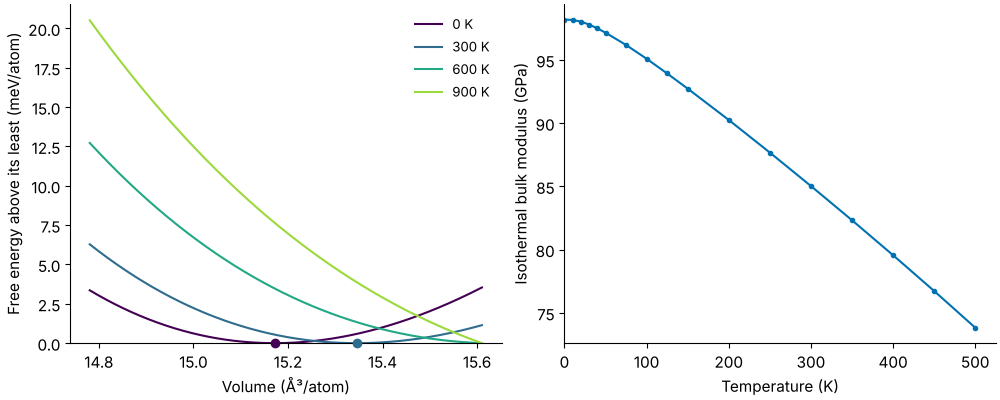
The fitted quasi-harmonic free energy of S1 against volume, each curve measured from its own lowest value, with a dot on each minimum that lies inside the range (left). The bulk modulus is the curvature at the minimum (right).

#### Error bars

The first-order calculation was repeated with a supercell of 1344 atoms, a mesh of 12×10×2 and strains of ±1.0%. Its lowest mode is 0.31i THz. At 300 K the two runs give the following.

| Run | α along a (10⁻⁶/K) | along b | along c | α volume | γ = αBV/Cv | Static B (GPa) | Cp (J/(K mol of atoms)) | Entropy (J/(K mol of atoms)) |
| --- | --- | --- | --- | --- | --- | --- | --- | --- |
| Main | 13.48 | 11.41 | 18.57 | 44.18 | 1.80 | 101.23 | 23.17 | 31.18 |
| Repeated | 14.04 | 10.87 | 18.71 | 43.97 | 1.79 | 101.25 | 23.17 | 31.20 |

The fit over volume was repeated without an outer volume.

| Fit | B (GPa) | α volume (10⁻⁶/K) |
| --- | --- | --- |
| All volumes | 85.02 | 56.26 |
| Without the smallest | 84.72 | 56.47 |
| Without the largest | 84.93 | 57.50 |

The potential was tested against r²SCAN+rVV10 in a cell of 32 atoms of S1, at rest and with every atom moved at random by about 0.06 Å along each axis, one way and then the opposite way. The part of the forces that changes sign is harmonic, and the part that keeps its sign is anharmonic.

| Part | DFT's rms force (eV/Å) | The potential's over DFT's, by least squares | Rms miss |
| --- | --- | --- | --- |
| Harmonic | 0.5827 | 1.00 | 3% |
| Anharmonic | 0.0828 | 0.98 | 10% |

Scaling each set of constants to match DFT gives a further row. The expansion goes as the cubic constants over the square of the harmonic ones, γ as their plain ratio, B as the harmonic ones, and the entropy as −1.5R times their logarithm.

| Value | Source | Arithmetic | Change |
| --- | --- | --- | --- |
| Volume expansion, first order (10⁻⁶/K) | supercell, mesh and strain | 43.97 − 44.18 | −0.21 |
| Volume expansion, first order (10⁻⁶/K) | the two theories | 56.26 − 44.18 | 12.08 |
| Volume expansion, first order (10⁻⁶/K) | the overall force ratio to DFT | 44.18 × (1.00²/0.98 − 1) | 0.90 |
| Volume expansion, quasi-harmonic over volume (10⁻⁶/K) | the two theories | 44.18 − 56.26 | −12.08 |
| Volume expansion, quasi-harmonic over volume (10⁻⁶/K) | the fit's range | 57.50 − 56.26 | 1.24 |
| Volume expansion, quasi-harmonic over volume (10⁻⁶/K) | the overall force ratio to DFT | 56.26 × (1.00²/0.98 − 1) | 1.15 |
| Grüneisen parameter, αBV/Cv | supercell, mesh and strain | 1.79 − 1.80 | −0.01 |
| Grüneisen parameter, αBV/Cv | the two theories | 12.08 × 0.0407, which is BV/Cv in 10⁶ K | 0.49 |
| Grüneisen parameter, αBV/Cv | the overall force ratio to DFT | 1.80 × (1.00/0.98 − 1) | 0.04 |
| Cp (J/(K mol of atoms)) | supercell, mesh and strain | 23.17 − 23.17 | 0.00 |
| Cp (J/(K mol of atoms)) | the expansion's bar | 2 × 12.12/44.18 × 0.56, which is Cp − Cv | 0.31 |
| Vibrational entropy (J/(K mol of atoms)) | supercell, mesh and strain | 31.20 − 31.18 | 0.02 |
| Vibrational entropy (J/(K mol of atoms)) | the overall force ratio to DFT | 1.5R × ln 1.00 | 0.00 |
| Static bulk modulus (GPa) | supercell, mesh and strain | 101.25 − 101.23 | 0.02 |
| Static bulk modulus (GPa) | the overall force ratio to DFT | 101.23 × (1/1.00 − 1) | 0.00 |
| Bulk modulus, quasi-harmonic over volume (GPa) | the fit's range | 84.72 − 85.02 | −0.30 |
| Bulk modulus, quasi-harmonic over volume (GPa) | the overall force ratio to DFT | 85.02 × (1/1.00 − 1) | 0.00 |

A value's bar is the root of the sum of the squares of its changes, and at least one in the last place that is printed.

### The polymorph's values

| At 300 K | Value | Error bar | The bar covers |
| --- | --- | --- | --- |
| Volume expansion, first order (10⁻⁶/K) | 44.2 | ±12.1 | supercell, mesh and strain; the two theories; the overall force ratio to DFT |
| Volume expansion, quasi-harmonic over volume (10⁻⁶/K) | 56.3 | ±12.2 | the two theories; the fit's range; the overall force ratio to DFT |
| Grüneisen parameter, αBV/Cv | 1.80 | ±0.49 | supercell, mesh and strain; the two theories; the overall force ratio to DFT |
| Cp (J/(K mol of atoms)) | 23.17 | ±0.31 | supercell, mesh and strain; the expansion's bar |
| Vibrational entropy (J/(K mol of atoms)) | 31.18 | ±0.02 | supercell, mesh and strain; the overall force ratio to DFT |
| Static bulk modulus (GPa) | 101.2 | ±0.1 | supercell, mesh and strain; the overall force ratio to DFT |
| Bulk modulus, quasi-harmonic over volume (GPa) | 85.0 | ±0.3 | the fit's range; the overall force ratio to DFT |
| Cp (J/(g K)) | 0.378 | ±0.005 | supercell, mesh and strain; the expansion's bar |
| Debye temperature of the hot limit, from the mean square frequency (K) | 430 | not calculated | nothing |

The linear expansion of S1 at 300 K, to first order and in 10⁻⁶/K, is:

| Run | Along a | Along b | Along c | Least principal value | Middle | Greatest |
| --- | --- | --- | --- | --- | --- | --- |
| Main | 13.5 | 11.4 | 18.6 | 7.3 | 14.7 | 22.2 |
| Repeated with other settings | 14.0 | 10.9 | 18.7 | 9.2 | 15.1 | 19.7 |

As a test, six supercells were drawn from the harmonic phonons' own distribution of displacements, with zero-point motion. This is the rms force that the harmonic constants miss in them, as a share of the whole, at the first of 100, 300 and 600 K where it passes 40%. The test's supercell is smaller than the phonons', and has harmonic constants of its own. A large share need not shift an element's mean frequency much.

| T (K) | All atoms of S1 | Si | Ni | In |
| --- | --- | --- | --- | --- |
| 600 | 39% | 37% | 38% | 47% |

No bar covers anharmonicity beyond the quasi-harmonic level or the functional's error. The test against DFT enters only as overall ratios of the forces in a fixed cell, and strains nothing, so the potential's error can be far over these bars, most of all in the bulk modulus. With the force constants interpolated between the supercell's own wave vectors, S1 has imaginary modes down to 0.34i THz, which are left out of any sum that meets them. At q = (−3/8, −7/16, −1/4) in the conventional cell's reciprocal axes, interpolation gives 0.34i THz, and a supercell that holds that wave vector gives 0.34i THz. So the structure may distort when cold, and values that hang on the lowest modes are unsure. For In in S1 47% of the rms force isn't harmonic at 600 K, so that element's motion is rough from there. No separate long-range electric term is added to the phonons, so the splitting of longitudinal from transverse optical modes is missing at Γ and rough near it. Values above room temperature assume that the phase survives. The electrons' heat capacity is left out.

## Optical properties of In2Ni3Si3 in polymorph S1

It is one ordered structure, in space group P-1.

#### Set-up

The cell has 32 atoms, and these vectors in Å, which fix the axes x, y and z and all fractional coordinates: a₁ = (3.7535, 0.0001, -0.0182); a₂ = (0.0249, 4.7554, 0.0248); a₃ = (0.8805, 1.1013, 26.9933). The ground state is that of r²SCAN+rVV10 in VASP, at 600 eV on a 9×7×2 mesh, with 368 valence electrons.

```
       N       E                     dE             d eps       ncg     rms          rms(c)
DAV:   1    -0.453976879269E+03   -0.45398E+03   -0.34658E+01 54584   0.146E+02    0.180E+01
DAV:   2    -0.959452849530E+03   -0.50548E+03   -0.30407E+02 45520   0.955E+02    0.138E+02
DAV:   3    -0.515515342862E+03    0.44394E+03   -0.28383E+02 54128   0.291E+02    0.922E+01
DAV:   4    -0.444319459147E+03    0.71196E+02   -0.89976E+01 52592   0.200E+02    0.227E+01
DAV:   5    -0.441599430582E+03    0.27200E+01   -0.23212E+01 52704   0.116E+02    0.110E+01
DAV:   6    -0.441096023824E+03    0.50341E+00   -0.64349E+00 45752   0.582E+01    0.991E+00
DAV:   7    -0.440390742599E+03    0.70528E+00   -0.42223E+00 52576   0.544E+01    0.508E+00
DAV:   8    -0.440450495917E+03   -0.59753E-01   -0.18882E+00 51352   0.317E+01    0.483E+00
DAV:   9    -0.440344393402E+03    0.10610E+00   -0.71513E-01 48560   0.289E+01    0.278E+00
DAV:  10    -0.440324445746E+03    0.19948E-01   -0.33861E-01 50184   0.178E+01    0.157E+00
DAV:  11    -0.440316739423E+03    0.77063E-02   -0.12654E-01 51712   0.104E+01    0.161E+00
DAV:  12    -0.440307987378E+03    0.87520E-02   -0.31518E-02 50416   0.472E+00    0.115E+00
DAV:  13    -0.440306114071E+03    0.18733E-02   -0.39814E-02 54760   0.582E+00    0.747E-01
DAV:  14    -0.440306168647E+03   -0.54577E-04   -0.27188E-02 46224   0.628E+00    0.547E-01
DAV:  15    -0.440303349971E+03    0.28187E-02   -0.10187E-02 50240   0.326E+00    0.401E-01
DAV:  16    -0.440301845150E+03    0.15048E-02   -0.25566E-03 52256   0.130E+00    0.218E-01
DAV:  17    -0.440301500542E+03    0.34461E-03   -0.10452E-03 54680   0.606E-01    0.989E-02
DAV:  18    -0.440301413240E+03    0.87301E-04   -0.26639E-04 40856   0.268E-01    0.396E-02
DAV:  19    -0.440301400553E+03    0.12688E-04   -0.11252E-04 35352   0.164E-01    0.170E-02
DAV:  20    -0.440301401526E+03   -0.97291E-06   -0.39711E-05 27536   0.125E-01
   1 F= -.44030140E+03 E0= -.44027775E+03  d E =-.473001E-01
```

Its density was then held while many empty bands were found on other meshes. ε₂ is the sum of the squared dipoles of all the vertical transitions at each energy, broadened by Gaussians of 0.2 eV, and ε₁ follows from it by the Kramers–Kronig relation. This treats electrons and holes as independent, so it has no excitons, no local fields and no transitions that need a phonon. These are the optical run's main settings.

```
ENCUT = 600
NBANDS = 329
ISMEAR = 0
SIGMA = 0.2
METAGGA = R2SCAN
LUSE_VDW = True
BPARAM = 11.95
CPARAM = 0.0093
ICHARG = 11
LOPTICS = True
OMEGAMAX = 120
NEDOS = 12001
CSHIFT = 0.01
```

#### Convergence

Bands cross the Fermi level, so there is no gap, and the free electrons screen light with a plasma energy ωp, which their velocities at the Fermi level set. The run has no spin. Magnetic order or a larger cell, which it doesn't allow, could open a gap. A run is complete up to its top band's lowest level, measured from the Fermi level, and VASP rounds the number of bands up to suit its processors.

On the 4×3×2 mesh VASP gives this tensor of ωp², in eV²:

```
 plasma frequency squared (from intraband transitions)
      36.626       1.739       0.544
       1.739      10.644       0.856
       0.544       0.856       3.054
```

On the 4×4×2 mesh VASP gives this tensor of ωp², in eV²:

```
 plasma frequency squared (from intraband transitions)
      23.392       0.067      -0.235
       0.067      24.622       1.473
      -0.235       1.473       2.384
```

On the 5×4×2 mesh VASP gives this tensor of ωp², in eV²:

```
 plasma frequency squared (from intraband transitions)
      45.939       1.149      -0.675
       1.149      24.597       0.741
      -0.675       0.741       3.503
```

| Mesh | Distinct points | Bands | Complete to (eV) | ωp² along x (eV²) | Along y | Along z |
| --- | --- | --- | --- | --- | --- | --- |
| 4×3×2 | 14 | 336 | 20.49 | 36.63 | 10.64 | 3.05 |
| 4×4×2 | 20 | 336 | 20.41 | 23.39 | 24.62 | 2.38 |
| 5×4×2 | 22 | 336 | 20.53 | 45.94 | 24.60 | 3.50 |

A metal's sums are rough, so the meshes are averaged. The free electrons add −ωp² / (ω (ω + iγ)) to the tensor, with an assumed damping γ of 0.1 eV. VASP's mean ωp² is 19.418 eV², whose root is 4.41 eV. That is rough, and its filling is smeared by 0.2 eV. The calculation of the carriers, which interpolates the bands to a far denser mesh, gave principal plasma energies of 1.792, 3.902 and 5.866 eV. Those are used from here on, along their own axes: 1.792 eV along (0.00, 0.01, 1.00), 3.902 eV along (-0.03, 1.00, -0.01) and 5.866 eV along (1.00, 0.03, 0.00).

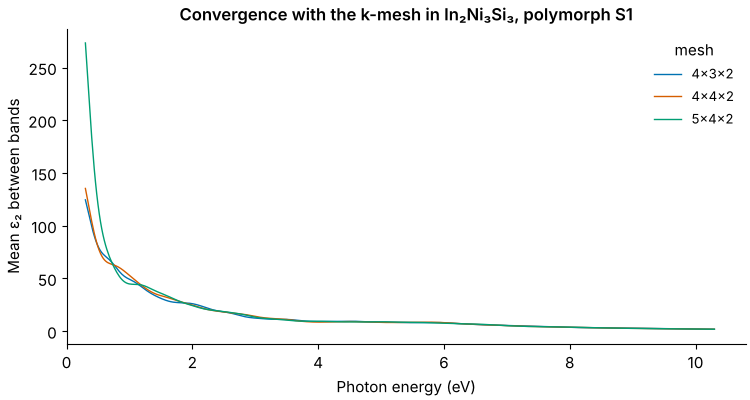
The mean ε₂ of transitions between bands on each k-mesh, as calculated, with no shift and no further smoothing.

#### The spectrum

These are rows of VASP's imaginary part, every 0.1 eV and then every 0.5, on the 5×4×2 mesh, which has only the transitions between bands.

```
  frequency dependent IMAGINARY DIELECTRIC FUNCTION (independent particle, no local field effects) density-density
     E(ev)      X         Y         Z        XY        YZ        ZX
    0.100000  215.387060  374.210829  123.867137    1.985936  -15.262521    1.050819
    0.200000  286.870404  515.300586  174.457399    4.402696  -21.680363   -0.459355
    0.300000  230.922153  430.298129  158.872279    6.449706  -17.528955   -0.645062
    0.400000  151.568981  277.029836  123.350114    5.797586  -11.644176    2.233026
    0.500000  101.855916  164.267479   94.227545    3.266261  -11.326633    5.062119
    0.600000   75.197734  105.899695   77.289555    1.091707  -13.244991    6.049284
    0.700000   58.418320   75.958587   69.244785   -0.276611  -11.483753    6.141533
    0.800000   47.395761   55.907259   63.662585   -0.968719   -6.630266    6.720929
    0.900000   40.778650   43.362326   59.265880   -0.920817   -2.905727    7.781714
    1.000000   37.398327   38.857417   58.044725   -0.126797   -1.226800    8.027040
    1.100000   36.368321   39.041899   57.853019    0.991278    0.271017    6.717718
    1.200000   36.548172   39.751588   54.743184    1.627503    1.960257    4.539699
    1.300000   35.898695   39.367112   48.997289    1.412128    2.466552    2.604207
    1.400000   33.237159   38.352303   44.062230    0.915239    1.249083    1.376350
    1.500000   29.565089   37.014744   41.311926    0.946350   -0.108356    0.635285
    1.600000   26.359632   35.126062   38.966327    1.394923   -0.074528    0.119527
    1.700000   23.940731   32.730541   35.647554    1.444029    0.803837   -0.283595
    1.800000   22.046084   30.571339   31.981434    0.773231    1.686287   -0.570947
    1.900000   20.515659   29.185199   28.633409   -0.127495    2.771632   -0.669402
    2.000000   19.328202   27.838468   25.543443   -0.674181    3.973018   -0.687995
    2.100000   18.621860   25.626807   23.026595   -0.731989    4.530222   -0.761427
    2.200000   18.299688   22.870827   21.680229   -0.483147    4.129431   -0.839876
    2.300000   17.922058   20.645920   21.355268   -0.191823    3.242181   -0.905846
    2.400000   17.328149   19.360909   21.185187   -0.053865    2.335185   -0.935667
    2.500000   16.800230   18.441941   20.448184   -0.097431    1.500783   -0.782024
    2.600000   16.622388   17.425754   19.225156   -0.223803    0.772024   -0.492091
    2.700000   16.612956   16.323101   17.925763   -0.329840    0.246489   -0.305202
    2.800000   16.091473   15.140299   16.555217   -0.367846   -0.002313   -0.308771
    2.900000   14.639360   13.980536   15.131385   -0.289719    0.046576   -0.426274
    3.000000   12.808804   13.077096   14.019035   -0.127323    0.309742   -0.522698
    3.100000   11.487930   12.460454   13.354457   -0.044363    0.541189   -0.492529
    3.200000   10.866783   12.044186   12.806224   -0.094669    0.537607   -0.363693
    3.300000   10.512132   11.793512   12.162979   -0.157799    0.371993   -0.253107
    3.400000   10.015708   11.534304   11.524682   -0.161411    0.200539   -0.238746
    3.500000    9.319201   11.053580   10.982813   -0.146331    0.035102   -0.298920
    3.600000    8.630099   10.488757   10.586137   -0.146756   -0.127913   -0.366640
    3.700000    8.126283   10.146671   10.358635   -0.130658   -0.201314   -0.404995
    3.800000    7.826545   10.071657   10.309960   -0.086232   -0.115271   -0.395127
    3.900000    7.691775   10.046810   10.432522   -0.064118    0.097035   -0.334396
    4.000000    7.710281    9.861202   10.540656   -0.096403    0.307299   -0.255410
    4.100000    7.841430    9.519205   10.347261   -0.149870    0.413709   -0.174819
    4.200000    7.954891    9.220871    9.871457   -0.182698    0.431975   -0.088026
    4.300000    7.955877    9.122046    9.464143   -0.203959    0.398175   -0.016727
    4.400000    7.884530    9.184802    9.332798   -0.227403    0.300766    0.008211
    4.500000    7.853787    9.262688    9.346104   -0.225594    0.134785   -0.005671
    4.600000    7.948183    9.221077    9.299006   -0.176596   -0.043856   -0.010058
    4.700000    8.119092    9.044086    9.171310   -0.114715   -0.156945    0.005517
    4.800000    8.260477    8.915404    9.077205   -0.094242   -0.219182   -0.015544
    4.900000    8.336528    8.983761    9.073008   -0.104260   -0.314930   -0.083383
    5.000000    8.339859    9.089207    9.097019   -0.089013   -0.451937   -0.125051
    5.100000    8.308061    9.023816    9.035062   -0.064007   -0.571916   -0.095685
    5.200000    8.284535    8.846438    8.835593   -0.086578   -0.673180   -0.021156
    5.300000    8.212326    8.712186    8.575169   -0.131037   -0.786710    0.046990
    5.400000    8.104528    8.681402    8.351140   -0.120062   -0.864390    0.058186
    5.500000    8.074772    8.759370    8.142740   -0.042870   -0.815177    0.005786
    5.600000    8.083794    8.870087    7.862804    0.031368   -0.628031   -0.053416
    5.700000    8.051581    8.855273    7.487674    0.041821   -0.401648   -0.071422
    5.800000    8.095813    8.632547    7.102030   -0.006823   -0.239754   -0.061325
    5.900000    8.269291    8.294208    6.816987   -0.064105   -0.140455   -0.052912
    6.000000    8.342841    8.009917    6.641788   -0.082893   -0.054485   -0.059433
    6.100000    8.124853    7.806500    6.480902   -0.071985    0.007328   -0.077901
    6.200000    7.734981    7.593157    6.265962   -0.078418    0.024391   -0.077644
    6.300000    7.400367    7.433952    6.015950   -0.107541    0.022428   -0.039279
    6.400000    7.155157    7.453985    5.785951   -0.121892    0.007937    0.010914
    6.500000    6.884526    7.547540    5.611181   -0.097508   -0.041736    0.035332
    6.600000    6.542839    7.477881    5.480024   -0.031853   -0.107605    0.019574
    6.700000    6.189555    7.123189    5.350567    0.049323   -0.127230   -0.012492
    6.800000    5.876657    6.568772    5.185305    0.085258   -0.077395   -0.032713
    6.900000    5.629899    6.009110    4.969569    0.049937   -0.001926   -0.046217
    7.000000    5.448007    5.553583    4.734524   -0.008093    0.056200   -0.064228
    7.100000    5.249213    5.177386    4.533721   -0.036724    0.095726   -0.081665
    7.200000    4.965359    4.846380    4.389969   -0.034188    0.128957   -0.085142
    7.300000    4.678246    4.580293    4.283097   -0.018795    0.152112   -0.065379
    7.400000    4.536763    4.394085    4.177680   -0.000362    0.158325   -0.034563
    7.500000    4.551341    4.274705    4.067715    0.012380    0.165020   -0.013414
    7.600000    4.558092    4.208425    3.968250    0.007801    0.184653   -0.008103
    7.700000    4.418622    4.184064    3.864140   -0.018146    0.186310   -0.014071
    7.800000    4.174857    4.153924    3.730791   -0.047271    0.143504   -0.022917
    7.900000    3.934360    4.058203    3.583713   -0.048674    0.075372   -0.024894
    8.000000    3.733378    3.917953    3.459991   -0.022843    0.013225   -0.019511
    8.100000    3.569278    3.796835    3.383228   -0.006004   -0.025794   -0.015663
    8.200000    3.426030    3.696707    3.351948   -0.016513   -0.041727   -0.012941
    8.300000    3.284988    3.574707    3.321524   -0.035517   -0.045751   -0.007338
    8.400000    3.155527    3.409957    3.235800   -0.040789   -0.036717   -0.001566
    8.500000    3.050028    3.224259    3.108514   -0.032860    0.007135    0.003020
    8.600000    2.958861    3.057931    2.997597   -0.025985    0.086384   -0.000549
    8.700000    2.870070    2.919262    2.902402   -0.024408    0.154057   -0.015542
    8.800000    2.792632    2.781700    2.792103   -0.020220    0.173107   -0.022337
    8.900000    2.747436    2.647203    2.697204   -0.010282    0.162394   -0.009179
    9.000000    2.719351    2.547067    2.642511   -0.004010    0.152377    0.004584
    9.100000    2.660233    2.483385    2.568052   -0.010477    0.140099   -0.000102
    9.200000    2.565222    2.444585    2.432605   -0.021213    0.110949   -0.017088
    9.300000    2.488531    2.436807    2.287307   -0.019325    0.077053   -0.028115
    9.400000    2.464515    2.434201    2.189641   -0.004655    0.065667   -0.021731
    9.500000    2.451892    2.374698    2.147797    0.005101    0.075668   -0.000217
    9.600000    2.400517    2.249058    2.153721    0.001969    0.081832    0.021499
    9.700000    2.310787    2.115044    2.192347   -0.004869    0.072144    0.028560
    9.800000    2.189186    2.014073    2.221837   -0.012912    0.050013    0.020362
    9.900000    2.055525    1.946205    2.205548   -0.025232    0.022228    0.007341
   10.000000    1.962341    1.898784    2.153128   -0.033539   -0.000807    0.000228
   10.100000    1.920478    1.848770    2.087634   -0.032022   -0.011908    0.002607
   10.200000    1.878687    1.783245    2.009825   -0.029010   -0.015371    0.004619
   10.300000    1.806330    1.716894    1.922546   -0.030102   -0.019188   -0.004709
   10.500000    1.698980    1.633555    1.786547   -0.022451   -0.020464   -0.023328
   11.000000    1.683023    1.532968    1.548429   -0.000673   -0.007098    0.001952
   11.500000    1.389640    1.306698    1.295077    0.010103    0.043593    0.013902
   12.000000    1.225846    1.184914    1.160482   -0.015648   -0.006910   -0.008673
   12.500000    1.117378    1.008906    1.032473   -0.015118   -0.003488   -0.005488
   13.000000    0.957993    0.870061    0.940761    0.007972    0.002174   -0.000849
   13.500000    0.768394    0.778500    0.845329   -0.007431    0.003396    0.001888
   14.000000    0.738592    0.737829    0.784022    0.005116   -0.022498   -0.012287
   14.500000    0.670344    0.679830    0.709330   -0.000208   -0.012715    0.000065
   15.000000    0.658561    0.647808    0.745720   -0.003141   -0.011688    0.000566
   15.500000    0.592180    0.655889    0.698999   -0.010279   -0.024251   -0.012077
   16.000000    0.613680    0.674522    0.674522    0.000609   -0.021322   -0.004199
   16.500000    0.574097    0.655051    0.660030    0.004798   -0.024490   -0.004504
   17.000000    0.576918    0.606894    0.660303   -0.000399   -0.000781   -0.001239
   17.500000    0.583316    0.608873    0.639915   -0.002223   -0.008561    0.000992
   18.000000    0.529169    0.543362    0.578421   -0.000677   -0.023447    0.003564
   18.500000    0.512175    0.511899    0.535118    0.004861   -0.009552   -0.001089
   19.000000    0.501269    0.474251    0.480106    0.002180   -0.018595    0.002502
   19.500000    0.480580    0.478233    0.476145    0.003985   -0.014557   -0.001758
   20.000000    0.454587    0.441614    0.466508   -0.002177   -0.017773   -0.001361
```

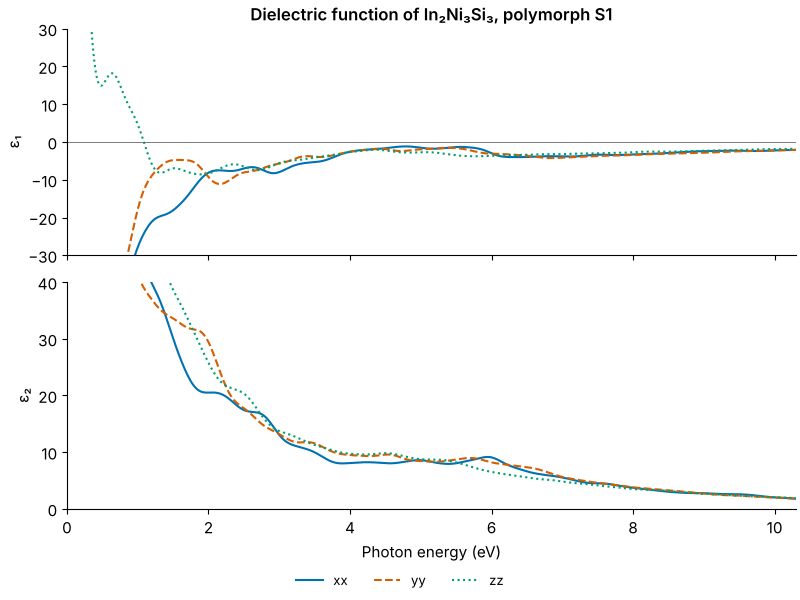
The real (top) and imaginary (bottom) diagonal parts of the dielectric tensor from independent transitions in r²SCAN+rVV10, with the free electrons' term. It is drawn from 0.1 eV, with the scales cut.

The table gives the tensor that results, in the axes above, each value as a mean over 0.02 eV. The complex index is n + ik = √ε, the absorption coefficient is α = 4πk/λ, and the reflectance face on is |(√ε − 1)/(√ε + 1)|². In the table n, k and α are those of the mean of the tensor's diagonal, and R is the mean over its three principal polarisations.

| Energy (eV) | ε₁ xx | ε₁ yy | ε₁ zz | ε₁ xy | ε₁ xz | ε₁ yz | ε₂ xx | ε₂ yy | ε₂ zz | ε₂ xy | ε₂ xz | ε₂ yz | n | k | α (1/µm) | R (%) |
| --- | --- | --- | --- | --- | --- | --- | --- | --- | --- | --- | --- | --- | --- | --- | --- | --- |
| 0.2 | -565.21 | -131.48 | 89.38 | -12.11 | 10.97 | -8.29 | 528.93 | 413.52 | 199.24 | 25.66 | 8.79 | -17.75 | 10.692 | 17.797 | 36.08 | 87.9 |
| 0.3 | -305.69 | -103.47 | 44.57 | -15.23 | 6.45 | -0.49 | 267.29 | 276.58 | 165.40 | 13.23 | 8.94 | -14.62 | 8.494 | 13.917 | 42.32 | 86.4 |
| 0.4 | -194.85 | -94.54 | 19.41 | -13.32 | 3.52 | 1.46 | 157.11 | 182.17 | 125.88 | 3.16 | 9.30 | -9.68 | 6.681 | 11.603 | 47.04 | 85.0 |
| 0.5 | -129.02 | -72.79 | 15.04 | -8.19 | 0.39 | 0.70 | 102.75 | 122.42 | 96.29 | -2.22 | 8.53 | -8.39 | 5.553 | 9.649 | 48.90 | 82.9 |
| 0.6 | -87.57 | -52.52 | 17.82 | -3.29 | -1.41 | 2.05 | 75.69 | 91.96 | 82.07 | -3.13 | 6.42 | -9.11 | 5.095 | 8.168 | 49.67 | 80.4 |
| 0.7 | -61.22 | -41.45 | 17.09 | -0.60 | -1.45 | 4.82 | 61.64 | 74.67 | 77.11 | -1.79 | 4.60 | -8.02 | 4.905 | 7.252 | 51.45 | 78.5 |
| 0.8 | -44.51 | -34.40 | 12.66 | 0.16 | -0.90 | 6.16 | 54.01 | 59.92 | 72.92 | -0.42 | 4.10 | -5.40 | 4.690 | 6.639 | 53.84 | 76.8 |
| 0.9 | -34.18 | -26.12 | 8.61 | 0.25 | -1.07 | 6.05 | 49.34 | 48.15 | 68.20 | 0.32 | 4.46 | -3.38 | 4.507 | 6.127 | 55.89 | 74.8 |
| 1.0 | -27.88 | -17.87 | 4.66 | 0.22 | -2.11 | 5.94 | 45.73 | 41.58 | 64.77 | 0.84 | 4.49 | -2.12 | 4.405 | 5.754 | 58.32 | 72.8 |
| 1.1 | -23.78 | -12.16 | -0.77 | -0.05 | -3.17 | 5.92 | 42.50 | 38.69 | 61.03 | 1.23 | 3.66 | -0.63 | 4.285 | 5.532 | 61.67 | 71.4 |
| 1.2 | -21.09 | -8.91 | -5.87 | -0.44 | -3.59 | 5.15 | 39.77 | 36.91 | 54.89 | 1.33 | 2.36 | 1.00 | 4.093 | 5.358 | 65.17 | 70.4 |
| 1.3 | -19.79 | -6.80 | -8.09 | -0.74 | -3.26 | 3.65 | 37.14 | 35.38 | 47.64 | 1.24 | 1.23 | 1.86 | 3.881 | 5.160 | 67.99 | 69.4 |
| 1.4 | -19.15 | -5.38 | -7.72 | -0.95 | -2.63 | 2.40 | 33.82 | 34.34 | 41.96 | 1.09 | 0.76 | 1.67 | 3.708 | 4.950 | 70.24 | 68.5 |
| 1.5 | -18.09 | -4.81 | -7.00 | -1.11 | -2.39 | 1.88 | 30.07 | 33.59 | 38.64 | 0.92 | 0.75 | 1.24 | 3.575 | 4.769 | 72.51 | 67.7 |
| 1.6 | -16.44 | -4.76 | -7.24 | -1.28 | -2.55 | 1.60 | 26.61 | 32.73 | 36.27 | 0.75 | 0.52 | 0.91 | 3.448 | 4.623 | 74.96 | 67.0 |
| 1.7 | -14.37 | -4.84 | -7.92 | -1.49 | -2.50 | 1.67 | 23.69 | 31.97 | 33.71 | 0.46 | -0.08 | 0.41 | 3.323 | 4.482 | 77.23 | 66.4 |
| 1.8 | -11.93 | -5.40 | -8.41 | -1.58 | -2.05 | 2.45 | 21.60 | 31.64 | 31.01 | -0.06 | -0.52 | 0.31 | 3.224 | 4.356 | 79.47 | 65.6 |
| 1.9 | -9.65 | -7.06 | -8.59 | -1.27 | -1.60 | 3.15 | 20.65 | 31.15 | 28.33 | -0.63 | -0.58 | 1.33 | 3.128 | 4.269 | 82.20 | 65.0 |
| 2.0 | -8.14 | -9.31 | -8.37 | -0.64 | -1.44 | 2.63 | 20.50 | 29.39 | 25.76 | -0.85 | -0.51 | 2.81 | 3.003 | 4.198 | 85.11 | 64.5 |
| 2.1 | -7.55 | -10.86 | -7.64 | -0.13 | -1.41 | 1.17 | 20.49 | 26.34 | 23.59 | -0.60 | -0.65 | 3.41 | 2.859 | 4.106 | 87.39 | 64.0 |
| 2.2 | -7.56 | -11.03 | -6.70 | 0.01 | -1.19 | -0.01 | 20.13 | 22.96 | 22.13 | -0.23 | -0.93 | 2.92 | 2.729 | 3.984 | 88.84 | 63.3 |
| 2.3 | -7.69 | -10.06 | -6.02 | -0.07 | -0.75 | -0.39 | 19.30 | 20.26 | 21.39 | 0.00 | -1.04 | 2.25 | 2.635 | 3.855 | 89.88 | 62.5 |
| 2.4 | -7.52 | -8.82 | -5.96 | -0.19 | -0.36 | -0.49 | 18.23 | 18.67 | 20.97 | 0.09 | -0.84 | 1.98 | 2.573 | 3.748 | 91.18 | 61.7 |
| 2.5 | -7.02 | -8.08 | -6.50 | -0.29 | -0.25 | -0.78 | 17.42 | 17.74 | 20.33 | 0.09 | -0.52 | 1.85 | 2.515 | 3.678 | 93.18 | 61.1 |
| 2.6 | -6.67 | -7.77 | -7.20 | -0.34 | -0.36 | -1.18 | 17.11 | 16.73 | 19.08 | 0.02 | -0.37 | 1.51 | 2.433 | 3.624 | 95.51 | 60.9 |
| 2.7 | -6.92 | -7.36 | -7.47 | -0.33 | -0.42 | -1.38 | 16.95 | 15.53 | 17.36 | -0.04 | -0.41 | 0.91 | 2.332 | 3.562 | 97.48 | 60.7 |
| 2.8 | -7.70 | -6.71 | -7.12 | -0.27 | -0.35 | -1.18 | 16.26 | 14.53 | 15.68 | -0.08 | -0.46 | 0.31 | 2.224 | 3.482 | 98.82 | 60.4 |
| 2.9 | -8.26 | -6.13 | -6.36 | -0.21 | -0.27 | -0.72 | 14.76 | 13.82 | 14.44 | -0.05 | -0.42 | 0.02 | 2.122 | 3.379 | 99.33 | 59.9 |
| 3.0 | -7.98 | -5.73 | -5.60 | -0.21 | -0.23 | -0.34 | 13.03 | 13.16 | 13.71 | 0.02 | -0.35 | 0.14 | 2.042 | 3.257 | 99.03 | 58.9 |
| 3.1 | -7.12 | -5.26 | -5.13 | -0.28 | -0.28 | -0.29 | 11.82 | 12.42 | 13.29 | 0.05 | -0.29 | 0.37 | 1.996 | 3.134 | 98.47 | 57.6 |
| 3.2 | -6.30 | -4.59 | -4.91 | -0.36 | -0.35 | -0.43 | 11.21 | 11.86 | 12.84 | 0.00 | -0.34 | 0.41 | 1.976 | 3.028 | 98.21 | 56.2 |
| 3.3 | -5.77 | -3.96 | -4.71 | -0.36 | -0.34 | -0.48 | 10.84 | 11.70 | 12.27 | -0.11 | -0.47 | 0.31 | 1.969 | 2.948 | 98.61 | 55.1 |
| 3.4 | -5.50 | -3.75 | -4.43 | -0.29 | -0.22 | -0.45 | 10.48 | 11.75 | 11.72 | -0.16 | -0.58 | 0.22 | 1.955 | 2.895 | 99.76 | 54.5 |
| 3.5 | -5.33 | -3.90 | -4.12 | -0.25 | -0.03 | -0.40 | 9.96 | 11.55 | 11.27 | -0.16 | -0.59 | 0.16 | 1.916 | 2.850 | 101.11 | 54.1 |
| 3.6 | -5.07 | -3.98 | -3.85 | -0.22 | 0.11 | -0.31 | 9.25 | 10.99 | 10.88 | -0.17 | -0.48 | 0.12 | 1.861 | 2.787 | 101.69 | 53.5 |
| 3.7 | -4.53 | -3.77 | -3.61 | -0.18 | 0.15 | -0.19 | 8.54 | 10.34 | 10.50 | -0.18 | -0.35 | 0.17 | 1.817 | 2.696 | 101.10 | 52.4 |
| 3.8 | -3.78 | -3.35 | -3.33 | -0.14 | 0.12 | -0.18 | 8.11 | 9.87 | 10.14 | -0.16 | -0.29 | 0.32 | 1.805 | 2.596 | 99.99 | 50.7 |
| 3.9 | -3.07 | -2.92 | -3.00 | -0.15 | 0.13 | -0.30 | 8.00 | 9.61 | 9.86 | -0.12 | -0.27 | 0.45 | 1.822 | 2.513 | 99.34 | 49.0 |
| 4.0 | -2.58 | -2.58 | -2.69 | -0.18 | 0.18 | -0.48 | 8.07 | 9.47 | 9.71 | -0.15 | -0.24 | 0.44 | 1.849 | 2.457 | 99.61 | 47.7 |
| 4.1 | -2.28 | -2.33 | -2.46 | -0.17 | 0.23 | -0.62 | 8.16 | 9.39 | 9.62 | -0.19 | -0.15 | 0.33 | 1.871 | 2.420 | 100.55 | 46.9 |
| 4.2 | -2.09 | -2.12 | -2.25 | -0.13 | 0.21 | -0.68 | 8.20 | 9.32 | 9.57 | -0.20 | -0.03 | 0.20 | 1.888 | 2.391 | 101.80 | 46.3 |
| 4.3 | -1.96 | -1.92 | -2.09 | -0.12 | 0.12 | -0.71 | 8.20 | 9.30 | 9.62 | -0.19 | 0.05 | 0.08 | 1.906 | 2.371 | 103.35 | 45.8 |
| 4.4 | -1.84 | -1.79 | -2.08 | -0.11 | 0.01 | -0.71 | 8.13 | 9.40 | 9.74 | -0.22 | 0.06 | -0.07 | 1.921 | 2.366 | 105.50 | 45.6 |
| 4.5 | -1.67 | -1.88 | -2.26 | -0.05 | -0.06 | -0.63 | 8.03 | 9.55 | 9.81 | -0.27 | -0.01 | -0.22 | 1.923 | 2.374 | 108.28 | 45.7 |
| 4.6 | -1.43 | -2.18 | -2.52 | 0.04 | -0.05 | -0.48 | 8.02 | 9.50 | 9.72 | -0.24 | -0.09 | -0.28 | 1.905 | 2.382 | 111.08 | 45.9 |
| 4.7 | -1.24 | -2.41 | -2.73 | 0.07 | 0.01 | -0.39 | 8.15 | 9.14 | 9.46 | -0.16 | -0.12 | -0.21 | 1.877 | 2.376 | 113.18 | 46.0 |
| 4.8 | -1.18 | -2.33 | -2.81 | 0.03 | 0.06 | -0.45 | 8.35 | 8.71 | 9.17 | -0.12 | -0.10 | -0.16 | 1.856 | 2.356 | 114.62 | 45.8 |
| 4.9 | -1.29 | -2.10 | -2.80 | 0.02 | 0.08 | -0.55 | 8.53 | 8.49 | 8.90 | -0.13 | -0.05 | -0.23 | 1.847 | 2.340 | 116.21 | 45.7 |
| 5.0 | -1.54 | -1.95 | -2.73 | 0.05 | 0.08 | -0.56 | 8.57 | 8.43 | 8.74 | -0.13 | 0.00 | -0.40 | 1.837 | 2.334 | 118.29 | 45.6 |
| 5.1 | -1.75 | -1.86 | -2.70 | 0.07 | 0.05 | -0.47 | 8.40 | 8.35 | 8.70 | -0.11 | 0.04 | -0.55 | 1.821 | 2.328 | 120.35 | 45.6 |
| 5.2 | -1.78 | -1.73 | -2.81 | 0.09 | 0.00 | -0.35 | 8.15 | 8.29 | 8.69 | -0.08 | 0.06 | -0.65 | 1.807 | 2.318 | 122.18 | 45.5 |
| 5.3 | -1.69 | -1.60 | -3.02 | 0.09 | -0.05 | -0.20 | 7.98 | 8.35 | 8.62 | -0.04 | 0.04 | -0.74 | 1.799 | 2.311 | 124.12 | 45.4 |
| 5.4 | -1.51 | -1.55 | -3.27 | 0.07 | -0.08 | 0.02 | 7.91 | 8.50 | 8.45 | 0.00 | 0.01 | -0.78 | 1.794 | 2.309 | 126.40 | 45.4 |
| 5.5 | -1.34 | -1.63 | -3.51 | 0.03 | -0.08 | 0.26 | 8.03 | 8.68 | 8.18 | 0.03 | -0.02 | -0.70 | 1.791 | 2.317 | 129.16 | 45.6 |
| 5.6 | -1.32 | -1.84 | -3.69 | 0.00 | -0.08 | 0.43 | 8.28 | 8.87 | 7.84 | 0.03 | -0.05 | -0.51 | 1.782 | 2.337 | 132.63 | 46.2 |
| 5.7 | -1.45 | -2.22 | -3.79 | -0.04 | -0.06 | 0.46 | 8.54 | 8.95 | 7.46 | 0.02 | -0.07 | -0.27 | 1.760 | 2.363 | 136.50 | 47.0 |
| 5.8 | -1.70 | -2.66 | -3.79 | -0.07 | -0.04 | 0.37 | 8.83 | 8.83 | 7.08 | -0.02 | -0.07 | -0.10 | 1.727 | 2.387 | 140.33 | 47.8 |
| 5.9 | -2.21 | -2.97 | -3.73 | -0.06 | -0.04 | 0.24 | 9.10 | 8.51 | 6.76 | -0.06 | -0.06 | -0.06 | 1.685 | 2.410 | 144.13 | 48.7 |
| 6.0 | -2.98 | -3.10 | -3.65 | -0.02 | -0.05 | 0.19 | 9.06 | 8.18 | 6.50 | -0.08 | -0.07 | -0.08 | 1.629 | 2.429 | 147.70 | 49.5 |
| 6.1 | -3.66 | -3.15 | -3.58 | 0.00 | -0.05 | 0.20 | 8.57 | 7.96 | 6.28 | -0.06 | -0.10 | -0.09 | 1.564 | 2.431 | 150.27 | 50.1 |
| 6.2 | -3.95 | -3.24 | -3.51 | -0.01 | -0.01 | 0.21 | 7.91 | 7.80 | 6.08 | -0.06 | -0.13 | -0.05 | 1.504 | 2.415 | 151.75 | 50.4 |
| 6.3 | -4.00 | -3.37 | -3.46 | -0.01 | 0.04 | 0.18 | 7.39 | 7.64 | 5.91 | -0.08 | -0.11 | 0.01 | 1.457 | 2.394 | 152.88 | 50.6 |
| 6.4 | -4.01 | -3.49 | -3.43 | 0.02 | 0.07 | 0.12 | 6.97 | 7.48 | 5.74 | -0.09 | -0.07 | 0.03 | 1.416 | 2.377 | 154.18 | 50.8 |
| 6.5 | -3.98 | -3.66 | -3.40 | 0.06 | 0.06 | 0.05 | 6.60 | 7.33 | 5.54 | -0.07 | -0.02 | -0.01 | 1.375 | 2.360 | 155.48 | 51.0 |
| 6.6 | -3.89 | -3.88 | -3.33 | 0.07 | 0.02 | 0.05 | 6.28 | 7.12 | 5.35 | -0.03 | 0.00 | -0.08 | 1.335 | 2.341 | 156.63 | 51.2 |
| 6.7 | -3.79 | -4.11 | -3.25 | 0.05 | -0.01 | 0.11 | 6.07 | 6.81 | 5.21 | 0.00 | -0.02 | -0.12 | 1.297 | 2.324 | 157.80 | 51.4 |
| 6.8 | -3.77 | -4.25 | -3.21 | 0.02 | -0.02 | 0.17 | 5.90 | 6.39 | 5.12 | 0.01 | -0.04 | -0.10 | 1.258 | 2.307 | 159.03 | 51.6 |
| 6.9 | -3.79 | -4.25 | -3.22 | 0.00 | -0.01 | 0.19 | 5.72 | 5.96 | 4.99 | 0.00 | -0.06 | -0.05 | 1.215 | 2.287 | 159.94 | 51.9 |
| 7.0 | -3.82 | -4.16 | -3.22 | -0.01 | 0.00 | 0.19 | 5.50 | 5.62 | 4.81 | -0.01 | -0.06 | -0.01 | 1.174 | 2.261 | 160.38 | 52.2 |
| 7.1 | -3.84 | -4.05 | -3.16 | -0.01 | 0.02 | 0.18 | 5.24 | 5.35 | 4.63 | -0.02 | -0.07 | 0.01 | 1.138 | 2.231 | 160.56 | 52.2 |
| 7.2 | -3.80 | -3.96 | -3.09 | 0.00 | 0.04 | 0.17 | 4.94 | 5.14 | 4.51 | -0.04 | -0.07 | 0.03 | 1.105 | 2.200 | 160.55 | 52.2 |
| 7.3 | -3.67 | -3.89 | -3.07 | 0.02 | 0.06 | 0.17 | 4.68 | 4.94 | 4.41 | -0.04 | -0.06 | 0.04 | 1.078 | 2.168 | 160.41 | 52.1 |
| 7.4 | -3.48 | -3.82 | -3.06 | 0.03 | 0.07 | 0.18 | 4.53 | 4.75 | 4.27 | -0.01 | -0.02 | 0.07 | 1.056 | 2.137 | 160.30 | 51.9 |
| 7.5 | -3.37 | -3.74 | -3.02 | 0.02 | 0.06 | 0.17 | 4.49 | 4.56 | 4.10 | 0.02 | 0.01 | 0.11 | 1.039 | 2.111 | 160.50 | 51.7 |
| 7.6 | -3.40 | -3.66 | -2.96 | -0.01 | 0.02 | 0.13 | 4.45 | 4.41 | 3.97 | 0.02 | 0.02 | 0.15 | 1.021 | 2.093 | 161.23 | 51.7 |
| 7.7 | -3.47 | -3.60 | -2.90 | -0.04 | 0.00 | 0.07 | 4.29 | 4.27 | 3.86 | 0.00 | 0.01 | 0.16 | 0.996 | 2.078 | 162.16 | 51.9 |
| 7.8 | -3.46 | -3.57 | -2.87 | -0.04 | -0.01 | 0.03 | 4.06 | 4.12 | 3.73 | -0.02 | -0.01 | 0.13 | 0.965 | 2.057 | 162.64 | 52.2 |
| 7.9 | -3.39 | -3.51 | -2.81 | -0.02 | 0.00 | 0.02 | 3.86 | 3.93 | 3.59 | -0.04 | -0.02 | 0.11 | 0.935 | 2.028 | 162.38 | 52.3 |
| 8.0 | -3.31 | -3.41 | -2.71 | -0.01 | 0.01 | 0.01 | 3.70 | 3.78 | 3.46 | -0.04 | -0.03 | 0.09 | 0.914 | 1.995 | 161.75 | 52.1 |
| 8.1 | -3.24 | -3.32 | -2.60 | -0.01 | 0.02 | 0.00 | 3.57 | 3.67 | 3.41 | -0.04 | -0.03 | 0.08 | 0.902 | 1.967 | 161.45 | 51.7 |
| 8.2 | -3.18 | -3.26 | -2.55 | 0.00 | 0.03 | 0.00 | 3.43 | 3.57 | 3.39 | -0.04 | -0.01 | 0.06 | 0.889 | 1.946 | 161.76 | 51.6 |
| 8.3 | -3.12 | -3.21 | -2.56 | 0.01 | 0.02 | 0.01 | 3.28 | 3.46 | 3.35 | -0.05 | -0.01 | 0.04 | 0.871 | 1.929 | 162.31 | 51.7 |
| 8.4 | -3.03 | -3.16 | -2.59 | 0.02 | 0.02 | 0.04 | 3.12 | 3.35 | 3.25 | -0.04 | 0.00 | 0.02 | 0.849 | 1.910 | 162.58 | 51.9 |
| 8.5 | -2.91 | -3.12 | -2.57 | 0.02 | 0.02 | 0.07 | 2.99 | 3.24 | 3.13 | -0.03 | 0.00 | 0.04 | 0.828 | 1.885 | 162.39 | 51.9 |
| 8.6 | -2.79 | -3.06 | -2.53 | 0.02 | 0.01 | 0.09 | 2.90 | 3.12 | 3.01 | -0.02 | 0.00 | 0.08 | 0.810 | 1.858 | 161.97 | 51.8 |
| 8.7 | -2.68 | -3.01 | -2.49 | 0.02 | 0.01 | 0.06 | 2.82 | 3.02 | 2.92 | -0.02 | 0.00 | 0.13 | 0.796 | 1.833 | 161.61 | 51.6 |
| 8.8 | -2.57 | -2.95 | -2.45 | 0.03 | 0.00 | 0.02 | 2.77 | 2.92 | 2.81 | -0.01 | 0.00 | 0.14 | 0.783 | 1.809 | 161.32 | 51.4 |
| 8.9 | -2.48 | -2.91 | -2.39 | 0.03 | 0.00 | -0.01 | 2.75 | 2.81 | 2.72 | 0.00 | 0.00 | 0.13 | 0.772 | 1.787 | 161.17 | 51.2 |
| 9.0 | -2.45 | -2.87 | -2.33 | 0.02 | 0.00 | -0.03 | 2.74 | 2.69 | 2.64 | 0.01 | 0.00 | 0.11 | 0.761 | 1.768 | 161.27 | 51.1 |
| 9.1 | -2.43 | -2.79 | -2.28 | 0.01 | 0.00 | -0.03 | 2.69 | 2.57 | 2.57 | 0.01 | -0.01 | 0.10 | 0.746 | 1.749 | 161.28 | 51.1 |
| 9.2 | -2.39 | -2.70 | -2.24 | 0.00 | 0.00 | -0.04 | 2.62 | 2.46 | 2.49 | 0.00 | -0.02 | 0.09 | 0.732 | 1.725 | 160.87 | 51.0 |
| 9.3 | -2.33 | -2.60 | -2.19 | 0.00 | 0.01 | -0.04 | 2.58 | 2.39 | 2.42 | 0.00 | -0.02 | 0.08 | 0.724 | 1.702 | 160.41 | 50.6 |
| 9.4 | -2.30 | -2.53 | -2.14 | 0.00 | 0.02 | -0.04 | 2.57 | 2.35 | 2.35 | 0.00 | -0.02 | 0.08 | 0.719 | 1.684 | 160.48 | 50.3 |
| 9.5 | -2.31 | -2.48 | -2.08 | 0.00 | 0.02 | -0.05 | 2.55 | 2.31 | 2.28 | 0.00 | -0.01 | 0.08 | 0.711 | 1.673 | 161.09 | 50.3 |
| 9.6 | -2.35 | -2.45 | -2.03 | -0.01 | 0.02 | -0.06 | 2.49 | 2.24 | 2.23 | 0.00 | 0.00 | 0.07 | 0.697 | 1.663 | 161.76 | 50.6 |
| 9.7 | -2.39 | -2.41 | -1.98 | -0.02 | 0.02 | -0.07 | 2.38 | 2.16 | 2.18 | 0.00 | 0.00 | 0.06 | 0.679 | 1.649 | 162.13 | 50.9 |
| 9.8 | -2.38 | -2.35 | -1.94 | -0.02 | 0.02 | -0.08 | 2.24 | 2.08 | 2.13 | -0.02 | 0.01 | 0.04 | 0.659 | 1.631 | 162.01 | 51.2 |
| 9.9 | -2.33 | -2.29 | -1.91 | -0.02 | 0.01 | -0.08 | 2.10 | 2.02 | 2.09 | -0.03 | 0.01 | 0.02 | 0.643 | 1.608 | 161.36 | 51.3 |
| 10.0 | -2.24 | -2.23 | -1.87 | 0.00 | 0.00 | -0.06 | 2.00 | 1.96 | 2.04 | -0.03 | 0.01 | 0.01 | 0.632 | 1.585 | 160.69 | 51.1 |
| 10.1 | -2.17 | -2.19 | -1.85 | 0.01 | 0.00 | -0.05 | 1.95 | 1.91 | 2.00 | -0.03 | 0.01 | 0.00 | 0.622 | 1.568 | 160.53 | 51.1 |
| 10.2 | -2.14 | -2.15 | -1.84 | 0.01 | -0.01 | -0.04 | 1.88 | 1.84 | 1.94 | -0.03 | 0.01 | 0.01 | 0.607 | 1.553 | 160.51 | 51.3 |
| 10.5 | -1.89 | -1.99 | -1.72 | 0.02 | 0.00 | -0.04 | 1.61 | 1.67 | 1.73 | -0.02 | -0.01 | 0.01 | 0.565 | 1.478 | 157.24 | 51.2 |
| 11.0 | -1.67 | -1.72 | -1.51 | -0.01 | 0.02 | -0.03 | 1.55 | 1.43 | 1.58 | 0.00 | 0.00 | 0.01 | 0.547 | 1.389 | 154.90 | 49.4 |
| 11.5 | -1.48 | -1.47 | -1.35 | 0.01 | -0.01 | -0.03 | 1.34 | 1.23 | 1.32 | -0.01 | 0.01 | 0.01 | 0.500 | 1.296 | 151.11 | 49.1 |
| 12.0 | -1.26 | -1.25 | -1.17 | 0.00 | 0.00 | -0.01 | 1.16 | 1.16 | 1.19 | -0.01 | 0.00 | 0.00 | 0.484 | 1.208 | 146.89 | 47.1 |
| 12.5 | -1.10 | -1.15 | -0.97 | 0.01 | 0.00 | -0.04 | 1.05 | 1.02 | 1.03 | -0.01 | 0.00 | 0.00 | 0.456 | 1.132 | 143.43 | 46.3 |
| 13.0 | -0.97 | -0.96 | -0.86 | 0.01 | 0.00 | -0.02 | 0.95 | 0.90 | 0.96 | 0.00 | 0.00 | 0.00 | 0.442 | 1.061 | 139.79 | 44.8 |
| 13.5 | -0.77 | -0.82 | -0.71 | 0.00 | -0.01 | -0.03 | 0.85 | 0.83 | 0.85 | 0.00 | 0.00 | 0.00 | 0.431 | 0.976 | 133.52 | 42.5 |
| 14.0 | -0.63 | -0.67 | -0.57 | 0.00 | 0.00 | -0.02 | 0.81 | 0.74 | 0.76 | 0.00 | -0.01 | 0.00 | 0.430 | 0.899 | 127.50 | 39.7 |
| 14.5 | -0.57 | -0.55 | -0.45 | 0.00 | 0.01 | -0.03 | 0.75 | 0.69 | 0.72 | 0.00 | 0.00 | -0.01 | 0.428 | 0.840 | 123.52 | 37.7 |
| 15.0 | -0.46 | -0.37 | -0.30 | 0.00 | -0.01 | -0.03 | 0.71 | 0.64 | 0.69 | -0.01 | 0.00 | -0.02 | 0.449 | 0.761 | 115.64 | 33.0 |
| 15.5 | -0.38 | -0.30 | -0.23 | 0.00 | 0.01 | -0.02 | 0.67 | 0.67 | 0.71 | -0.01 | -0.01 | -0.03 | 0.470 | 0.726 | 114.02 | 30.1 |
| 16.0 | -0.30 | -0.24 | -0.19 | 0.00 | 0.01 | 0.00 | 0.65 | 0.67 | 0.70 | -0.01 | 0.00 | -0.02 | 0.485 | 0.693 | 112.46 | 27.8 |
| 16.5 | -0.25 | -0.20 | -0.15 | 0.01 | 0.00 | 0.00 | 0.59 | 0.66 | 0.68 | 0.00 | -0.01 | -0.04 | 0.488 | 0.659 | 110.21 | 26.5 |
| 17.0 | -0.18 | -0.17 | -0.12 | 0.00 | 0.01 | 0.01 | 0.56 | 0.60 | 0.66 | 0.00 | 0.00 | 0.00 | 0.486 | 0.626 | 107.89 | 25.4 |
| 17.5 | -0.10 | -0.11 | -0.09 | 0.01 | 0.00 | -0.01 | 0.55 | 0.59 | 0.62 | 0.00 | 0.00 | -0.01 | 0.497 | 0.589 | 104.55 | 23.2 |
| 18.0 | -0.08 | -0.10 | -0.06 | 0.01 | 0.00 | 0.00 | 0.52 | 0.55 | 0.58 | 0.00 | 0.00 | -0.02 | 0.486 | 0.563 | 102.76 | 23.1 |
| 18.5 | -0.02 | -0.04 | -0.02 | 0.00 | 0.00 | 0.00 | 0.48 | 0.51 | 0.53 | 0.00 | 0.01 | -0.01 | 0.491 | 0.516 | 96.68 | 21.1 |
| 19.0 | 0.03 | 0.00 | 0.05 | 0.00 | 0.00 | 0.01 | 0.46 | 0.49 | 0.50 | 0.00 | 0.00 | -0.01 | 0.503 | 0.479 | 92.28 | 19.1 |
| 19.5 | 0.07 | 0.04 | 0.07 | 0.00 | 0.00 | 0.01 | 0.47 | 0.49 | 0.50 | 0.00 | 0.00 | -0.01 | 0.524 | 0.466 | 92.11 | 17.5 |
| 20.0 | 0.10 | 0.05 | 0.10 | 0.00 | 0.00 | 0.02 | 0.44 | 0.44 | 0.47 | 0.00 | 0.00 | -0.01 | 0.520 | 0.433 | 87.83 | 16.8 |

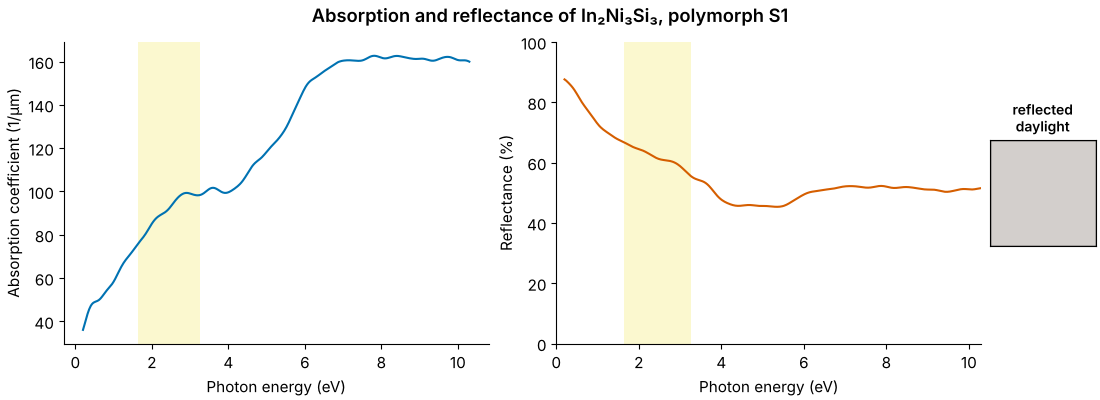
The absorption coefficient of the mean permittivity (left), and the reflectance face on as a mean over polarisations, smoothed by 0.05 eV (middle). Yellow marks the visible range. The square is the colour of reflected daylight.

Reflected daylight has the CIELAB coordinates L* 83, a* 1, b* 2, which is light grey.

#### Energy loss and films

A fast electron loses energy in proportion to −Im(1/ε), which peaks at a plasmon, where ε₁ passes through zero. A peak at which ε₁ stays far from zero comes from transitions between bands, and the main plasmon can lie above the range shown. Local fields, which are left out, move such peaks. The curve is highest near the end of its range, and isn't reliable there, since local fields can damp such a rise strongly and the calculated bands are running out.

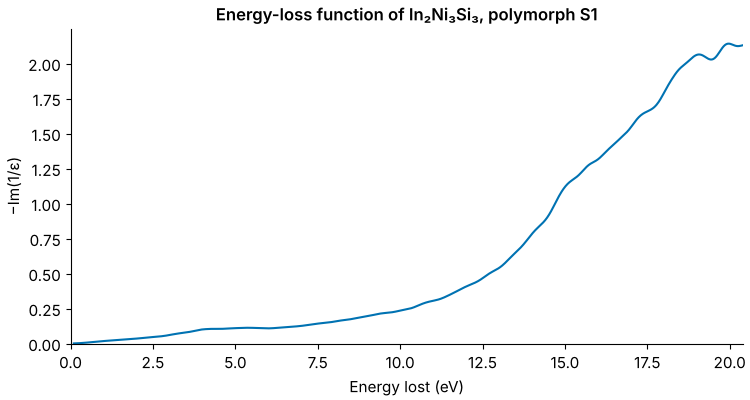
The loss function of the mean permittivity, as fast electrons would see it at small angles, smoothed by 0.1 eV.

A free-standing film of thickness d passes the share |(1 − r²) e^(iδ) / (1 − r² e^(2iδ))|² of the light, with r = (√ε − 1)/(√ε + 1) and δ = 2π √ε d/λ. The table gives it in %, for the mean permittivity.

| Wavelength (nm) | 5 nm | 20 nm | 50 nm |
| --- | --- | --- | --- |
| 193 | 38.6 | 4.1 | 0.0 |
| 248 | 40.9 | 6.7 | 0.2 |
| 355 | 43.8 | 8.2 | 0.4 |
| 405 | 42.9 | 7.8 | 0.4 |
| 486 | 38.5 | 6.7 | 0.4 |
| 589 | 36.8 | 6.4 | 0.5 |
| 656 | 36.2 | 6.5 | 0.6 |
| 1064 | 35.4 | 6.7 | 0.9 |
| 1550 | 36.7 | 7.1 | 1.1 |
| 2500 | 33.3 | 5.7 | 0.9 |

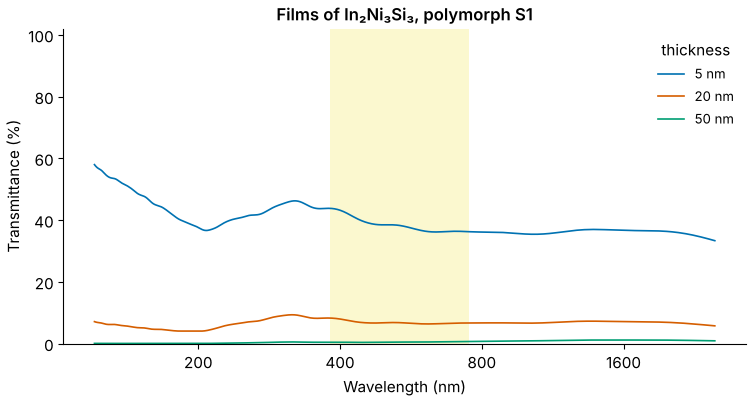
The transmittance of free-standing films of fine grains. Yellow marks the visible range.

#### Error bars

Each value was found again on each mesh alone. Its error bar is their standard deviation. The meshes are close to each other, and all have the same count along a₃, so that covers only part of the sampling's error, and not the smearing, the functional or the assumed damping. Every mesh has the carriers' plasma energies, whose own error is left out.

|  | Value | 4×3×2 | 4×4×2 | 5×4×2 | ± |
| --- | --- | --- | --- | --- | --- |
| Plasma edge along y, where ε₁ first rises through zero (eV) | 19.04 | 1.39 | 19.09 | 19.33 | 10.29 |
| Reflectance at 193 nm (%) | 50.8 | 50.8 | 51.1 | 50.6 | 0.3 |
| Reflectance at 450 nm (%) | 60.6 | 60.4 | 59.4 | 62.1 | 1.4 |
| Reflectance at 589 nm (%) | 64.0 | 63.3 | 63.5 | 65.7 | 1.3 |
| Reflectance at 1550 nm (%) | 76.8 | 75.4 | 74.0 | 80.0 | 3.1 |

#### Limits

n, k, α, the loss function and the films use the plain mean of ε, which is rough wherever ε₁ has unlike signs along the axes.

## Ion migration in In2Ni3Si3, polymorph S1

Barriers to a vacancy's hops by the climbing-image nudged elastic band, in a learned interatomic potential that is given the cell's charge. It asks whether any ion moves easily enough to conduct. Only single vacancies are followed. Interstitials, the cost of making a vacancy, its trapping by dopants, grain boundaries and electronic conduction are left out, and the nuclei are classical. In the r²SCAN+rVV10 relaxation this structure had no gap, though a hybrid functional may open one. In a true metal the charges are only nominal, and a real vacancy would be screened. No run with vacancies was made. No barrier was checked in DFT.

### The cell

The hops below are between the numbered atoms of the cell as the potential relaxed it.

Relaxed again in the learned potential, the cell has 32 atoms, with a = 3.763, b = 4.745 and c = 27.077 Å, α = 87.7°, β = 87.5° and γ = 89.7°. Its volume is 15.082 Å³ per atom, 0.2% more than in r²SCAN+rVV10. This is the smallest cell with its shortest edges, and all directions below refer to it.

(This table is printed above, under “Molecular dynamics of In2Ni3Si3, polymorph S1”.)

### Hops of an In vacancy

Taking out one In ion leaves a cell of charge -3, by the nominal charges, and that was given to the potential. The box was 3×3×1 cells, with 288 sites and a width of 11.3 Å. All energies are differences at one charge. In P-1 the cell's 8 In sites are of 4 kinds, with 67 distinct hops of up to 6.5 Å. The shortest, and any others needed to join the sites, were calculated, 24 in all. A longer hop, or a way through another element's sites, can be easier, so the barriers below are upper bounds in that respect.

For each hop both ends were relaxed, and a band of seven images between them was relaxed with its highest image climbing to the saddle, until no nudged force was over 0.03 eV/Å. Each band follows, with the moving ion's fractional coordinates. Energies are measured from the lowest point of all the bands, which is the vacancy's lowest form and can lie between two sites. A band can settle on a ridge or fail to converge, so those that failed, and those within 0.25 eV of the highest crossing, were tried twice more from other starts. The lowest is kept.

Hop 1 takes the ion from the site of atom 31 in cell [−1 0 0] to that of atom 30. At the highest image its neighbours are Ni at 2.66, In at 3.00, Si at 3.04, In at 3.10, In at 3.20, In at 3.41 Å.

| Path (Å) | x | y | z | Energy (eV) |
| --- | --- | --- | --- | --- |
| 0.00 | -0.086 | 0.546 | 0.121 | 0.263 |
| 0.44 | -0.076 | 0.555 | 0.120 | 0.290 |
| 0.89 | -0.051 | 0.581 | 0.118 | 0.332 |
| 1.33 | -0.001 | 0.636 | 0.113 | 0.411 |
| 1.77 | 0.059 | 0.698 | 0.108 | 0.475 |
| 2.20 | 0.120 | 0.756 | 0.103 | 0.487 |
| 2.65 | 0.177 | 0.803 | 0.100 | 0.469 |
| 3.09 | 0.226 | 0.832 | 0.098 | 0.444 |
| 3.53 | 0.274 | 0.857 | 0.097 | 0.427 |

Hop 2 takes the ion from the site of atom 28 in cell [1 0 −1] to that of atom 27. At the highest image its neighbours are In at 3.02, In at 3.03, In at 3.26, In at 3.38, In at 3.39, In at 3.60 Å. The tries that converged had saddles at 0.101, 0.100 and 0.098 eV.

| Path (Å) | x | y | z | Energy (eV) |
| --- | --- | --- | --- | --- |
| 0.00 | 1.226 | 0.673 | -0.009 | 0.008 |
| 0.50 | 1.182 | 0.663 | -0.009 | 0.026 |
| 1.01 | 1.136 | 0.641 | -0.007 | 0.057 |
| 1.52 | 1.081 | 0.607 | -0.005 | 0.084 |
| 2.03 | 1.017 | 0.554 | -0.002 | 0.098 |
| 2.56 | 0.951 | 0.485 | 0.001 | 0.092 |
| 3.09 | 0.885 | 0.412 | 0.004 | 0.063 |
| 3.64 | 0.825 | 0.360 | 0.007 | 0.027 |
| 4.19 | 0.775 | 0.327 | 0.009 | 0.007 |

Hop 3 takes the ion from the site of atom 26 in cell [1 0 0] to that of atom 25. At the highest image its neighbours are Ni at 2.49, Ni at 2.50, In at 2.97, In at 2.98, Si at 3.11, Si at 3.14 Å.

| Path (Å) | x | y | z | Energy (eV) |
| --- | --- | --- | --- | --- |
| 0.00 | 1.179 | 0.334 | 0.513 | 0.423 |
| 0.30 | 1.140 | 0.372 | 0.511 | 0.451 |
| 0.59 | 1.096 | 0.412 | 0.508 | 0.529 |
| 0.89 | 1.051 | 0.453 | 0.504 | 0.604 |
| 1.18 | 1.005 | 0.496 | 0.500 | 0.636 |
| 1.48 | 0.960 | 0.538 | 0.497 | 0.615 |
| 1.79 | 0.913 | 0.582 | 0.493 | 0.544 |
| 2.10 | 0.866 | 0.625 | 0.489 | 0.458 |
| 2.43 | 0.822 | 0.665 | 0.487 | 0.424 |

Hop 4 takes the ion from the site of atom 26 in cell [0 0 0] to that of atom 25. At the highest image its neighbours are Ni at 2.50, Ni at 2.50, In at 2.97, In at 2.98, Si at 3.11, Si at 3.16 Å.

| Path (Å) | x | y | z | Energy (eV) |
| --- | --- | --- | --- | --- |
| 0.00 | 0.317 | 0.335 | 0.513 | 0.423 |
| 0.29 | 0.356 | 0.371 | 0.511 | 0.448 |
| 0.58 | 0.401 | 0.410 | 0.508 | 0.522 |
| 0.87 | 0.447 | 0.450 | 0.504 | 0.596 |
| 1.17 | 0.495 | 0.493 | 0.500 | 0.630 |
| 1.47 | 0.541 | 0.535 | 0.497 | 0.612 |
| 1.78 | 0.589 | 0.579 | 0.493 | 0.545 |
| 2.10 | 0.639 | 0.624 | 0.489 | 0.458 |
| 2.43 | 0.683 | 0.665 | 0.487 | 0.424 |

Hop 5 takes the ion from the site of atom 32 in cell [0 1 0] to that of atom 28. At the highest image its neighbours are In at 2.90, In at 3.06, In at 3.10, In at 3.17, In at 3.28, In at 3.46 Å. The tries that converged had saddles at 0.332, 0.326 and 0.347 eV.

| Path (Å) | x | y | z | Energy (eV) |
| --- | --- | --- | --- | --- |
| 0.00 | 0.604 | 1.039 | 0.910 | 0.034 |
| 0.64 | 0.598 | 1.040 | 0.910 | 0.054 |
| 1.28 | 0.587 | 1.044 | 0.910 | 0.068 |
| 1.91 | 0.572 | 1.050 | 0.911 | 0.073 |
| 2.52 | 0.516 | 1.009 | 0.920 | 0.127 |
| 3.11 | 0.445 | 0.957 | 0.935 | 0.265 |
| 3.70 | 0.382 | 0.896 | 0.951 | 0.326 |
| 4.34 | 0.326 | 0.831 | 0.966 | 0.288 |
| 4.98 | 0.286 | 0.771 | 0.976 | 0.263 |

Hop 6 takes the ion from the site of atom 31 in cell [0 0 0] to that of atom 30. At the highest image its neighbours are Ni at 2.76, Si at 2.84, In at 2.96, In at 2.97, In at 3.11, In at 3.17 Å.

| Path (Å) | x | y | z | Energy (eV) |
| --- | --- | --- | --- | --- |
| 0.00 | 0.809 | 0.514 | 0.122 | 0.264 |
| 0.37 | 0.778 | 0.554 | 0.119 | 0.275 |
| 0.73 | 0.731 | 0.607 | 0.113 | 0.332 |
| 1.09 | 0.683 | 0.661 | 0.108 | 0.377 |
| 1.47 | 0.634 | 0.718 | 0.103 | 0.393 |
| 1.86 | 0.586 | 0.770 | 0.101 | 0.395 |
| 2.26 | 0.540 | 0.807 | 0.099 | 0.400 |
| 2.68 | 0.503 | 0.831 | 0.097 | 0.411 |
| 3.09 | 0.487 | 0.840 | 0.097 | 0.429 |

Hop 7 takes the ion from the site of atom 28 in cell [0 0 −1] to that of atom 27. At the highest image its neighbours are In at 2.99, In at 2.99, In at 3.29, In at 3.31, In at 3.49, In at 3.49 Å. The tries that converged had saddles at 0.032, 0.034 and 0.034 eV.

| Path (Å) | x | y | z | Energy (eV) |
| --- | --- | --- | --- | --- |
| 0.00 | 0.444 | 0.554 | -0.007 | 0.005 |
| 0.31 | 0.464 | 0.534 | -0.005 | 0.012 |
| 0.61 | 0.478 | 0.522 | -0.004 | 0.022 |
| 0.91 | 0.490 | 0.509 | -0.002 | 0.030 |
| 1.22 | 0.501 | 0.499 | 0.000 | 0.032 |
| 1.52 | 0.511 | 0.490 | 0.002 | 0.030 |
| 1.82 | 0.523 | 0.478 | 0.003 | 0.022 |
| 2.11 | 0.535 | 0.467 | 0.005 | 0.011 |
| 2.41 | 0.552 | 0.451 | 0.007 | 0.003 |

Hop 8 takes the ion from the site of atom 32 in cell [0 0 −1] to that of atom 27. At the highest image its neighbours are In at 2.93, In at 2.96, In at 3.07, In at 3.09, In at 3.15, In at 3.30 Å.

| Path (Å) | x | y | z | Energy (eV) |
| --- | --- | --- | --- | --- |
| 0.00 | 0.709 | 0.067 | -0.090 | 0.007 |
| 0.68 | 0.702 | 0.071 | -0.088 | 0.041 |
| 1.36 | 0.707 | 0.090 | -0.080 | 0.140 |
| 2.04 | 0.723 | 0.147 | -0.061 | 0.334 |
| 2.71 | 0.727 | 0.205 | -0.043 | 0.386 |
| 3.33 | 0.709 | 0.246 | -0.033 | 0.365 |
| 3.96 | 0.689 | 0.273 | -0.020 | 0.332 |
| 4.58 | 0.680 | 0.288 | -0.002 | 0.293 |
| 5.21 | 0.678 | 0.317 | 0.011 | 0.257 |

Hop 9 takes the ion from the site of atom 28 in cell [1 −1 −1] to that of atom 27. At the highest image its neighbours are In at 2.98, In at 2.99, In at 3.21, In at 3.24, In at 3.31, In at 3.33 Å. The tries that converged had saddles at 0.073, 0.060 and 0.074 eV.

| Path (Å) | x | y | z | Energy (eV) |
| --- | --- | --- | --- | --- |
| 0.00 | 1.288 | -0.301 | -0.012 | 0.006 |
| 0.75 | 1.213 | -0.240 | -0.014 | 0.029 |
| 1.50 | 1.142 | -0.174 | -0.015 | 0.038 |
| 2.26 | 1.088 | -0.108 | -0.012 | 0.043 |
| 3.03 | 1.014 | -0.019 | -0.003 | 0.060 |
| 3.78 | 0.943 | 0.067 | 0.008 | 0.055 |
| 4.55 | 0.876 | 0.155 | 0.014 | 0.036 |
| 5.32 | 0.799 | 0.230 | 0.014 | 0.030 |
| 6.09 | 0.715 | 0.297 | 0.012 | 0.006 |

Hop 10 takes the ion from the site of atom 29 in cell [0 0 0] to that of atom 28. At the highest image its neighbours are In at 2.93, In at 2.95, In at 3.07, In at 3.10, In at 3.31, In at 3.45 Å.

| Path (Å) | x | y | z | Energy (eV) |
| --- | --- | --- | --- | --- |
| 0.00 | 0.136 | 0.548 | 0.880 | 0.005 |
| 0.56 | 0.139 | 0.571 | 0.881 | 0.031 |
| 1.12 | 0.147 | 0.604 | 0.895 | 0.171 |
| 1.69 | 0.147 | 0.615 | 0.914 | 0.345 |
| 2.24 | 0.144 | 0.627 | 0.931 | 0.405 |
| 2.78 | 0.147 | 0.648 | 0.946 | 0.432 |
| 3.32 | 0.159 | 0.688 | 0.960 | 0.452 |
| 3.87 | 0.172 | 0.741 | 0.974 | 0.428 |
| 4.44 | 0.201 | 0.757 | 0.983 | 0.430 |

Hop 11 takes the ion from the site of atom 31 in cell [−1 1 0] to that of atom 30. At the highest image its neighbours are Si at 2.67, In at 2.95, In at 3.16, In at 3.26, In at 3.26, In at 3.31 Å.

| Path (Å) | x | y | z | Energy (eV) |
| --- | --- | --- | --- | --- |
| 0.00 | -0.116 | 1.431 | 0.123 | 0.265 |
| 0.62 | -0.091 | 1.394 | 0.120 | 0.312 |
| 1.23 | -0.041 | 1.341 | 0.114 | 0.444 |
| 1.85 | 0.034 | 1.277 | 0.104 | 0.599 |
| 2.45 | 0.108 | 1.198 | 0.095 | 0.645 |
| 3.04 | 0.168 | 1.100 | 0.091 | 0.582 |
| 3.64 | 0.237 | 1.014 | 0.091 | 0.483 |
| 4.24 | 0.311 | 0.956 | 0.092 | 0.421 |
| 4.87 | 0.334 | 0.940 | 0.093 | 0.428 |

Hop 12 takes the ion from the site of atom 26 in cell [0 1 0] to that of atom 25. At the highest image its neighbours are Si at 2.51, Si at 2.51, In at 3.17, In at 3.17, Ni at 3.32, Ni at 3.32 Å.

| Path (Å) | x | y | z | Energy (eV) |
| --- | --- | --- | --- | --- |
| 0.00 | 0.263 | 1.250 | 0.515 | 0.423 |
| 0.47 | 0.313 | 1.200 | 0.513 | 0.538 |
| 0.94 | 0.378 | 1.137 | 0.510 | 0.858 |
| 1.39 | 0.441 | 1.070 | 0.505 | 1.201 |
| 1.83 | 0.499 | 1.000 | 0.500 | 1.343 |
| 2.30 | 0.561 | 0.926 | 0.494 | 1.185 |
| 2.77 | 0.627 | 0.857 | 0.490 | 0.823 |
| 3.22 | 0.691 | 0.796 | 0.487 | 0.520 |
| 3.67 | 0.737 | 0.750 | 0.485 | 0.424 |

Hop 13 takes the ion from the site of atom 28 in cell [0 −1 −1] to that of atom 27. At the highest image its neighbours are In at 2.77, In at 2.78, In at 3.05, In at 3.09, In at 3.43, In at 3.59 Å. The tries that converged had saddles at 0.203, 0.243 and 0.201 eV.

| Path (Å) | x | y | z | Energy (eV) |
| --- | --- | --- | --- | --- |
| 0.00 | 0.267 | -0.194 | -0.011 | 0.008 |
| 0.65 | 0.237 | -0.154 | -0.011 | 0.000 |
| 1.31 | 0.263 | -0.097 | -0.010 | 0.052 |
| 1.96 | 0.316 | -0.008 | -0.007 | 0.154 |
| 2.60 | 0.394 | 0.086 | -0.003 | 0.201 |
| 3.17 | 0.494 | 0.140 | 0.002 | 0.161 |
| 3.72 | 0.603 | 0.163 | 0.006 | 0.079 |
| 4.26 | 0.702 | 0.166 | 0.010 | 0.014 |
| 4.78 | 0.741 | 0.191 | 0.011 | 0.005 |

Hop 14 takes the ion from the site of atom 26 in cell [1 1 0] to that of atom 25. At the highest image its neighbours are Si at 2.51, Si at 2.51, In at 3.15, In at 3.15, Ni at 3.31, Ni at 3.31 Å.

| Path (Å) | x | y | z | Energy (eV) |
| --- | --- | --- | --- | --- |
| 0.00 | 1.231 | 1.251 | 0.515 | 0.424 |
| 0.45 | 1.183 | 1.204 | 0.513 | 0.527 |
| 0.91 | 1.120 | 1.143 | 0.510 | 0.834 |
| 1.38 | 1.057 | 1.074 | 0.506 | 1.201 |
| 1.85 | 0.999 | 1.000 | 0.500 | 1.360 |
| 2.30 | 0.945 | 0.930 | 0.495 | 1.216 |
| 2.75 | 0.885 | 0.863 | 0.490 | 0.866 |
| 3.22 | 0.821 | 0.800 | 0.487 | 0.542 |
| 3.69 | 0.770 | 0.750 | 0.485 | 0.423 |

Hop 15 takes the ion from the site of atom 31 in cell [0 1 0] to that of atom 30. At the highest image its neighbours are Si at 2.65, In at 2.89, In at 3.14, In at 3.23, In at 3.35, In at 3.37 Å.

| Path (Å) | x | y | z | Energy (eV) |
| --- | --- | --- | --- | --- |
| 0.00 | 0.849 | 1.434 | 0.123 | 0.262 |
| 0.67 | 0.834 | 1.399 | 0.121 | 0.282 |
| 1.34 | 0.785 | 1.341 | 0.113 | 0.431 |
| 2.00 | 0.709 | 1.271 | 0.103 | 0.615 |
| 2.65 | 0.624 | 1.180 | 0.095 | 0.688 |
| 3.40 | 0.534 | 1.058 | 0.092 | 0.583 |
| 4.16 | 0.442 | 0.971 | 0.093 | 0.442 |
| 4.94 | 0.367 | 0.938 | 0.093 | 0.422 |
| 5.72 | 0.358 | 0.941 | 0.093 | 0.437 |

Hop 16 takes the ion from the site of atom 32 in cell [−1 1 0] to that of atom 28. At the highest image its neighbours are In at 2.91, In at 2.97, In at 3.00, In at 3.06, In at 3.18, In at 3.34 Å. The tries that converged had saddles at 0.271, 0.265 and 0.263 eV.

| Path (Å) | x | y | z | Energy (eV) |
| --- | --- | --- | --- | --- |
| 0.00 | -0.299 | 1.062 | 0.909 | 0.006 |
| 0.50 | -0.276 | 1.054 | 0.911 | 0.005 |
| 0.99 | -0.208 | 1.027 | 0.920 | 0.084 |
| 1.45 | -0.139 | 1.005 | 0.931 | 0.193 |
| 1.91 | -0.074 | 0.979 | 0.942 | 0.252 |
| 2.35 | -0.017 | 0.945 | 0.953 | 0.263 |
| 2.92 | 0.042 | 0.892 | 0.965 | 0.247 |
| 3.49 | 0.093 | 0.845 | 0.974 | 0.240 |
| 4.07 | 0.119 | 0.815 | 0.977 | 0.260 |

Hop 17 takes the ion from the site of atom 25 in cell [−1 0 0] to that of atom 25. At the highest image its neighbours are Ni at 2.64, In at 2.65, Si at 2.66, In at 2.78, Si at 2.83, Si at 2.88 Å.

| Path (Å) | x | y | z | Energy (eV) |
| --- | --- | --- | --- | --- |
| 0.00 | -0.244 | 0.729 | 0.485 | 0.423 |
| 0.59 | -0.152 | 0.737 | 0.488 | 0.638 |
| 1.19 | -0.030 | 0.741 | 0.494 | 1.206 |
| 1.77 | 0.100 | 0.741 | 0.501 | 1.678 |
| 2.35 | 0.238 | 0.740 | 0.506 | 1.808 |
| 2.93 | 0.381 | 0.740 | 0.502 | 1.703 |
| 3.53 | 0.520 | 0.739 | 0.495 | 1.256 |
| 4.14 | 0.650 | 0.735 | 0.488 | 0.662 |
| 4.75 | 0.750 | 0.729 | 0.485 | 0.423 |

Hop 18 takes the ion from the site of atom 29 in cell [−1 0 0] to that of atom 29. At the highest image its neighbours are Ni at 2.70, Si at 2.72, In at 2.82, In at 2.91, In at 3.06, In at 3.26 Å.

| Path (Å) | x | y | z | Energy (eV) |
| --- | --- | --- | --- | --- |
| 0.00 | -0.854 | 0.547 | 0.877 | 0.436 |
| 0.88 | -0.834 | 0.556 | 0.878 | 0.449 |
| 1.74 | -0.713 | 0.544 | 0.884 | 0.766 |
| 2.60 | -0.546 | 0.527 | 0.894 | 1.170 |
| 3.45 | -0.360 | 0.526 | 0.898 | 1.303 |
| 4.48 | -0.141 | 0.541 | 0.891 | 1.106 |
| 5.52 | 0.056 | 0.555 | 0.879 | 0.601 |
| 6.59 | 0.122 | 0.545 | 0.877 | 0.460 |
| 7.67 | 0.132 | 0.527 | 0.877 | 0.420 |

Hop 19 takes the ion from the site of atom 27 in cell [−1 0 0] to that of atom 27. At the highest image its neighbours are In at 2.92, In at 2.96, In at 3.08, In at 3.10, In at 3.13, In at 3.24 Å. The tries that converged had saddles at 0.270, 0.269 and 0.270 eV.

| Path (Å) | x | y | z | Energy (eV) |
| --- | --- | --- | --- | --- |
| 0.00 | -0.290 | 0.332 | 0.012 | 0.006 |
| 1.18 | -0.223 | 0.268 | 0.016 | 0.052 |
| 2.37 | -0.149 | 0.212 | 0.019 | 0.070 |
| 3.57 | -0.088 | 0.211 | 0.019 | 0.086 |
| 4.78 | 0.086 | 0.247 | 0.011 | 0.201 |
| 5.97 | 0.299 | 0.287 | 0.006 | 0.269 |
| 7.04 | 0.501 | 0.294 | 0.009 | 0.195 |
| 8.12 | 0.670 | 0.273 | 0.013 | 0.057 |
| 9.19 | 0.789 | 0.244 | 0.017 | 0.002 |

Hop 20 takes the ion from the site of atom 30 in cell [−1 0 0] to that of atom 30. At the highest image its neighbours are In at 2.78, In at 2.86, In at 3.02, In at 3.15, In at 3.19, Si at 3.28 Å.

| Path (Å) | x | y | z | Energy (eV) |
| --- | --- | --- | --- | --- |
| 0.00 | -0.702 | 0.947 | 0.091 | 0.255 |
| 2.14 | -0.650 | 0.930 | 0.092 | 0.356 |
| 4.31 | -0.638 | 0.929 | 0.092 | 0.079 |
| 6.49 | -0.518 | 0.941 | 0.091 | 0.088 |
| 8.68 | -0.158 | 0.972 | 0.082 | 0.743 |
| 10.01 | 0.118 | 0.967 | 0.086 | 0.498 |
| 11.35 | 0.312 | 0.940 | 0.090 | 0.323 |
| 12.69 | 0.337 | 0.931 | 0.091 | 0.319 |
| 14.03 | 0.372 | 0.924 | 0.092 | 0.258 |

Hop 21 takes the ion from the site of atom 29 in cell [1 0 −1] to that of atom 27. At the highest image its neighbours are In at 2.78, In at 2.79, In at 2.95, In at 3.02, In at 3.40, In at 3.48 Å.

| Path (Å) | x | y | z | Energy (eV) |
| --- | --- | --- | --- | --- |
| 0.00 | 1.137 | 0.560 | -0.123 | 0.007 |
| 0.82 | 1.123 | 0.564 | -0.120 | 0.063 |
| 1.65 | 1.085 | 0.549 | -0.101 | 0.484 |
| 2.47 | 1.046 | 0.506 | -0.077 | 0.995 |
| 3.28 | 1.018 | 0.428 | -0.052 | 1.185 |
| 4.12 | 0.989 | 0.341 | -0.028 | 1.028 |
| 4.95 | 0.932 | 0.283 | -0.006 | 0.703 |
| 5.79 | 0.867 | 0.240 | 0.011 | 0.469 |
| 6.63 | 0.791 | 0.246 | 0.016 | 0.436 |

Hop 22 takes the ion from the site of atom 32 in cell [0 0 0] to that of atom 28. At the highest image its neighbours are In at 2.83, In at 2.86, In at 2.99, In at 3.05, In at 3.08, In at 3.38 Å.

| Path (Å) | x | y | z | Energy (eV) |
| --- | --- | --- | --- | --- |
| 0.00 | 0.644 | 0.074 | 0.908 | 0.037 |
| 1.04 | 0.617 | 0.082 | 0.908 | 0.023 |
| 2.09 | 0.613 | 0.109 | 0.913 | 0.193 |
| 3.12 | 0.584 | 0.210 | 0.933 | 0.671 |
| 4.15 | 0.536 | 0.342 | 0.952 | 0.833 |
| 5.12 | 0.467 | 0.490 | 0.966 | 0.731 |
| 6.09 | 0.362 | 0.615 | 0.979 | 0.501 |
| 7.05 | 0.245 | 0.717 | 0.983 | 0.336 |
| 8.02 | 0.153 | 0.789 | 0.980 | 0.259 |

Hop 23 takes the ion from the site of atom 32 in cell [1 0 −1] to that of atom 27. At the highest image its neighbours are In at 2.88, In at 2.91, In at 2.95, In at 3.01, In at 3.02, In at 3.49 Å.

| Path (Å) | x | y | z | Energy (eV) |
| --- | --- | --- | --- | --- |
| 0.00 | 1.628 | 0.076 | -0.092 | 0.006 |
| 0.79 | 1.564 | 0.076 | -0.089 | 0.047 |
| 1.56 | 1.466 | 0.090 | -0.076 | 0.308 |
| 2.34 | 1.341 | 0.125 | -0.058 | 0.681 |
| 3.11 | 1.205 | 0.159 | -0.040 | 0.804 |
| 4.10 | 1.060 | 0.188 | -0.018 | 0.707 |
| 5.09 | 0.939 | 0.188 | 0.004 | 0.486 |
| 6.09 | 0.853 | 0.213 | 0.016 | 0.324 |
| 7.11 | 0.792 | 0.246 | 0.015 | 0.264 |

Hop 24 takes the ion from the site of atom 29 in cell [1 0 0] to that of atom 28. At the highest image its neighbours are In at 2.86, In at 2.89, In at 2.92, In at 2.92, In at 3.25, In at 3.29 Å.

| Path (Å) | x | y | z | Energy (eV) |
| --- | --- | --- | --- | --- |
| 0.00 | 1.145 | 0.538 | 0.877 | 0.036 |
| 1.30 | 1.136 | 0.552 | 0.878 | 0.087 |
| 2.59 | 1.100 | 0.588 | 0.883 | 0.186 |
| 3.87 | 0.970 | 0.615 | 0.917 | 0.818 |
| 5.14 | 0.802 | 0.601 | 0.951 | 1.057 |
| 6.23 | 0.626 | 0.619 | 0.969 | 0.885 |
| 7.32 | 0.466 | 0.654 | 0.983 | 0.566 |
| 8.40 | 0.338 | 0.678 | 0.988 | 0.430 |
| 9.47 | 0.251 | 0.719 | 0.987 | 0.431 |

A hop's forward barrier is its saddle less its start, and its backward one the saddle less its end. The last column is the furthest that any other atom ends from where it began, which is large when the hop rearranges its surroundings.

| Hop | Length (Å) | Start (eV) | Saddle (eV) | End (eV) | Forward (eV) | Back (eV) | Steps | Others move (Å) |
| --- | --- | --- | --- | --- | --- | --- | --- | --- |
| 1 | 2.96 | 0.263 | 0.487 | 0.427 | 0.224 | 0.061 | 34 | 0.87 |
| 2 | 2.97 | 0.008 | 0.098 | 0.007 | 0.091 | 0.092 | 31 | 1.31 |
| 3 | 2.97 | 0.423 | 0.636 | 0.424 | 0.213 | 0.213 | 39 | 0.40 |
| 4 | 2.97 | 0.423 | 0.630 | 0.424 | 0.207 | 0.206 | 38 | 0.40 |
| 5 | 2.99 | 0.034 | 0.326 | 0.263 | 0.292 | 0.064 | 52 | 1.12 |
| 6 | 3.06 | 0.264 | 0.429 | 0.429 | 0.164 | 0.000 | 33 | 0.49 |
| 7 | 3.10 | 0.005 | 0.032 | 0.003 | 0.027 | 0.030 | 31 | 0.89 |
| 8 | 3.12 | 0.007 | 0.386 | 0.257 | 0.379 | 0.129 | 47 | 1.58 |
| 9 | 3.15 | 0.006 | 0.060 | 0.006 | 0.054 | 0.054 | 77 | 1.53 |
| 10 | 3.15 | 0.005 | 0.452 | 0.430 | 0.447 | 0.021 | 31 | 1.05 |
| 11 | 3.19 | 0.265 | 0.645 | 0.428 | 0.380 | 0.218 | 52 | 0.50 |
| 12 | 3.28 | 0.423 | 1.343 | 0.424 | 0.920 | 0.919 | 46 | 0.41 |
| 13 | 3.30 | 0.008 | 0.201 | 0.005 | 0.194 | 0.196 | 99 | 1.01 |
| 14 | 3.31 | 0.424 | 1.360 | 0.423 | 0.937 | 0.937 | 46 | 0.41 |
| 15 | 3.32 | 0.262 | 0.688 | 0.437 | 0.426 | 0.251 | 53 | 0.62 |
| 16 | 3.47 | 0.006 | 0.263 | 0.260 | 0.257 | 0.002 | 57 | 0.62 |
| 17 | 3.76 | 0.423 | 1.808 | 0.423 | 1.385 | 1.385 | 40 | 0.53 |
| 18 | 3.76 | 0.436 | 1.303 | 0.420 | 0.867 | 0.883 | 70 | 0.84 |
| 19 | 3.76 | 0.006 | 0.269 | 0.002 | 0.264 | 0.268 | 83 | 1.53 |
| 20 | 3.76 | 0.255 | 0.743 | 0.258 | 0.488 | 0.485 | 274 | 0.93 |
| 21 | 4.09 | 0.007 | 1.185 | 0.436 | 1.178 | 0.749 | 56 | 1.10 |
| 22 | 4.14 | 0.037 | 0.833 | 0.259 | 0.796 | 0.574 | 45 | 0.67 |
| 23 | 4.45 | 0.006 | 0.804 | 0.264 | 0.798 | 0.540 | 73 | 1.07 |
| 24 | 4.49 | 0.036 | 1.057 | 0.431 | 1.021 | 0.626 | 78 | 1.24 |

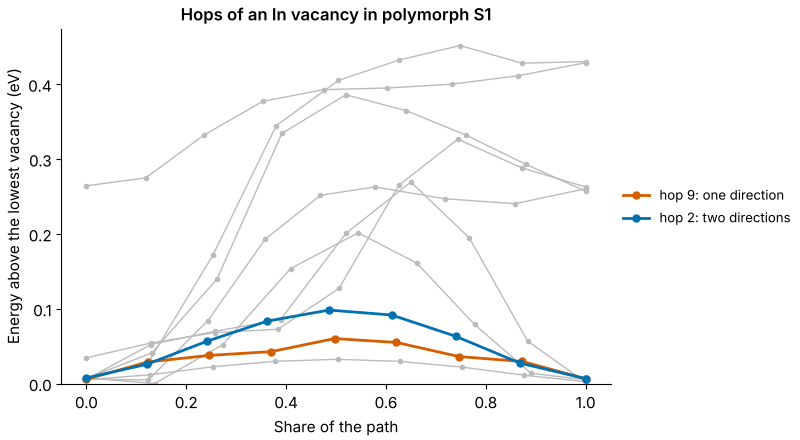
The energy along the ten lowest hops of an In vacancy in polymorph S1, with a point for each image of the band. The coloured ones are those that first open a way across the crystal.

The ends also give a vacancy's energy on each kind of site. Where the lowest and highest differ, the vacancy can relax in more than one way.

| Atoms | Lowest end (eV) | Highest end (eV) |
| --- | --- | --- |
| 27 and 28 | 0.002 | 0.037 |
| 30 and 32 | 0.255 | 0.265 |
| 29 and 31 | 0.420 | 0.437 |
| 25 and 26 | 0.423 | 0.424 |

An easy hop may only rattle a vacancy between two sites. So the hops and their copies under the symmetry were added in order of their saddles, until they joined a site to its own image in another cell. That saddle, measured from the lowest vacancy, is the barrier to crossing the crystal.

| Crosses | Barrier (eV) | Set by hop |
| --- | --- | --- |
| along [1 −1 0] | 0.060 | 9 |
| within the (0 0 1) planes | 0.098 | 2 |

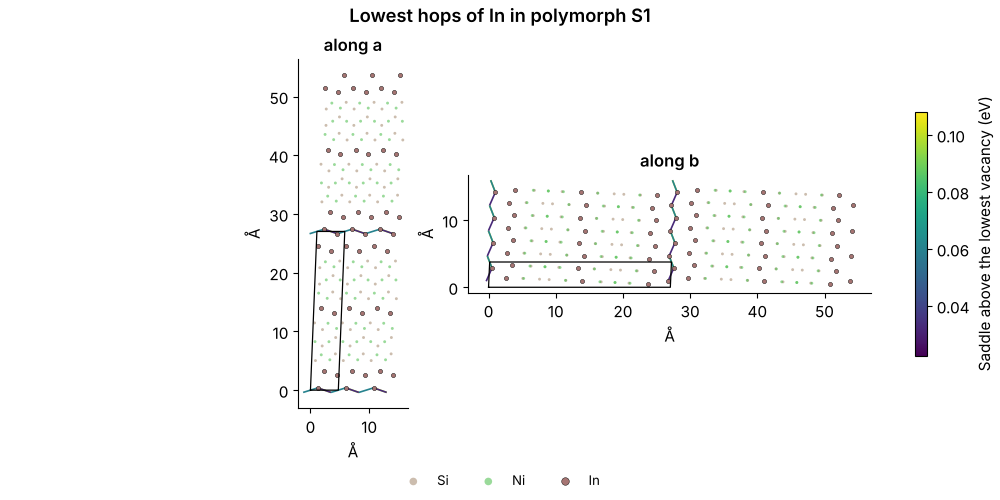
The In sites of polymorph S1 (outlined) and the hops between them whose saddles lie at most 0.10 eV above the lowest vacancy, drawn as straight lines and coloured by that height. They cross the crystal within the (0 0 1) planes. The black outline is the smallest cell (a, b, c = 3.76, 4.75, 27.08 Å; α, β, γ = 88°, 87°, 90°), whose axes needn't be the conventional cell's. Hops that overlap in projection may lie at different depths.

A vacancy's strain and charge reach its images, so the limiting hops were found again in 5×4×1 cells (640 sites, 18.8 Å wide). The largest of the changes in a hop's forward barrier, its backward barrier and its saddle's height above the band's lowest point is taken as the error, or 0.01 eV if it's less.

| Hop | The band's energies in the larger box (eV) | Forward and back there (eV) | In the first box (eV) |
| --- | --- | --- | --- |
| 2 | 0.000, 0.038, 0.096, 0.142, 0.158, 0.141, 0.096, 0.039, 0.001 | 0.158, 0.158 | 0.091, 0.092 |
| 9 | 0.000, -0.007, -0.005, 0.001, 0.003, 0.000, -0.005, -0.006, 0.003 | 0.003, 0.000 | 0.054, 0.054 |

An In vacancy crosses the crystal along [1 −1 0] over 0.06 ± 0.05 eV and within the (0 0 1) planes over 0.10 ± 0.07 eV. The error is the change in the limiting hop's own barrier in a larger box,
  though a way in more directions may need an earlier row's hop too, and share its error. It leaves out any change in that hop's height above the lowest vacancy, and the potential's own error. No chain of the hops tried crosses it in the third direction.

With no vacancies put in, the molecular dynamics of the perfect crystal resolved a D for In at 700, 875 and 1075 K. At 1075 K it was 2.2 × 10⁻⁵ cm²/s, with 68 of 96 atoms beyond 2 Å and 43 beyond 6 Å. Of the other atoms 0% went beyond 2 Å.

### Hops of an Ni vacancy

Taking out one Ni ion leaves a cell of charge -2, by the nominal charges, and that was given to the potential. The box was 3×3×1 cells, with 288 sites and a width of 11.3 Å. All energies are differences at one charge. In P-1 the cell's 12 Ni sites are of 6 kinds, with 109 distinct hops of up to 6.5 Å. The shortest, and any others needed to join the sites, were calculated, 37 in all. A longer hop, or a way through another element's sites, can be easier, so the barriers below are upper bounds in that respect.

For each hop both ends were relaxed, and a band of seven images between them was relaxed with its highest image climbing to the saddle, until no nudged force was over 0.03 eV/Å. Each band follows, with the moving ion's fractional coordinates. Energies are measured from the lowest point of all the bands, which is the vacancy's lowest form and can lie between two sites. A band can settle on a ridge or fail to converge, so those that failed, and those within 0.25 eV of the highest crossing, were tried twice more from other starts. The lowest is kept.

Hop 1 takes the ion from the site of atom 22 in cell [0 0 0] to that of atom 21. At the highest image its neighbours are Si at 2.17, Si at 2.24, Si at 2.24, Ni at 2.51, Si at 2.75, Si at 2.79 Å.

| Path (Å) | x | y | z | Energy (eV) |
| --- | --- | --- | --- | --- |
| 0.00 | 0.812 | 0.112 | 0.307 | 0.001 |
| 0.41 | 0.812 | 0.144 | 0.309 | 0.154 |
| 0.81 | 0.812 | 0.202 | 0.313 | 0.747 |
| 1.20 | 0.812 | 0.272 | 0.316 | 1.469 |
| 1.59 | 0.811 | 0.352 | 0.317 | 1.810 |
| 1.96 | 0.810 | 0.426 | 0.316 | 1.513 |
| 2.34 | 0.810 | 0.496 | 0.313 | 0.847 |
| 2.70 | 0.811 | 0.549 | 0.309 | 0.372 |
| 3.06 | 0.810 | 0.575 | 0.307 | 0.271 |

Hop 2 takes the ion from the site of atom 16 in cell [0 −1 0] to that of atom 15. At the highest image its neighbours are Si at 2.19, Si at 2.24, Si at 2.25, Ni at 2.56, Ni at 2.74, Si at 2.80 Å. The tries that converged had saddles at 1.739, 1.738 and 1.738 eV.

| Path (Å) | x | y | z | Energy (eV) |
| --- | --- | --- | --- | --- |
| 0.00 | 0.190 | -0.073 | 0.695 | 0.001 |
| 0.55 | 0.190 | -0.028 | 0.700 | 0.287 |
| 1.11 | 0.192 | 0.058 | 0.706 | 1.215 |
| 1.66 | 0.190 | 0.163 | 0.709 | 1.738 |
| 1.97 | 0.189 | 0.226 | 0.708 | 1.566 |
| 2.27 | 0.188 | 0.285 | 0.706 | 1.137 |
| 2.59 | 0.187 | 0.337 | 0.702 | 0.638 |
| 2.91 | 0.187 | 0.373 | 0.699 | 0.334 |
| 3.23 | 0.187 | 0.390 | 0.697 | 0.271 |

Hop 3 takes the ion from the site of atom 22 in cell [0 0 0] to that of atom 19. At the highest image its neighbours are Si at 2.14, Si at 2.25, Si at 2.25, Si at 2.41, Ni at 2.43, Si at 2.44 Å. The tries that converged had saddles at 1.305, 1.310 and 1.312 eV.

| Path (Å) | x | y | z | Energy (eV) |
| --- | --- | --- | --- | --- |
| 0.00 | 0.813 | 0.099 | 0.303 | 0.374 |
| 0.39 | 0.816 | 0.100 | 0.298 | 0.410 |
| 0.77 | 0.822 | 0.101 | 0.289 | 0.634 |
| 1.14 | 0.829 | 0.110 | 0.278 | 0.895 |
| 1.51 | 0.835 | 0.136 | 0.266 | 1.149 |
| 1.88 | 0.836 | 0.177 | 0.256 | 1.305 |
| 2.36 | 0.837 | 0.241 | 0.243 | 0.952 |
| 2.86 | 0.839 | 0.303 | 0.232 | 0.371 |
| 3.37 | 0.838 | 0.329 | 0.227 | 0.270 |

Hop 4 takes the ion from the site of atom 16 in cell [0 −1 0] to that of atom 13. At the highest image its neighbours are Si at 2.13, Si at 2.23, Si at 2.24, Si at 2.39, Si at 2.39, Ni at 2.41 Å. The tries that converged had saddles at 1.381, 1.379 and 1.380 eV.

| Path (Å) | x | y | z | Energy (eV) |
| --- | --- | --- | --- | --- |
| 0.00 | 0.191 | -0.085 | 0.691 | 0.332 |
| 0.34 | 0.193 | -0.084 | 0.686 | 0.398 |
| 0.68 | 0.198 | -0.081 | 0.677 | 0.639 |
| 1.04 | 0.202 | -0.068 | 0.667 | 0.922 |
| 1.38 | 0.205 | -0.039 | 0.656 | 1.217 |
| 1.73 | 0.206 | 0.001 | 0.646 | 1.379 |
| 2.17 | 0.209 | 0.059 | 0.634 | 1.048 |
| 2.61 | 0.211 | 0.114 | 0.623 | 0.442 |
| 3.03 | 0.215 | 0.146 | 0.616 | 0.271 |

Hop 5 takes the ion from the site of atom 24 in cell [0 0 0] to that of atom 19. At the highest image its neighbours are Si at 2.22, Si at 2.24, Si at 2.26, In at 2.64, Ni at 2.71, Ni at 2.73 Å. The tries that converged had saddles at 1.219, 1.222 and 1.216 eV.

| Path (Å) | x | y | z | Energy (eV) |
| --- | --- | --- | --- | --- |
| 0.00 | 0.356 | 0.633 | 0.195 | 0.374 |
| 0.31 | 0.371 | 0.626 | 0.196 | 0.389 |
| 0.63 | 0.409 | 0.605 | 0.201 | 0.531 |
| 0.95 | 0.461 | 0.574 | 0.205 | 0.802 |
| 1.26 | 0.515 | 0.537 | 0.207 | 1.084 |
| 1.56 | 0.569 | 0.497 | 0.210 | 1.216 |
| 2.11 | 0.668 | 0.423 | 0.215 | 0.823 |
| 2.65 | 0.769 | 0.362 | 0.220 | 0.192 |
| 3.18 | 0.832 | 0.341 | 0.223 | 0.034 |

Hop 6 takes the ion from the site of atom 23 in cell [−1 0 0] to that of atom 20. At the highest image its neighbours are Si at 2.21, Si at 2.23, Si at 2.26, In at 2.65, Ni at 2.70, Ni at 2.71 Å. The tries that converged had saddles at 1.237, 1.237 and 1.237 eV.

| Path (Å) | x | y | z | Energy (eV) |
| --- | --- | --- | --- | --- |
| 0.00 | -0.342 | 0.366 | 0.806 | 0.372 |
| 0.37 | -0.309 | 0.382 | 0.802 | 0.437 |
| 0.73 | -0.254 | 0.411 | 0.797 | 0.683 |
| 1.11 | -0.186 | 0.453 | 0.793 | 1.040 |
| 1.50 | -0.115 | 0.503 | 0.789 | 1.237 |
| 1.90 | -0.041 | 0.556 | 0.785 | 1.010 |
| 2.30 | 0.033 | 0.606 | 0.782 | 0.526 |
| 2.70 | 0.107 | 0.644 | 0.779 | 0.132 |
| 3.09 | 0.154 | 0.660 | 0.777 | 0.033 |

Hop 7 takes the ion from the site of atom 17 in cell [1 0 0] to that of atom 14. At the highest image its neighbours are Si at 2.20, Si at 2.23, Si at 2.26, In at 2.58, Ni at 2.68, Ni at 2.74 Å. The tries that converged had saddles at 1.318, 1.317 and 1.318 eV.

| Path (Å) | x | y | z | Energy (eV) |
| --- | --- | --- | --- | --- |
| 0.00 | 1.267 | 0.549 | 0.419 | 0.332 |
| 0.39 | 1.231 | 0.570 | 0.412 | 0.437 |
| 0.76 | 1.177 | 0.600 | 0.406 | 0.742 |
| 1.12 | 1.113 | 0.640 | 0.402 | 1.121 |
| 1.48 | 1.048 | 0.686 | 0.398 | 1.317 |
| 1.86 | 0.978 | 0.736 | 0.395 | 1.100 |
| 2.24 | 0.908 | 0.784 | 0.392 | 0.606 |
| 2.61 | 0.840 | 0.824 | 0.390 | 0.189 |
| 2.96 | 0.790 | 0.844 | 0.389 | 0.081 |

Hop 8 takes the ion from the site of atom 18 in cell [0 0 0] to that of atom 13. At the highest image its neighbours are Si at 2.20, Si at 2.22, Si at 2.26, In at 2.58, Ni at 2.68, Ni at 2.74 Å. The tries that converged had saddles at 1.322, 1.323 and 1.322 eV.

| Path (Å) | x | y | z | Energy (eV) |
| --- | --- | --- | --- | --- |
| 0.00 | 0.718 | 0.452 | 0.581 | 0.332 |
| 0.36 | 0.683 | 0.432 | 0.587 | 0.414 |
| 0.73 | 0.627 | 0.403 | 0.593 | 0.707 |
| 1.11 | 0.557 | 0.362 | 0.598 | 1.111 |
| 1.50 | 0.484 | 0.313 | 0.602 | 1.322 |
| 1.86 | 0.417 | 0.266 | 0.605 | 1.116 |
| 2.22 | 0.349 | 0.220 | 0.608 | 0.658 |
| 2.59 | 0.281 | 0.180 | 0.610 | 0.222 |
| 2.97 | 0.224 | 0.156 | 0.611 | 0.082 |

Hop 9 takes the ion from the site of atom 20 in cell [0 0 0] to that of atom 15. At the highest image its neighbours are Si at 2.10, Si at 2.21, Si at 2.22, Ni at 2.35, Ni at 2.63, Ni at 2.64 Å. The tries that converged had saddles at 1.731, 1.733 and 1.729 eV.

| Path (Å) | x | y | z | Energy (eV) |
| --- | --- | --- | --- | --- |
| 0.00 | 0.160 | 0.663 | 0.776 | 0.001 |
| 0.44 | 0.161 | 0.647 | 0.773 | 0.063 |
| 0.90 | 0.163 | 0.605 | 0.765 | 0.471 |
| 1.36 | 0.168 | 0.548 | 0.754 | 1.295 |
| 1.82 | 0.174 | 0.490 | 0.742 | 1.729 |
| 2.29 | 0.179 | 0.440 | 0.728 | 1.331 |
| 2.76 | 0.183 | 0.414 | 0.714 | 0.795 |
| 3.23 | 0.186 | 0.407 | 0.701 | 0.463 |
| 3.71 | 0.188 | 0.405 | 0.694 | 0.373 |

Hop 10 takes the ion from the site of atom 15 in cell [0 0 0] to that of atom 13. At the highest image its neighbours are Si at 2.09, Si at 2.21, Si at 2.22, Ni at 2.34, Ni at 2.67, Ni at 2.68 Å. The tries that converged had saddles at 1.747, 1.746 and 1.746 eV.

| Path (Å) | x | y | z | Energy (eV) |
| --- | --- | --- | --- | --- |
| 0.00 | 0.188 | 0.410 | 0.695 | 0.332 |
| 0.47 | 0.191 | 0.407 | 0.688 | 0.439 |
| 0.92 | 0.195 | 0.399 | 0.676 | 0.795 |
| 1.39 | 0.199 | 0.372 | 0.662 | 1.367 |
| 1.84 | 0.205 | 0.325 | 0.648 | 1.746 |
| 2.29 | 0.210 | 0.270 | 0.636 | 1.325 |
| 2.73 | 0.214 | 0.217 | 0.626 | 0.551 |
| 3.17 | 0.216 | 0.174 | 0.617 | 0.084 |
| 3.59 | 0.216 | 0.155 | 0.612 | 0.002 |

Hop 11 takes the ion from the site of atom 23 in cell [0 0 0] to that of atom 15. At the highest image its neighbours are Si at 2.11, Si at 2.13, Si at 2.16, Ni at 2.50, Ni at 2.51, Ni at 2.57 Å.

| Path (Å) | x | y | z | Energy (eV) |
| --- | --- | --- | --- | --- |
| 0.00 | 0.650 | 0.350 | 0.806 | 0.002 |
| 0.74 | 0.660 | 0.342 | 0.784 | 0.334 |
| 1.49 | 0.663 | 0.288 | 0.761 | 0.766 |
| 2.24 | 0.652 | 0.208 | 0.744 | 0.615 |
| 2.97 | 0.604 | 0.277 | 0.738 | 1.119 |
| 3.72 | 0.503 | 0.345 | 0.723 | 1.854 |
| 4.34 | 0.390 | 0.387 | 0.710 | 1.212 |
| 4.97 | 0.274 | 0.404 | 0.701 | 0.307 |
| 5.59 | 0.200 | 0.407 | 0.696 | 0.033 |

Hop 12 takes the ion from the site of atom 23 in cell [−1 0 0] to that of atom 15. At the highest image its neighbours are Si at 2.11, Si at 2.14, Si at 2.15, Ni at 2.49, Ni at 2.52, Ni at 2.56 Å.

| Path (Å) | x | y | z | Energy (eV) |
| --- | --- | --- | --- | --- |
| 0.00 | -0.346 | 0.352 | 0.805 | 0.000 |
| 0.72 | -0.338 | 0.341 | 0.784 | 0.338 |
| 1.44 | -0.324 | 0.288 | 0.762 | 0.757 |
| 2.18 | -0.302 | 0.208 | 0.745 | 0.602 |
| 2.92 | -0.252 | 0.279 | 0.739 | 1.129 |
| 3.68 | -0.141 | 0.346 | 0.723 | 1.894 |
| 4.30 | -0.020 | 0.387 | 0.710 | 1.215 |
| 4.93 | 0.101 | 0.403 | 0.701 | 0.309 |
| 5.55 | 0.177 | 0.407 | 0.696 | 0.033 |

Hop 13 takes the ion from the site of atom 21 in cell [−1 0 0] to that of atom 17. At the highest image its neighbours are Si at 2.10, Si at 2.14, Si at 2.16, Ni at 2.50, Ni at 2.53, Ni at 2.57 Å.

| Path (Å) | x | y | z | Energy (eV) |
| --- | --- | --- | --- | --- |
| 0.00 | -0.177 | 0.592 | 0.307 | 0.081 |
| 0.63 | -0.104 | 0.589 | 0.311 | 0.332 |
| 1.27 | 0.014 | 0.571 | 0.320 | 1.240 |
| 1.90 | 0.126 | 0.528 | 0.334 | 1.895 |
| 2.68 | 0.230 | 0.458 | 0.350 | 1.096 |
| 3.46 | 0.275 | 0.383 | 0.355 | 0.630 |
| 4.25 | 0.285 | 0.478 | 0.371 | 0.812 |
| 5.03 | 0.283 | 0.531 | 0.395 | 0.432 |
| 5.80 | 0.273 | 0.535 | 0.419 | 0.000 |

Hop 14 takes the ion from the site of atom 21 in cell [0 0 0] to that of atom 17. At the highest image its neighbours are Si at 2.10, Si at 2.14, Si at 2.15, Ni at 2.49, Ni at 2.54, Ni at 2.57 Å.

| Path (Å) | x | y | z | Energy (eV) |
| --- | --- | --- | --- | --- |
| 0.00 | 0.800 | 0.592 | 0.307 | 0.080 |
| 0.63 | 0.723 | 0.588 | 0.311 | 0.343 |
| 1.27 | 0.600 | 0.571 | 0.320 | 1.253 |
| 1.91 | 0.479 | 0.530 | 0.334 | 1.933 |
| 2.69 | 0.365 | 0.461 | 0.350 | 1.108 |
| 3.46 | 0.320 | 0.385 | 0.355 | 0.620 |
| 4.24 | 0.299 | 0.477 | 0.371 | 0.799 |
| 5.02 | 0.284 | 0.530 | 0.395 | 0.416 |
| 5.78 | 0.277 | 0.534 | 0.419 | 0.001 |

Hop 15 takes the ion from the site of atom 18 in cell [−1 0 0] to that of atom 18. At the highest image its neighbours are Si at 2.15, Si at 2.15, In at 2.48, In at 2.48, Ni at 2.66, Ni at 2.89 Å.

| Path (Å) | x | y | z | Energy (eV) |
| --- | --- | --- | --- | --- |
| 0.00 | -0.268 | 0.468 | 0.578 | 0.080 |
| 0.75 | -0.153 | 0.521 | 0.569 | 0.686 |
| 1.50 | -0.004 | 0.598 | 0.561 | 1.782 |
| 2.27 | 0.142 | 0.692 | 0.552 | 1.519 |
| 3.03 | 0.231 | 0.772 | 0.542 | 1.137 |
| 3.80 | 0.292 | 0.724 | 0.549 | 1.309 |
| 4.58 | 0.428 | 0.627 | 0.560 | 1.835 |
| 5.43 | 0.589 | 0.533 | 0.568 | 0.910 |
| 6.30 | 0.721 | 0.469 | 0.578 | 0.083 |

Hop 16 takes the ion from the site of atom 19 in cell [−1 0 0] to that of atom 19. At the highest image its neighbours are Si at 2.16, Ni at 2.29, Si at 2.31, Si at 2.31, Si at 2.35, Ni at 2.44 Å.

| Path (Å) | x | y | z | Energy (eV) |
| --- | --- | --- | --- | --- |
| 0.00 | -0.163 | 0.333 | 0.223 | 0.373 |
| 1.93 | -0.171 | 0.333 | 0.223 | 0.317 |
| 3.81 | -0.049 | 0.387 | 0.233 | 1.421 |
| 5.70 | 0.299 | 0.564 | 0.253 | 2.735 |
| 7.58 | 0.274 | 0.564 | 0.253 | 2.747 |
| 9.48 | 0.636 | 0.385 | 0.233 | 1.438 |
| 11.38 | 0.801 | 0.331 | 0.222 | 0.358 |
| 13.28 | 0.825 | 0.332 | 0.222 | 0.356 |
| 15.17 | 0.843 | 0.334 | 0.223 | 0.373 |

Hop 17 takes the ion from the site of atom 23 in cell [−1 0 0] to that of atom 23. At the highest image its neighbours are Si at 2.21, Si at 2.21, In at 2.51, In at 2.51, Ni at 2.74, In at 2.87 Å. The tries that converged had saddles at 1.411, 1.421 and 1.424 eV.

| Path (Å) | x | y | z | Energy (eV) |
| --- | --- | --- | --- | --- |
| 0.00 | -0.342 | 0.349 | 0.809 | 0.033 |
| 1.07 | -0.254 | 0.308 | 0.825 | 0.565 |
| 2.14 | -0.057 | 0.209 | 0.841 | 1.411 |
| 3.07 | 0.083 | 0.090 | 0.845 | 0.951 |
| 4.03 | 0.133 | 0.030 | 0.850 | 0.776 |
| 5.00 | 0.216 | 0.105 | 0.845 | 1.043 |
| 5.95 | 0.371 | 0.224 | 0.841 | 1.354 |
| 6.90 | 0.552 | 0.309 | 0.825 | 0.494 |
| 7.86 | 0.644 | 0.348 | 0.809 | 0.033 |

Hop 18 takes the ion from the site of atom 13 in cell [−1 0 0] to that of atom 13. At the highest image its neighbours are Si at 2.14, Ni at 2.27, Si at 2.33, Si at 2.35, Si at 2.35, Ni at 2.43 Å.

| Path (Å) | x | y | z | Energy (eV) |
| --- | --- | --- | --- | --- |
| 0.00 | -0.784 | 0.149 | 0.611 | 0.332 |
| 2.15 | -0.762 | 0.150 | 0.611 | 0.289 |
| 4.32 | -0.632 | 0.182 | 0.620 | 0.904 |
| 6.49 | -0.241 | 0.354 | 0.647 | 2.520 |
| 8.65 | -0.205 | 0.349 | 0.647 | 2.538 |
| 10.81 | -0.168 | 0.352 | 0.646 | 2.564 |
| 14.04 | 0.313 | 0.148 | 0.611 | 0.324 |
| 17.27 | 0.263 | 0.148 | 0.611 | 0.293 |
| 20.50 | 0.219 | 0.149 | 0.611 | 0.331 |

Hop 19 takes the ion from the site of atom 15 in cell [−1 0 0] to that of atom 15. At the highest image its neighbours are Si at 2.10, Si at 2.14, Si at 2.19, Ni at 2.48, Ni at 2.49, Ni at 2.55 Å.

| Path (Å) | x | y | z | Energy (eV) |
| --- | --- | --- | --- | --- |
| 0.00 | -0.813 | 0.408 | 0.695 | 0.001 |
| 1.43 | -0.700 | 0.408 | 0.706 | 0.813 |
| 2.86 | -0.431 | 0.375 | 0.731 | 1.987 |
| 4.27 | -0.339 | 0.211 | 0.737 | 1.075 |
| 5.67 | -0.303 | 0.211 | 0.736 | 1.086 |
| 7.09 | -0.140 | 0.376 | 0.727 | 2.115 |
| 7.88 | 0.018 | 0.403 | 0.712 | 1.299 |
| 8.67 | 0.139 | 0.408 | 0.700 | 0.265 |
| 9.47 | 0.189 | 0.408 | 0.695 | 0.002 |

Hop 20 takes the ion from the site of atom 16 in cell [−1 0 0] to that of atom 16. At the highest image its neighbours are Si at 2.16, Si at 2.19, Si at 2.22, Si at 2.42, Ni at 2.43, Ni at 2.49 Å.

| Path (Å) | x | y | z | Energy (eV) |
| --- | --- | --- | --- | --- |
| 0.00 | -0.814 | 0.907 | 0.694 | 0.271 |
| 0.66 | -0.722 | 0.914 | 0.699 | 0.576 |
| 1.32 | -0.609 | 0.941 | 0.710 | 1.674 |
| 1.98 | -0.490 | 0.988 | 0.723 | 2.398 |
| 2.79 | -0.369 | 1.064 | 0.734 | 1.682 |
| 3.61 | -0.245 | 1.041 | 0.731 | 1.923 |
| 4.43 | -0.091 | 0.966 | 0.718 | 2.193 |
| 5.26 | 0.065 | 0.920 | 0.702 | 0.786 |
| 6.09 | 0.196 | 0.907 | 0.694 | 0.270 |

Hop 22 takes the ion from the site of atom 17 in cell [0 1 0] to that of atom 14. At the highest image its neighbours are Si at 2.13, Si at 2.14, Si at 2.17, In at 2.38, Ni at 2.93, Ni at 2.95 Å.

| Path (Å) | x | y | z | Energy (eV) |
| --- | --- | --- | --- | --- |
| 0.00 | 0.273 | 1.531 | 0.423 | 0.330 |
| 0.88 | 0.412 | 1.461 | 0.432 | 1.138 |
| 1.76 | 0.585 | 1.369 | 0.443 | 1.857 |
| 2.65 | 0.726 | 1.264 | 0.455 | 1.229 |
| 3.55 | 0.762 | 1.169 | 0.452 | 1.489 |
| 4.44 | 0.760 | 1.047 | 0.434 | 2.548 |
| 5.11 | 0.761 | 0.968 | 0.415 | 1.576 |
| 5.77 | 0.764 | 0.902 | 0.398 | 0.368 |
| 6.42 | 0.778 | 0.849 | 0.389 | 0.080 |

Hop 24 takes the ion from the site of atom 17 in cell [1 1 0] to that of atom 14. At the highest image its neighbours are Si at 2.12, Si at 2.15, Si at 2.18, In at 2.40, Ni at 2.85, Ni at 2.93 Å.

| Path (Å) | x | y | z | Energy (eV) |
| --- | --- | --- | --- | --- |
| 0.00 | 1.275 | 1.531 | 0.423 | 0.330 |
| 0.76 | 1.152 | 1.472 | 0.431 | 0.964 |
| 1.54 | 0.992 | 1.399 | 0.440 | 1.846 |
| 2.32 | 0.851 | 1.301 | 0.451 | 1.492 |
| 3.10 | 0.764 | 1.224 | 0.460 | 1.114 |
| 3.89 | 0.756 | 1.157 | 0.450 | 1.658 |
| 4.68 | 0.753 | 1.053 | 0.432 | 2.532 |
| 5.64 | 0.779 | 0.940 | 0.407 | 0.962 |
| 6.62 | 0.788 | 0.847 | 0.389 | 0.081 |

Hop 26 takes the ion from the site of atom 15 in cell [0 −1 0] to that of atom 13. At the highest image its neighbours are Si at 2.11, Si at 2.24, Ni at 2.26, Si at 2.33, Si at 2.50, Si at 2.79 Å.

| Path (Å) | x | y | z | Energy (eV) |
| --- | --- | --- | --- | --- |
| 0.00 | 0.188 | -0.588 | 0.694 | 0.331 |
| 1.10 | 0.196 | -0.544 | 0.675 | 1.297 |
| 2.18 | 0.208 | -0.467 | 0.654 | 3.155 |
| 3.26 | 0.253 | -0.332 | 0.634 | 3.644 |
| 4.35 | 0.260 | -0.159 | 0.627 | 4.291 |
| 5.08 | 0.240 | -0.032 | 0.621 | 3.468 |
| 5.82 | 0.228 | 0.067 | 0.615 | 1.751 |
| 6.55 | 0.222 | 0.120 | 0.613 | 0.457 |
| 7.28 | 0.217 | 0.149 | 0.612 | 0.001 |

Hop 27 takes the ion from the site of atom 23 in cell [−1 1 0] to that of atom 16. At the highest image its neighbours are Si at 2.16, Si at 2.19, Si at 2.21, Si at 2.43, Ni at 2.46, Ni at 2.46 Å. The tries that converged had saddles at 1.535, 1.529 and 1.531 eV.

| Path (Å) | x | y | z | Energy (eV) |
| --- | --- | --- | --- | --- |
| 0.00 | -0.352 | 1.348 | 0.810 | 0.271 |
| 0.83 | -0.335 | 1.345 | 0.790 | 0.480 |
| 1.66 | -0.323 | 1.295 | 0.763 | 0.788 |
| 2.48 | -0.317 | 1.195 | 0.748 | 0.833 |
| 3.29 | -0.270 | 1.078 | 0.738 | 1.028 |
| 4.10 | -0.163 | 0.987 | 0.724 | 1.529 |
| 4.81 | -0.037 | 0.935 | 0.708 | 0.968 |
| 5.51 | 0.101 | 0.911 | 0.697 | 0.197 |
| 6.22 | 0.193 | 0.907 | 0.694 | 0.033 |

Hop 28 takes the ion from the site of atom 23 in cell [0 1 0] to that of atom 16. At the highest image its neighbours are Si at 2.16, Si at 2.20, Si at 2.20, Si at 2.43, Ni at 2.45, Ni at 2.48 Å. The tries that converged had saddles at 1.567, 1.567 and 1.567 eV.

| Path (Å) | x | y | z | Energy (eV) |
| --- | --- | --- | --- | --- |
| 0.00 | 0.651 | 1.347 | 0.810 | 0.271 |
| 0.80 | 0.651 | 1.343 | 0.786 | 0.544 |
| 1.59 | 0.661 | 1.287 | 0.761 | 0.826 |
| 2.39 | 0.664 | 1.187 | 0.747 | 0.851 |
| 3.18 | 0.619 | 1.075 | 0.738 | 1.084 |
| 3.96 | 0.524 | 0.988 | 0.724 | 1.567 |
| 4.64 | 0.414 | 0.938 | 0.709 | 1.037 |
| 5.32 | 0.288 | 0.912 | 0.698 | 0.238 |
| 6.01 | 0.186 | 0.906 | 0.694 | 0.033 |

Hop 29 takes the ion from the site of atom 22 in cell [0 0 0] to that of atom 17. At the highest image its neighbours are Si at 2.17, Si at 2.19, Si at 2.20, Si at 2.40, Ni at 2.46, Ni at 2.46 Å. The tries that converged had saddles at 1.586, 1.586 and 1.586 eV.

| Path (Å) | x | y | z | Energy (eV) |
| --- | --- | --- | --- | --- |
| 0.00 | 0.816 | 0.091 | 0.306 | 0.080 |
| 0.99 | 0.643 | 0.108 | 0.314 | 0.634 |
| 1.98 | 0.461 | 0.172 | 0.336 | 1.586 |
| 2.65 | 0.367 | 0.246 | 0.347 | 1.178 |
| 3.32 | 0.318 | 0.339 | 0.355 | 0.894 |
| 4.01 | 0.298 | 0.440 | 0.364 | 0.915 |
| 4.69 | 0.295 | 0.513 | 0.380 | 0.824 |
| 5.36 | 0.286 | 0.536 | 0.403 | 0.545 |
| 6.04 | 0.272 | 0.530 | 0.423 | 0.272 |

Hop 30 takes the ion from the site of atom 22 in cell [−1 0 0] to that of atom 17. At the highest image its neighbours are Si at 2.16, Si at 2.20, Si at 2.20, Si at 2.39, Ni at 2.45, Ni at 2.47 Å. The tries that converged had saddles at 1.619, 1.619 and 1.618 eV.

| Path (Å) | x | y | z | Energy (eV) |
| --- | --- | --- | --- | --- |
| 0.00 | -0.192 | 0.090 | 0.306 | 0.083 |
| 0.69 | -0.092 | 0.097 | 0.309 | 0.282 |
| 1.38 | 0.036 | 0.121 | 0.320 | 1.072 |
| 2.06 | 0.144 | 0.172 | 0.336 | 1.618 |
| 2.87 | 0.242 | 0.262 | 0.350 | 1.109 |
| 3.67 | 0.289 | 0.379 | 0.358 | 0.900 |
| 4.47 | 0.285 | 0.478 | 0.371 | 0.898 |
| 5.28 | 0.275 | 0.530 | 0.397 | 0.653 |
| 6.09 | 0.275 | 0.530 | 0.423 | 0.271 |

Hop 32 takes the ion from the site of atom 20 in cell [0 1 0] to that of atom 16. At the highest image its neighbours are Si at 2.23, Ni at 2.29, Si at 2.42, Ni at 2.43, Ni at 2.48, Si at 2.48 Å.

| Path (Å) | x | y | z | Energy (eV) |
| --- | --- | --- | --- | --- |
| 0.00 | 0.160 | 1.662 | 0.777 | 0.271 |
| 1.37 | 0.159 | 1.647 | 0.778 | 0.370 |
| 2.73 | 0.173 | 1.558 | 0.775 | 2.240 |
| 4.08 | 0.202 | 1.328 | 0.767 | 4.158 |
| 5.25 | 0.168 | 1.140 | 0.763 | 3.472 |
| 6.40 | 0.243 | 1.101 | 0.755 | 3.508 |
| 7.56 | 0.216 | 1.012 | 0.733 | 3.505 |
| 8.74 | 0.195 | 0.937 | 0.709 | 1.159 |
| 9.92 | 0.189 | 0.907 | 0.694 | 0.373 |

Hop 33 takes the ion from the site of atom 24 in cell [0 0 0] to that of atom 22. At the highest image its neighbours are Si at 2.10, Si at 2.25, Ni at 2.34, Ni at 2.38, Ni at 2.55, Ni at 2.56 Å.

| Path (Å) | x | y | z | Energy (eV) |
| --- | --- | --- | --- | --- |
| 0.00 | 0.354 | 0.650 | 0.191 | 0.270 |
| 0.99 | 0.342 | 0.625 | 0.215 | 0.572 |
| 1.96 | 0.334 | 0.584 | 0.241 | 1.302 |
| 2.92 | 0.325 | 0.473 | 0.253 | 2.384 |
| 3.87 | 0.333 | 0.309 | 0.263 | 3.378 |
| 5.01 | 0.356 | 0.112 | 0.263 | 2.746 |
| 6.13 | 0.547 | 0.079 | 0.283 | 2.612 |
| 7.25 | 0.721 | 0.084 | 0.299 | 1.063 |
| 8.36 | 0.821 | 0.092 | 0.306 | 0.033 |

Hop 34 takes the ion from the site of atom 24 in cell [1 0 0] to that of atom 22. At the highest image its neighbours are Si at 2.10, Si at 2.24, Ni at 2.34, Ni at 2.38, Ni at 2.54, Ni at 2.55 Å.

| Path (Å) | x | y | z | Energy (eV) |
| --- | --- | --- | --- | --- |
| 0.00 | 1.345 | 0.649 | 0.191 | 0.271 |
| 0.95 | 1.337 | 0.624 | 0.217 | 0.622 |
| 1.89 | 1.326 | 0.581 | 0.241 | 1.349 |
| 2.84 | 1.326 | 0.469 | 0.253 | 2.416 |
| 3.78 | 1.311 | 0.305 | 0.263 | 3.377 |
| 4.85 | 1.286 | 0.119 | 0.263 | 2.783 |
| 5.93 | 1.096 | 0.080 | 0.282 | 2.625 |
| 7.01 | 0.912 | 0.084 | 0.298 | 1.214 |
| 8.08 | 0.803 | 0.092 | 0.306 | 0.036 |

Hop 35 takes the ion from the site of atom 22 in cell [1 0 0] to that of atom 21. At the highest image its neighbours are Si at 2.12, Si at 2.15, Si at 2.19, Ni at 2.53, Ni at 2.54, Ni at 2.56 Å.

| Path (Å) | x | y | z | Energy (eV) |
| --- | --- | --- | --- | --- |
| 0.00 | 1.811 | 0.093 | 0.305 | 0.002 |
| 0.83 | 1.666 | 0.105 | 0.311 | 0.369 |
| 1.68 | 1.505 | 0.153 | 0.327 | 1.337 |
| 2.54 | 1.373 | 0.236 | 0.344 | 1.162 |
| 3.39 | 1.299 | 0.330 | 0.348 | 1.052 |
| 4.24 | 1.240 | 0.442 | 0.345 | 1.498 |
| 5.08 | 1.145 | 0.537 | 0.334 | 1.938 |
| 6.13 | 0.952 | 0.584 | 0.314 | 0.970 |
| 7.19 | 0.813 | 0.593 | 0.305 | 0.271 |

Hop 36 takes the ion from the site of atom 18 in cell [−1 1 0] to that of atom 16. At the highest image its neighbours are Si at 2.10, Si at 2.22, Ni at 2.33, Ni at 2.40, Ni at 2.52, Ni at 2.60 Å.

| Path (Å) | x | y | z | Energy (eV) |
| --- | --- | --- | --- | --- |
| 0.00 | -0.270 | 1.466 | 0.578 | 0.270 |
| 0.97 | -0.284 | 1.434 | 0.606 | 0.735 |
| 1.92 | -0.289 | 1.399 | 0.631 | 1.245 |
| 2.88 | -0.296 | 1.274 | 0.643 | 2.204 |
| 3.85 | -0.281 | 1.094 | 0.652 | 3.241 |
| 4.93 | -0.269 | 0.898 | 0.650 | 2.422 |
| 6.02 | -0.098 | 0.883 | 0.670 | 2.512 |
| 7.10 | 0.095 | 0.896 | 0.687 | 1.211 |
| 8.19 | 0.197 | 0.906 | 0.694 | 0.080 |

Hop 37 takes the ion from the site of atom 18 in cell [−1 0 0] to that of atom 17. At the highest image its neighbours are Si at 2.14, In at 2.39, In at 2.40, In at 2.54, In at 2.54, Ni at 3.09 Å.

| Path (Å) | x | y | z | Energy (eV) |
| --- | --- | --- | --- | --- |
| 0.00 | -0.273 | 0.470 | 0.578 | 0.082 |
| 0.86 | -0.127 | 0.533 | 0.566 | 0.921 |
| 1.71 | 0.047 | 0.621 | 0.557 | 1.690 |
| 2.55 | 0.187 | 0.733 | 0.547 | 1.096 |
| 3.38 | 0.240 | 0.796 | 0.535 | 1.104 |
| 4.22 | 0.255 | 0.809 | 0.508 | 1.882 |
| 5.07 | 0.261 | 0.785 | 0.482 | 2.475 |
| 6.25 | 0.267 | 0.644 | 0.450 | 1.443 |
| 7.43 | 0.272 | 0.531 | 0.422 | 0.080 |

A hop's forward barrier is its saddle less its start, and its backward one the saddle less its end. The last column is the furthest that any other atom ends from where it began, which is large when the hop rearranges its surroundings.

| Hop | Length (Å) | Start (eV) | Saddle (eV) | End (eV) | Forward (eV) | Back (eV) | Steps | Others move (Å) |
| --- | --- | --- | --- | --- | --- | --- | --- | --- |
| 1 | 2.37 | 0.001 | 1.810 | 0.271 | 1.808 | 1.539 | 62 | 0.15 |
| 2 | 2.37 | 0.001 | 1.738 | 0.271 | 1.737 | 1.467 | 69 | 0.17 |
| 3 | 2.48 | 0.374 | 1.305 | 0.270 | 0.932 | 1.035 | 77 | 0.19 |
| 4 | 2.49 | 0.332 | 1.379 | 0.271 | 1.047 | 1.108 | 75 | 0.21 |
| 5 | 2.52 | 0.374 | 1.216 | 0.034 | 0.842 | 1.181 | 66 | 0.15 |
| 6 | 2.53 | 0.372 | 1.237 | 0.033 | 0.864 | 1.204 | 64 | 0.15 |
| 7 | 2.54 | 0.332 | 1.317 | 0.081 | 0.986 | 1.236 | 67 | 0.14 |
| 8 | 2.55 | 0.332 | 1.322 | 0.082 | 0.990 | 1.239 | 64 | 0.15 |
| 9 | 2.59 | 0.001 | 1.729 | 0.373 | 1.729 | 1.356 | 64 | 0.16 |
| 10 | 2.61 | 0.332 | 1.746 | 0.002 | 1.414 | 1.744 | 62 | 0.13 |
| 11 | 3.61 | 0.002 | 1.854 | 0.033 | 1.853 | 1.822 | 63 | 0.15 |
| 12 | 3.62 | 0.000 | 1.894 | 0.033 | 1.894 | 1.862 | 62 | 0.16 |
| 13 | 3.66 | 0.081 | 1.895 | 0.000 | 1.815 | 1.895 | 71 | 0.16 |
| 14 | 3.67 | 0.080 | 1.933 | 0.001 | 1.853 | 1.933 | 62 | 0.16 |
| 15 | 3.76 | 0.080 | 1.835 | 0.083 | 1.754 | 1.751 | 77 | 0.17 |
| 16 | 3.76 | 0.373 | 2.747 | 0.373 | 2.374 | 2.374 | 293 | 0.19 |
| 17 | 3.76 | 0.033 | 1.411 | 0.033 | 1.378 | 1.379 | 91 | 0.14 |
| 18 | 3.76 | 0.332 | 2.564 | 0.331 | 2.232 | 2.233 | 328 | 0.16 |
| 19 | 3.76 | 0.001 | 2.115 | 0.002 | 2.114 | 2.113 | 187 | 0.13 |
| 20 | 3.76 | 0.271 | 2.398 | 0.270 | 2.127 | 2.128 | 92 | 0.16 |
| 21 | 3.87 | did not converge |  |  |  |  |  |  |
| 22 | 3.87 | 0.330 | 2.548 | 0.080 | 2.218 | 2.468 | 71 | 0.20 |
| 23 | 3.89 | did not converge |  |  |  |  |  |  |
| 24 | 3.90 | 0.330 | 2.532 | 0.081 | 2.202 | 2.451 | 87 | 0.20 |
| 25 | 4.10 | did not converge |  |  |  |  |  |  |
| 26 | 4.12 | 0.331 | 4.291 | 0.001 | 3.960 | 4.290 | 106 | 0.17 |
| 27 | 4.25 | 0.271 | 1.529 | 0.033 | 1.258 | 1.496 | 88 | 0.16 |
| 28 | 4.25 | 0.271 | 1.567 | 0.033 | 1.295 | 1.534 | 79 | 0.16 |
| 29 | 4.26 | 0.080 | 1.586 | 0.272 | 1.505 | 1.314 | 93 | 0.19 |
| 30 | 4.27 | 0.083 | 1.618 | 0.271 | 1.536 | 1.348 | 61 | 0.19 |
| 31 | 4.31 | did not converge |  |  |  |  |  |  |
| 32 | 4.31 | 0.271 | 4.158 | 0.373 | 3.887 | 3.785 | 256 | 0.18 |
| 33 | 4.40 | 0.270 | 3.378 | 0.033 | 3.108 | 3.344 | 139 | 0.16 |
| 34 | 4.42 | 0.271 | 3.377 | 0.036 | 3.105 | 3.341 | 85 | 0.13 |
| 35 | 4.44 | 0.002 | 1.938 | 0.271 | 1.936 | 1.667 | 91 | 0.18 |
| 36 | 4.44 | 0.270 | 3.241 | 0.080 | 2.971 | 3.161 | 94 | 0.17 |
| 37 | 4.64 | 0.082 | 2.475 | 0.080 | 2.393 | 2.395 | 83 | 0.18 |

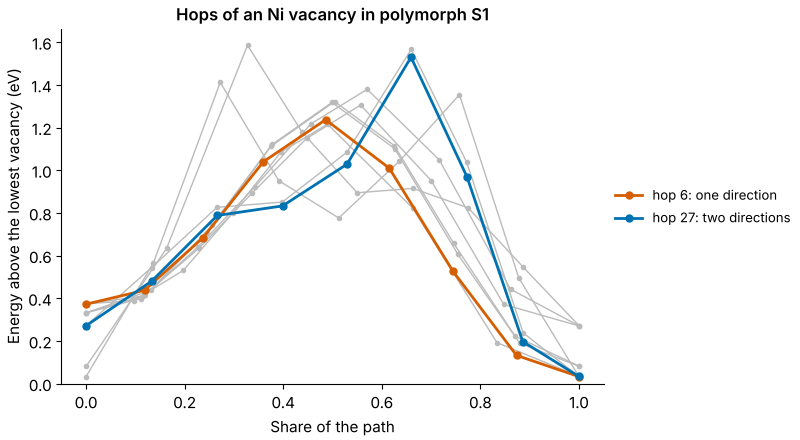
The energy along the ten lowest hops of an Ni vacancy in polymorph S1, with a point for each image of the band. The coloured ones are those that first open a way across the crystal.

The ends also give a vacancy's energy on each kind of site. Where the lowest and highest differ, the vacancy can relax in more than one way.

| Atoms | Lowest end (eV) | Highest end (eV) |
| --- | --- | --- |
| 15 and 21 | 0.000 | 0.002 |
| 23 and 24 | 0.033 | 0.036 |
| 17 and 18 | 0.080 | 0.083 |
| 16 and 22 | 0.270 | 0.272 |
| 13 and 14 | 0.330 | 0.332 |
| 19 and 20 | 0.372 | 0.374 |

An easy hop may only rattle a vacancy between two sites. So the hops and their copies under the symmetry were added in order of their saddles, until they joined a site to its own image in another cell. That saddle, measured from the lowest vacancy, is the barrier to crossing the crystal.

| Crosses | Barrier (eV) | Set by hop |
| --- | --- | --- |
| along [1 0 0] | 1.237 | 6 |
| within the (0 0 1) planes | 1.529 | 27 |

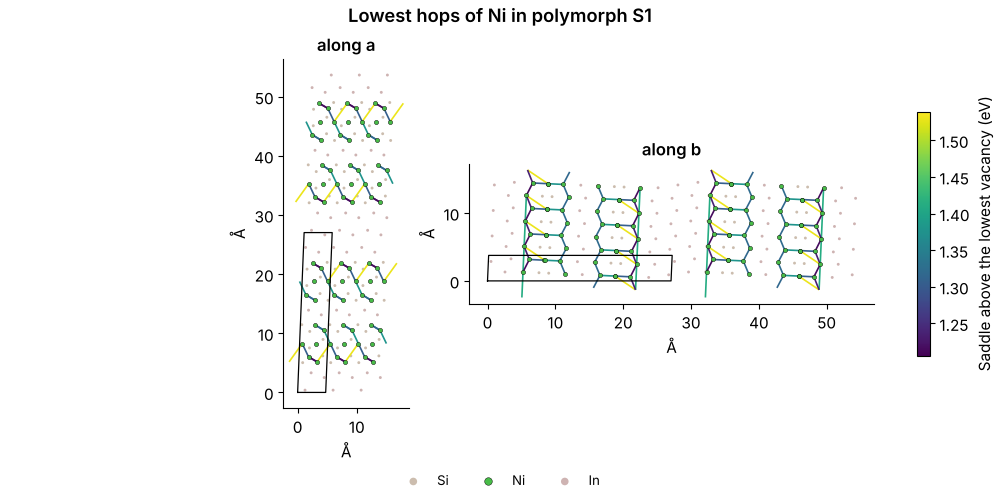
The Ni sites of polymorph S1 (outlined) and the hops between them whose saddles lie at most 1.53 eV above the lowest vacancy, drawn as straight lines and coloured by that height. They cross the crystal within the (0 0 1) planes. The black outline is the smallest cell (a, b, c = 3.76, 4.75, 27.08 Å; α, β, γ = 88°, 87°, 90°), whose axes needn't be the conventional cell's. Hops that overlap in projection may lie at different depths.

A vacancy's strain and charge reach its images, so the limiting hops were found again in 5×4×1 cells (640 sites, 18.8 Å wide). The largest of the changes in a hop's forward barrier, its backward barrier and its saddle's height above the band's lowest point is taken as the error, or 0.01 eV if it's less.

| Hop | The band's energies in the larger box (eV) | Forward and back there (eV) | In the first box (eV) |
| --- | --- | --- | --- |
| 6 | 0.000, 0.066, 0.316, 0.655, 0.826, 0.597, 0.136, -0.240, -0.349 | 0.826, 1.175 | 0.864, 1.204 |
| 27 | 0.000, 0.272, 0.546, 0.557, 0.767, 1.257, 0.738, -0.046, -0.256 | 1.257, 1.513 | 1.258, 1.496 |

An Ni vacancy crosses the crystal along [1 0 0] over 1.24 ± 0.04 eV and within the (0 0 1) planes over 1.53 ± 0.02 eV. The error is the change in the limiting hop's own barrier in a larger box,
  though a way in more directions may need an earlier row's hop too, and share its error. It leaves out any change in that hop's height above the lowest vacancy, and the potential's own error. No chain of the hops tried crosses it in the third direction. Of the 37 bands, 4 did not converge and are left out, so an easier way may exist.

With no vacancies put in, no diffusion of Ni through the framework was resolved in 40 ps at up to 1075 K.

## Core-level photoemission of In2Ni3Si3, polymorph S1

A core electron's binding energy is the cost of taking it out, and has two parts. The first is the depth of its level in the ground state, which follows the electrostatic potential at the atom. The second is the energy that the other electrons gain as they screen the hole. The second's change between crystals can outweigh the first's, so both are calculated. What the hole adds to the depth is E(hole) − E(ground) + the level in that supercell + the images' correction, or in a metal less the Fermi level in place of that correction. Softer PAW files move the zero of all levels, so a supercell's level differs from that in the crystal's own cell.

The depths come from the crystal's own cell, in r²SCAN at a cutoff of 500 eV, on the structure that r²SCAN+rVV10 relaxed. They are repeated in LAK, a meta-GGA of another design, for an error bar. A level includes exchange and correlation, and feels the potential over its own shell, so its shifts differ from shell to shell, and from those of the electrostatic potential at the core. The holes are made one at a time in supercells, in the same functional at 450 eV with the atoms held, and with softer PAW files for the atoms that only screen. They are made on sites that are picked to differ in depth and in neighbours, and each other site takes the screening of the one that is most like it in both.

Every energy with a hole holds a constant of that atom's PAW file, so the sums below aren't binding energies, and only their differences between crystals or sites have meaning. Each crystal's energies are counted from its own valence top, or from its Fermi level if it has no gap. A spectrometer counts from the Fermi level, whose place in a gap depends on the sample, so a measurement would shift all of one insulator's lines together, and their spacings are the safer test. Spin–orbit partners, multiplets and satellites aren't calculated.

Polymorph S1 has the space group P-1 and 32 atoms in its cell. Taken as metals: In2Ni3Si3, SiNi, In.

For reference, SiNi and In are relaxed in the same way and put through the same calculation. They made up the lowest mixture of competing phases at 0 K in the learned potential of the structure search. DFT may favour another mixture, so a sample that split could hold other phases, with other spectra.

### In2Ni3Si3, polymorph S1

Within 0.02 Å its space group is P-1, and its cell of 32 atoms has these vectors in Å, which fix x, y and z: a₁ = (3.7535, 0.0001, -0.0182); a₂ = (0.0249, 4.7554, 0.0248); a₃ = (0.8805, 1.1013, 26.9933). Each atom's number in VASP's tables for this cell (a supercell has its own), its site and its fractional coordinates are:

(This output is printed above, under “Field gradients at the nuclei of In2Ni3Si3, polymorph S1”.)

(This table is printed above, under “Field gradients at the nuclei of In2Ni3Si3, polymorph S1”.)

The ground state in r²SCAN, on a 9×7×2 mesh, where the Fermi level is at 8.1833 eV. Its core levels, by atom, are:

```
       N       E                     dE             d eps       ncg     rms          rms(c)
DAV:  39    -0.449466755688E+03   -0.83221E-06   -0.54355E-06 19424   0.452E-02
   1 F= -.44946676E+03 E0= -.44944314E+03  d E =-.472281E-01

the core state eigenenergies are
   1-  1s  -1800.0992  2s   -134.7889  2p    -90.4380
   2-  1s  -1800.0992  2s   -134.7889  2p    -90.4380
   3-  1s  -1799.9005  2s   -134.6360  2p    -90.2826
   4-  1s  -1799.9005  2s   -134.6360  2p    -90.2826
   5-  1s  -1799.9689  2s   -134.7519  2p    -90.3958
   6-  1s  -1799.9689  2s   -134.7519  2p    -90.3958
   7-  1s  -1800.0459  2s   -134.7393  2p    -90.3882
   8-  1s  -1800.0459  2s   -134.7393  2p    -90.3882
   9-  1s  -1799.7599  2s   -134.5084  2p    -90.1543
  10-  1s  -1799.7599  2s   -134.5084  2p    -90.1543
  11-  1s  -1799.7401  2s   -134.5335  2p    -90.1769
  12-  1s  -1799.7401  2s   -134.5335  2p    -90.1769
  13-  1s  -8255.6200  2s   -985.5245  2p   -849.4832
  14-  1s  -8255.6200  2s   -985.5245  2p   -849.4832
  15-  1s  -8255.4936  2s   -985.4525  2p   -849.4066
  16-  1s  -8255.2992  2s   -985.1965  2p   -849.1557
  17-  1s  -8255.3369  2s   -985.1566  2p   -849.1229
  18-  1s  -8255.3369  2s   -985.1566  2p   -849.1229
  19-  1s  -8255.5204  2s   -985.4261  2p   -849.3848
  20-  1s  -8255.5204  2s   -985.4261  2p   -849.3848
  21-  1s  -8255.4936  2s   -985.4525  2p   -849.4066
  22-  1s  -8255.2992  2s   -985.1965  2p   -849.1557
  23-  1s  -8255.2082  2s   -985.0241  2p   -848.9910
  24-  1s  -8255.2082  2s   -985.0241  2p   -848.9910
  25-  1s -27851.7411  2s  -4185.0817  2p  -3761.2438  3s   -795.5735  3p   -655.5486
       3d   -438.1947  4s   -115.1916  4p    -72.9748
  26-  1s -27851.7411  2s  -4185.0817  2p  -3761.2438  3s   -795.5735  3p   -655.5486
       3d   -438.1947  4s   -115.1916  4p    -72.9748
  27-  1s -27851.5259  2s  -4184.8585  2p  -3761.0226  3s   -795.3306  3p   -655.3057
       3d   -437.9530  4s   -114.9225  4p    -72.7076
  28-  1s -27851.5259  2s  -4184.8585  2p  -3761.0226  3s   -795.3306  3p   -655.3057
       3d   -437.9530  4s   -114.9225  4p    -72.7076
  29-  1s -27851.4639  2s  -4184.7983  2p  -3760.9612  3s   -795.2836  3p   -655.2586
       3d   -437.9049  4s   -114.8949  4p    -72.6795
  30-  1s -27851.4994  2s  -4184.8357  2p  -3760.9991  3s   -795.3133  3p   -655.2884
       3d   -437.9355  4s   -114.9098  4p    -72.6931
  31-  1s -27851.4639  2s  -4184.7983  2p  -3760.9612  3s   -795.2836  3p   -655.2586
       3d   -437.9049  4s   -114.8949  4p    -72.6795
  32-  1s -27851.4994  2s  -4184.8357  2p  -3760.9991  3s   -795.3133  3p   -655.2884
       3d   -437.9355  4s   -114.9098  4p    -72.6931
```

The ground state in LAK, on a 9×7×2 mesh, where the Fermi level is at 8.4763 eV. Its core levels, by atom, are:

```
       N       E                     dE             d eps       ncg     rms          rms(c)
DAV:  53     0.269524602493E+03    0.56351E-05   -0.44625E-05 27840   0.126E-01
   1 F= 0.26952460E+03 E0= 0.26954817E+03  d E =-.471423E-01

the core state eigenenergies are
   1-  1s  -1802.7578  2s   -136.6492  2p    -91.9375
   2-  1s  -1802.7578  2s   -136.6492  2p    -91.9375
   3-  1s  -1802.5569  2s   -136.4906  2p    -91.7771
   4-  1s  -1802.5569  2s   -136.4906  2p    -91.7771
   5-  1s  -1802.6489  2s   -136.6206  2p    -91.9054
   6-  1s  -1802.6489  2s   -136.6206  2p    -91.9054
   7-  1s  -1802.7098  2s   -136.6041  2p    -91.8922
   8-  1s  -1802.7098  2s   -136.6041  2p    -91.8922
   9-  1s  -1802.4293  2s   -136.3734  2p    -91.6595
  10-  1s  -1802.4293  2s   -136.3734  2p    -91.6595
  11-  1s  -1802.4467  2s   -136.4233  2p    -91.7077
  12-  1s  -1802.4467  2s   -136.4233  2p    -91.7077
  13-  1s  -8266.5014  2s   -990.4501  2p   -855.1246
  14-  1s  -8266.5014  2s   -990.4501  2p   -855.1246
  15-  1s  -8266.3594  2s   -990.3652  2p   -855.0348
  16-  1s  -8266.1724  2s   -990.1142  2p   -854.7886
  17-  1s  -8266.2430  2s   -990.1051  2p   -854.7866
  18-  1s  -8266.2430  2s   -990.1051  2p   -854.7866
  19-  1s  -8266.3928  2s   -990.3472  2p   -855.0210
  20-  1s  -8266.3928  2s   -990.3472  2p   -855.0210
  21-  1s  -8266.3594  2s   -990.3652  2p   -855.0348
  22-  1s  -8266.1724  2s   -990.1142  2p   -854.7886
  23-  1s  -8266.1004  2s   -989.9598  2p   -854.6415
  24-  1s  -8266.1004  2s   -989.9598  2p   -854.6415
  25-  1s -27873.2764  2s  -4196.7608  2p  -3774.0080  3s   -799.9917  3p   -660.0356
       3d   -443.0749  4s   -116.9525  4p    -74.6441
  26-  1s -27873.2764  2s  -4196.7608  2p  -3774.0080  3s   -799.9917  3p   -660.0356
       3d   -443.0749  4s   -116.9525  4p    -74.6441
  27-  1s -27873.1304  2s  -4196.6140  2p  -3773.8631  3s   -799.8237  3p   -659.8676
       3d   -442.9082  4s   -116.7443  4p    -74.4419
  28-  1s -27873.1304  2s  -4196.6140  2p  -3773.8631  3s   -799.8237  3p   -659.8676
       3d   -442.9082  4s   -116.7443  4p    -74.4419
  29-  1s -27873.0345  2s  -4196.5178  2p  -3773.7656  3s   -799.7439  3p   -659.7877
       3d   -442.8271  4s   -116.6942  4p    -74.3895
  30-  1s -27873.0870  2s  -4196.5716  2p  -3773.8201  3s   -799.7860  3p   -659.8298
       3d   -442.8703  4s   -116.7131  4p    -74.4075
  31-  1s -27873.0345  2s  -4196.5178  2p  -3773.7656  3s   -799.7439  3p   -659.7877
       3d   -442.8271  4s   -116.6942  4p    -74.3895
  32-  1s -27873.0870  2s  -4196.5716  2p  -3773.8201  3s   -799.7860  3p   -659.8298
       3d   -442.8703  4s   -116.7131  4p    -74.4075
```

A level's depth is the Fermi level less its own energy:

| Site | Shell | Depth in r²SCAN (eV) | Depth in LAK (eV) |
| --- | --- | --- | --- |
| Si1 | 2p | 98.621 | 100.414 |
| Si2 | 2p | 98.466 | 100.253 |
| Si3 | 2p | 98.579 | 100.382 |
| Si4 | 2p | 98.571 | 100.368 |
| Si5 | 2p | 98.338 | 100.136 |
| Si6 | 2p | 98.360 | 100.184 |
| Ni1 | 2p | 857.666 | 863.601 |
| Ni2 | 2p | 857.590 | 863.511 |
| Ni3 | 2p | 857.339 | 863.265 |
| Ni4 | 2p | 857.306 | 863.263 |
| Ni5 | 2p | 857.568 | 863.497 |
| Ni6 | 2p | 857.174 | 863.118 |
| In1 | 3d | 446.378 | 451.551 |
| In2 | 3d | 446.136 | 451.384 |
| In3 | 3d | 446.088 | 451.303 |
| In4 | 3d | 446.119 | 451.347 |

Its holes are made in a supercell of 128 atoms, in which a hole's images lie at least 8.9 Å away. It has no gap, so the electron stays in the cell, at the Fermi level.

A hole in Si4's 2p shell, on a 4×4×2 mesh. The settings with the hole are below, and then the last cycles without it and with it.

```
ENCUT = 450
LREAL = Auto
NBANDS = 442
ISMEAR = 0
SIGMA = 0.1
METAGGA = R2SCAN
ICORELEVEL = 2
CLNT = 1
CLN = 2
CLL = 1
CLZ = 1
NELECT = 769.0

       N       E                     dE             d eps       ncg     rms          rms(c)
DAV:  89    -0.175414465593E+04   -0.43692E-04   -0.17230E-03 22245   0.287E-01    0.118E-01
DAV:  90    -0.175414458040E+04    0.75532E-04   -0.70886E-04 17355   0.194E-01
   1 F= -.17541446E+04 E0= -.17540320E+04  d E =-.225184E+00
the core state eigenenergies are
   1-  1s  -1799.5881  2s   -134.2836  2p    -89.9325

       N       E                     dE             d eps       ncg     rms          rms(c)
DAV:  15    -0.177074475530E+04   -0.79090E-04   -0.30272E-03 23670   0.311E-01    0.136E-01
DAV:  16    -0.177074473659E+04    0.18707E-04   -0.84685E-04 19185   0.127E-01
   1 F= -.17707447E+04 E0= -.17706333E+04  d E =-.222785E+00
```

VASP's list of core levels for the supercell without the hole has it at -89.9325 eV, and that run has its Fermi level at 8.6057 eV. So the hole adds (-1770.633) − (-1754.032) + (-89.933) − (8.606) = -115.140 eV to the level's depth.

The hole in Si6 gave nothing, since the electrons didn't settle.

The hole in Ni3 gave nothing, since the electrons didn't settle.

The hole in Ni5 gave nothing, since the electrons didn't settle.

A hole in In1's 3d shell, on a 4×4×2 mesh. The settings with the hole are below, and then the last cycles without it and with it.

```
ENCUT = 450
LREAL = Auto
NBANDS = 447
ISMEAR = 0
SIGMA = 0.1
NELECT = 779.0
METAGGA = R2SCAN
ICORELEVEL = 2
CLNT = 3
CLN = 3
CLL = 2
CLZ = 1

       N       E                     dE             d eps       ncg     rms          rms(c)
DAV:  66    -0.175417249625E+04    0.31852E-03   -0.16746E-03 23820   0.270E-01    0.147E-01
DAV:  67    -0.175417237859E+04    0.11766E-03   -0.92581E-04 19665   0.208E-01
   1 F= -.17541724E+04 E0= -.17540598E+04  d E =-.225061E+00
the core state eigenenergies are
  97-  1s -27851.2223  2s  -4184.5693  2p  -3760.7299  3s   -795.0807  3p   -655.0556
       3d   -437.6999  4s   -114.7295  4p    -72.5153

       N       E                     dE             d eps       ncg     rms          rms(c)
DAV:  15    -0.197263750328E+04    0.20244E-03   -0.32642E-03 26445   0.352E-01    0.176E-01
DAV:  16    -0.197263757449E+04   -0.71206E-04   -0.75938E-04 20595   0.162E-01
   1 F= -.19726376E+04 E0= -.19725234E+04  d E =-.228448E+00
```

VASP's list of core levels for the supercell without the hole has it at -437.6999 eV, and that run has its Fermi level at 8.6138 eV. So the hole adds (-1972.523) − (-1754.060) + (-437.700) − (8.614) = -664.777 eV to the level's depth.

A hole in In2's 3d shell, on a 4×4×2 mesh. The settings with the hole are below, and then the last cycles without it and with it.

```
ENCUT = 450
LREAL = Auto
NBANDS = 447
ISMEAR = 0
SIGMA = 0.1
NELECT = 779.0
METAGGA = R2SCAN
ICORELEVEL = 2
CLNT = 3
CLN = 3
CLL = 2
CLZ = 1

       N       E                     dE             d eps       ncg     rms          rms(c)
DAV:  25    -0.175415562982E+04    0.14424E-03   -0.41629E-04 16110   0.838E-02    0.562E-01
DAV:  26    -0.175415563977E+04   -0.99579E-05   -0.54894E-05 10395   0.338E-02
   1 F= -.17541556E+04 E0= -.17540429E+04  d E =-.225401E+00
the core state eigenenergies are
  97-  1s -27851.0288  2s  -4184.3657  2p  -3760.5291  3s   -794.8463  3p   -654.8214
       3d   -437.4680  4s   -114.4501  4p    -72.2360

       N       E                     dE             d eps       ncg     rms          rms(c)
DAV:  15    -0.197290489402E+04    0.29856E-03   -0.25836E-03 31080   0.281E-01    0.112E-01
DAV:  16    -0.197290485346E+04    0.40560E-04   -0.46924E-04 14670   0.936E-02
   1 F= -.19729049E+04 E0= -.19727881E+04  d E =-.233423E+00
```

VASP's list of core levels for the supercell without the hole has it at -437.4680 eV, and that run has its Fermi level at 8.6157 eV. So the hole adds (-1972.788) − (-1754.043) + (-437.468) − (8.616) = -664.829 eV to the level's depth.

A site of Si has no hole and is too unlike any that has, so Si's line isn't given.

| Site | Depth (eV) | Hole taken from | What it adds (eV) | Sum (eV) |
| --- | --- | --- | --- | --- |
| In1 | 446.378 | In1 | -664.777 | -218.399 |
| In2 | 446.136 | In2 | -664.829 | -218.693 |
| In3 | 446.088 | In1 | -664.777 | -218.689 |
| In4 | 446.119 | In2 | -664.829 | -218.710 |

### SiNi, a competing phase

Within 0.02 Å its space group is Pnma, and its cell of 8 atoms has these vectors in Å, which fix x, y and z: a₁ = (0.0000, -3.2967, 0.0000); a₂ = (-5.1520, 0.0000, 0.0000); a₃ = (0.0000, 0.0000, -5.5645). Each atom's number in VASP's tables for this cell (a supercell has its own), its site and its fractional coordinates are:

```
  1 Si1   0.75000 0.17889 0.41847
  2 Si1   0.25000 0.82111 0.58153
  3 Si1   0.75000 0.67889 0.08153
  4 Si1   0.25000 0.32111 0.91847
  5 Ni1   0.25000 0.49263 0.31223
  6 Ni1   0.75000 0.50737 0.68777
  7 Ni1   0.25000 0.99263 0.18777
  8 Ni1   0.75000 0.00737 0.81223
```

(This table is printed above, under “Field gradients at the nuclei of In2Ni3Si3, polymorph S1”.)

The ground state in r²SCAN, on a 10×7×6 mesh, where the Fermi level is at 9.6930 eV. Its core levels, by atom, are:

```
       N       E                     dE             d eps       ncg     rms          rms(c)
DAV:  10    -0.903213268819E+02   -0.33576E-06   -0.10558E-05 12400   0.632E-02
   1 F= -.90321327E+02 E0= -.90317911E+02  d E =-.683212E-02

the core state eigenenergies are
   1-  1s  -1797.9966  2s   -132.8225  2p    -88.4649
   2-  1s  -1797.9966  2s   -132.8225  2p    -88.4649
   3-  1s  -1797.9966  2s   -132.8225  2p    -88.4649
   4-  1s  -1797.9966  2s   -132.8225  2p    -88.4649
   5-  1s  -8254.1421  2s   -984.0712  2p   -848.0285
   6-  1s  -8254.1421  2s   -984.0712  2p   -848.0285
   7-  1s  -8254.1421  2s   -984.0712  2p   -848.0285
   8-  1s  -8254.1421  2s   -984.0712  2p   -848.0285
```

The ground state in LAK, on a 10×7×6 mesh, where the Fermi level is at 9.9005 eV. Its core levels, by atom, are:

```
       N       E                     dE             d eps       ncg     rms          rms(c)
DAV:  11     0.119355683559E+02    0.17513E-06   -0.14101E-06  8480   0.400E-02
   1 F= 0.11935568E+02 E0= 0.11938957E+02  d E =-.677827E-02

the core state eigenenergies are
   1-  1s  -1800.7658  2s   -134.7833  2p    -90.0666
   2-  1s  -1800.7658  2s   -134.7833  2p    -90.0666
   3-  1s  -1800.7658  2s   -134.7833  2p    -90.0666
   4-  1s  -1800.7658  2s   -134.7833  2p    -90.0666
   5-  1s  -8265.1351  2s   -989.1101  2p   -853.7833
   6-  1s  -8265.1351  2s   -989.1101  2p   -853.7833
   7-  1s  -8265.1351  2s   -989.1101  2p   -853.7833
   8-  1s  -8265.1351  2s   -989.1101  2p   -853.7833
```

A level's depth is the Fermi level less its own energy:

| Site | Shell | Depth in r²SCAN (eV) | Depth in LAK (eV) |
| --- | --- | --- | --- |
| Si1 | 2p | 98.158 | 99.967 |
| Ni1 | 2p | 857.721 | 863.684 |

Its holes are made in a supercell of 64 atoms, in which a hole's images lie at least 10.0 Å away. It has no gap, so the electron stays in the cell, at the Fermi level.

A hole in Si1's 2p shell, on a 4×4×4 mesh. The settings with the hole are below, and then the last cycles without it and with it.

```
ENCUT = 450
LREAL = Auto
NBANDS = 253
ISMEAR = 0
SIGMA = 0.1
METAGGA = R2SCAN
ICORELEVEL = 2
CLNT = 1
CLN = 2
CLL = 1
CLZ = 1
NELECT = 449.0

       N       E                     dE             d eps       ncg     rms          rms(c)
DAV:  12    -0.693577082744E+03    0.29059E-03   -0.19835E-03 16888   0.437E-01    0.604E-02
DAV:  13    -0.693577119193E+03   -0.36448E-04   -0.54218E-04 11851   0.124E-01
   1 F= -.69357712E+03 E0= -.69355072E+03  d E =-.528051E-01
the core state eigenenergies are
   1-  1s  -1796.9880  2s   -131.8129  2p    -87.4554

       N       E                     dE             d eps       ncg     rms          rms(c)
DAV:  12    -0.710527409293E+03    0.21390E-04   -0.10378E-03 16208   0.225E-01    0.105E-01
DAV:  13    -0.710527388200E+03    0.21093E-04   -0.19619E-04  8136   0.848E-02
   1 F= -.71052739E+03 E0= -.71049476E+03  d E =-.652472E-01
```

VASP's list of core levels for the supercell without the hole has it at -87.4554 eV, and that run has its Fermi level at 10.7381 eV. So the hole adds (-710.495) − (-693.551) + (-87.455) − (10.738) = -115.138 eV to the level's depth.

A hole in Ni1's 2p shell, on a 4×4×4 mesh. The settings with the hole are below, and then the last cycles without it and with it.

```
ENCUT = 450
LREAL = Auto
NBANDS = 257
ISMEAR = 0
SIGMA = 0.1
NELECT = 457.0
METAGGA = R2SCAN
ICORELEVEL = 2
CLNT = 2
CLN = 2
CLL = 1
CLZ = 1

       N       E                     dE             d eps       ncg     rms          rms(c)
DAV:  18    -0.694459754860E+03   -0.60470E-04   -0.92642E-04 17400   0.138E-01    0.429E-02
DAV:  19    -0.694459747206E+03    0.76537E-05   -0.29603E-05  6832   0.163E-01
   1 F= -.69445975E+03 E0= -.69443332E+03  d E =-.528638E-01
the core state eigenenergies are
  33-  1s  -8253.0668  2s   -983.0206  2p   -846.9737

       N       E                     dE             d eps       ncg     rms          rms(c)
DAV:  16    -0.126002376757E+04    0.28615E-03   -0.15001E-03 18464   0.117E+00    0.156E-01
DAV:  17    -0.126002374828E+04    0.19293E-04   -0.43129E-04  9952   0.134E-01
   1 F= -.12600237E+04 E0= -.12599910E+04  d E =-.655062E-01
```

VASP's list of core levels for the supercell without the hole has it at -846.9737 eV, and that run has its Fermi level at 10.7254 eV. So the hole adds (-1259.991) − (-694.433) + (-846.974) − (10.725) = -1423.257 eV to the level's depth.

| Site | Depth (eV) | Hole taken from | What it adds (eV) | Sum (eV) |
| --- | --- | --- | --- | --- |
| Si1 | 98.158 | Si1 | -115.138 | -16.980 |
| Ni1 | 857.721 | Ni1 | -1423.257 | -565.535 |

### In, a competing phase

Within 0.02 Å its space group is I4/mmm, and its cell of 1 atom has these vectors in Å, which fix x, y and z: a₁ = (0.0000, -3.1118, 0.0000); a₂ = (-3.1118, 0.0000, 0.0000); a₃ = (1.5559, -1.5559, -2.6773). Each atom's number in VASP's tables for this cell (a supercell has its own), its site and its fractional coordinates are:

```
  1 In1   0.00000 0.00000 0.00000
```

| Site | Atoms in the cell | Neighbours (within 1.2 times either atom's nearest, as they are or scaled by covalent radii, with no atom but hydrogen between; a cation among anions lists only those) |
| --- | --- | --- |
| In1 | 1 | 4 In at 3.11 Å; 8 In at 3.47 Å |

The ground state in r²SCAN, on a 12×12×12 mesh, where the Fermi level is at 5.4765 eV. Its core levels, by atom, are:

```
       N       E                     dE             d eps       ncg     rms          rms(c)
DAV:   8    -0.225876937996E+02   -0.12561E-06   -0.25664E-08  4222   0.670E-03
   1 F= -.22587694E+02 E0= -.22586430E+02  d E =-.252703E-02

the core state eigenenergies are
   1-  1s -27854.2230  2s  -4187.5512  2p  -3763.7158  3s   -798.0203  3p   -657.9954
       3d   -440.6428  4s   -117.6096  4p    -75.3952
```

The ground state in LAK, on a 12×12×12 mesh, where the Fermi level is at 5.9003 eV. Its core levels, by atom, are:

```
       N       E                     dE             d eps       ncg     rms          rms(c)
DAV:  11     0.289365950741E+02    0.75346E-07   -0.72571E-08  4220   0.109E-02
   1 F= 0.28936595E+02 E0= 0.28938042E+02  d E =-.289310E-02

the core state eigenenergies are
   1-  1s -27875.6834  2s  -4199.1649  2p  -3776.4140  3s   -802.3756  3p   -662.4195
       3d   -445.4598  4s   -119.2987  4p    -76.9981
```

A level's depth is the Fermi level less its own energy:

| Site | Shell | Depth in r²SCAN (eV) | Depth in LAK (eV) |
| --- | --- | --- | --- |
| In1 | 3d | 446.119 | 451.360 |

Its holes are made in a supercell of 24 atoms, in which a hole's images lie at least 9.3 Å away. It has no gap, so the electron stays in the cell, at the Fermi level.

A hole in In1's 3d shell, on a 5×4×4 mesh. The settings with the hole are below, and then the last cycles without it and with it.

```
ENCUT = 450
LREAL = Auto
NBANDS = 52
ISMEAR = 0
SIGMA = 0.1
NELECT = 83.0
METAGGA = R2SCAN
ICORELEVEL = 2
CLNT = 1
CLN = 3
CLL = 2
CLZ = 1

       N       E                     dE             d eps       ncg     rms          rms(c)
DAV:   6    -0.541846152869E+03   -0.30514E-04   -0.36986E-05  3600   0.407E-02    0.162E-02
DAV:   7    -0.541846156900E+03   -0.40309E-05   -0.10118E-05  3400   0.904E-02
   1 F= -.54184616E+03 E0= -.54181618E+03  d E =-.599621E-01
the core state eigenenergies are
   1-  1s -27854.5664  2s  -4187.8991  2p  -3764.0630  3s   -798.3761  3p   -658.3512
       3d   -440.9979  4s   -117.9759  4p    -75.7622

       N       E                     dE             d eps       ncg     rms          rms(c)
DAV:  11    -0.760652208926E+03    0.40586E-04   -0.49279E-04  6348   0.319E-01    0.514E-02
DAV:  12    -0.760652208991E+03   -0.65179E-07   -0.93951E-05  4836   0.734E-02
   1 F= -.76065221E+03 E0= -.76062788E+03  d E =-.486622E-01
```

VASP's list of core levels for the supercell without the hole has it at -440.9979 eV, and that run has its Fermi level at 5.0200 eV. So the hole adds (-760.628) − (-541.816) + (-440.998) − (5.020) = -664.830 eV to the level's depth.

| Site | Depth (eV) | Hole taken from | What it adds (eV) | Sum (eV) |
| --- | --- | --- | --- | --- |
| In1 | 446.119 | In1 | -664.830 | -218.710 |

### Shifts

The mean of In's sums in In, weighted by atoms, is -218.710 eV. So In1's line lies at -218.399 − (-218.710) = +0.31 eV from it. The column without the hole is the same difference of the depths alone, and the error bar is how much that changes in LAK.

| Element | Reference | Mean of its sums (eV) |
| --- | --- | --- |
| In | In | -218.710 |

| Line | Phase | Site | Atoms | Reference | Shift (eV) | That shell's level, without the hole (eV) | Own hole |
| --- | --- | --- | --- | --- | --- | --- | --- |
| In 3d | S1 | In1 | 2 | In | +0.31 ± 0.07 | +0.26 | yes |
| In 3d | S1 | In2 | 2 | In | +0.02 ± 0.01 | +0.02 | yes |
| In 3d | S1 | In3 | 2 | In | +0.02 ± 0.03 | -0.03 | no |
| In 3d | S1 | In4 | 2 | In | +0.00 ± 0.01 | +0.00 | no |

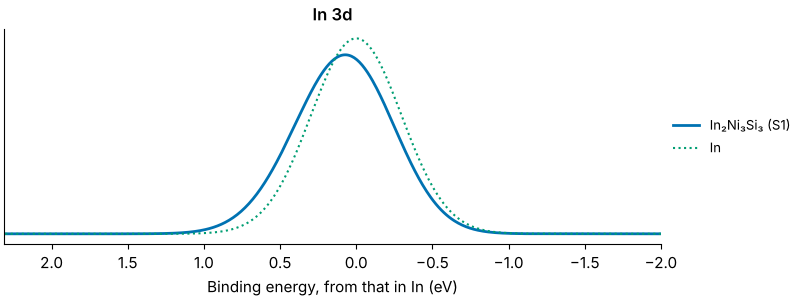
The core-level photoemission lines of In2Ni3Si3 (S1) and of its competing phases, with a core hole, in r²SCAN. Each crystal's energies are counted from its own valence top, or Fermi level if it has no gap, so unless both are metals, an offset between two crystals' lines includes the difference between those zeros. Each panel's zero is the mean line of the phase that its axis names. Lines are drawn 0.7 eV wide, without spin–orbit partners or satellites.

Each is the whole time from the start to the converged result. Like runs can differ several times over from one machine to another.

```
```

## Valence photoemission of In2Ni3Si3, polymorph S1

An X-ray ejects a valence electron from close to a nucleus, where its orbital is much as in the free atom. So the spectrum is the density of filled states, with each element's s, p, d and f parts weighted by that atomic shell's cross-section: I(E) = Σ (σ/s) × D(E), with s the share that is explained below. The weights fall at different rates as the photons harden, so two photon energies tell the orbitals apart.

The states are from r²SCAN, at a cutoff of 500 eV, on the structure that r²SCAN+rVV10 relaxed, and are repeated in LAK, a meta-GGA of another design, for an error bar. Their energies are Kohn–Sham levels, which put localised bands at too small a binding energy. Spin–orbit splitting, satellites, lifetimes and the angle of emission are left out. Spectra are broadened to 0.6 eV at half height.

A cross-section is for a whole electron, while D(E) counts only the part of each state that lies inside the atoms' spheres. So each cross-section is divided by the share of the free atom's orbital that lies inside the same sphere. That is rough where the share is small, as for a cation's empty outer shells.

Nothing bound by more than 34 eV is shown.

Polymorph S1 has the space group P-1 and 32 atoms in its cell. Taken as metals: In2Ni3Si3, SiNi, In.

For reference, SiNi and In are relaxed in the same way and put through the same calculation. They made up the lowest mixture of competing phases at 0 K in the learned potential of the structure search. DFT may favour another mixture, so a sample that split could hold other phases, with other spectra.

The cross-sections are calculated for free atoms in their ground configurations, in the Hartree–Fock–Slater model, without relativity. For each electron of a shell l they are σ = (4π²αω/3)[l R(l − 1)² + (l + 1) R(l + 1)²]/(2l + 1), with R the radial dipole integral to the continuum. Each orbital is given the cross-section of the element's outermost shell of that kind. Where the filled s or p shell beneath is in the valence too, states within 6 eV of that deep band's peak are given the deep shell's cross-section instead. A d or f part with no such shell in the valence is mostly the neighbours' tails, and gets no weight.

| Shell | Level in the free atom (eV) | Barns per electron at 1.5 keV | Barns per electron at 6 keV | Radius set for the sphere (Å) | Share inside it |
| --- | --- | --- | --- | --- | --- |
| Si 3s | -13.6 | 538 | 16.4 | 1.11 | 0.571 |
| Si 3p | -6.5 | 92.5 | 0.771 | 1.11 | 0.358 |
| Ni 4s | -7.9 | 370 | 19.3 | 1.24 | 0.391 |
| Ni 4p | -3.7 | 98.6 | 1.93 | 1.24 | 0.119 |
| Ni 3d | -15.2 | 661 | 2.87 | 1.24 | 0.979 |
| In 5s | -10.2 | 504 | 34.4 | 1.42 | 0.597 |
| In 5p | -4.7 | 265 | 11.4 | 1.42 | 0.294 |
| In 4d | -26.2 | 3090 | 38.9 | 1.42 | 0.992 |

### In2Ni3Si3, polymorph S1

In r²SCAN, on a 10×8×2 mesh, the Fermi level is at 8.3465 eV. The settings and the last cycles are below, and then, as a sample of VASP's projections, those of the highest filled band at the first k-point. The atoms are 12 Si, 12 Ni, 8 In, in that order.

```
ENCUT = 500
ISMEAR = 0
SIGMA = 0.1
METAGGA = R2SCAN
LORBIT = 1
RWIGS = 1.11 1.24 1.42

       N       E                     dE             d eps       ncg     rms          rms(c)
DAV:  36    -0.449456296275E+03   -0.36916E-04   -0.66427E-04 47528   0.381E-01    0.117E-01
DAV:  37    -0.449456291791E+03    0.44836E-05   -0.66843E-05 27376   0.209E-01
   1 F= -.44945629E+03 E0= -.44942972E+03  d E =-.531529E-01

band   181 # energy    7.97657440 # occ.  1.99999983
ion      s     py     pz     px    dxy    dyz    dz2    dxz  x2-y2  fy3x2   fxyz   fyz2    fz3   fxz2   fzx2    fx3    tot
    1  0.003  0.000  0.000  0.000  0.000  0.000  0.001  0.000  0.000  0.000  0.000  0.000  0.000  0.000  0.000  0.000  0.004
    2  0.003  0.000  0.000  0.000  0.000  0.000  0.001  0.000  0.000  0.000  0.000  0.000  0.000  0.000  0.000  0.000  0.004
    3  0.001  0.001  0.008  0.000  0.000  0.000  0.000  0.000  0.000  0.000  0.000  0.000  0.000  0.000  0.000  0.000  0.011
    4  0.001  0.001  0.008  0.000  0.000  0.000  0.000  0.000  0.000  0.000  0.000  0.000  0.000  0.000  0.000  0.000  0.011
    5  0.003  0.000  0.019  0.000  0.000  0.000  0.001  0.000  0.000  0.000  0.000  0.000  0.000  0.000  0.000  0.000  0.024
    6  0.003  0.000  0.019  0.000  0.000  0.000  0.001  0.000  0.000  0.000  0.000  0.000  0.000  0.000  0.000  0.000  0.024
    7  0.001  0.001  0.000  0.000  0.000  0.000  0.000  0.000  0.000  0.000  0.000  0.000  0.000  0.000  0.000  0.000  0.003
    8  0.001  0.001  0.000  0.000  0.000  0.000  0.000  0.000  0.000  0.000  0.000  0.000  0.000  0.000  0.000  0.000  0.003
    9  0.002  0.001  0.004  0.000  0.000  0.000  0.000  0.000  0.000  0.000  0.000  0.000  0.000  0.000  0.000  0.000  0.007
   10  0.002  0.001  0.004  0.000  0.000  0.000  0.000  0.000  0.000  0.000  0.000  0.000  0.000  0.000  0.000  0.000  0.007
   11  0.004  0.002  0.000  0.000  0.000  0.000  0.000  0.000  0.000  0.000  0.000  0.000  0.000  0.000  0.000  0.000  0.006
   12  0.004  0.002  0.000  0.000  0.000  0.000  0.000  0.000  0.000  0.000  0.000  0.000  0.000  0.000  0.000  0.000  0.006
   13  0.001  0.000  0.002  0.000  0.000  0.001  0.027  0.000  0.000  0.000  0.000  0.000  0.000  0.000  0.000  0.000  0.031
   14  0.001  0.000  0.002  0.000  0.000  0.001  0.027  0.000  0.000  0.000  0.000  0.000  0.000  0.000  0.000  0.000  0.031
   15  0.000  0.000  0.003  0.000  0.000  0.000  0.002  0.000  0.012  0.000  0.000  0.000  0.000  0.000  0.000  0.000  0.018
   16  0.000  0.000  0.003  0.000  0.000  0.000  0.016  0.000  0.007  0.000  0.000  0.000  0.000  0.000  0.000  0.000  0.027
   17  0.001  0.000  0.001  0.000  0.000  0.032  0.017  0.000  0.012  0.000  0.000  0.000  0.000  0.000  0.000  0.000  0.065
   18  0.001  0.000  0.001  0.000  0.000  0.032  0.017  0.000  0.012  0.000  0.000  0.000  0.000  0.000  0.000  0.000  0.065
   19  0.002  0.001  0.002  0.000  0.000  0.003  0.007  0.000  0.008  0.000  0.000  0.000  0.000  0.000  0.000  0.000  0.023
   20  0.002  0.001  0.002  0.000  0.000  0.003  0.007  0.000  0.008  0.000  0.000  0.000  0.000  0.000  0.000  0.000  0.023
   21  0.000  0.000  0.003  0.000  0.000  0.000  0.002  0.000  0.012  0.000  0.000  0.000  0.000  0.000  0.000  0.000  0.018
   22  0.000  0.000  0.003  0.000  0.000  0.000  0.016  0.000  0.007  0.000  0.000  0.000  0.000  0.000  0.000  0.000  0.027
   23  0.005  0.001  0.000  0.000  0.000  0.001  0.039  0.000  0.000  0.000  0.000  0.000  0.000  0.000  0.000  0.000  0.046
   24  0.005  0.001  0.000  0.000  0.000  0.001  0.039  0.000  0.000  0.000  0.000  0.000  0.000  0.000  0.000  0.000  0.046
   25  0.016  0.001  0.004  0.000  0.000  0.001  0.003  0.000  0.000  0.000  0.000  0.001  0.000  0.000  0.000  0.000  0.026
   26  0.016  0.001  0.004  0.000  0.000  0.001  0.003  0.000  0.000  0.000  0.000  0.001  0.000  0.000  0.000  0.000  0.026
   27  0.002  0.000  0.007  0.000  0.000  0.002  0.002  0.000  0.000  0.000  0.000  0.000  0.000  0.000  0.000  0.000  0.013
   28  0.002  0.000  0.007  0.000  0.000  0.002  0.002  0.000  0.000  0.000  0.000  0.000  0.000  0.000  0.000  0.000  0.013
   29  0.030  0.000  0.005  0.000  0.000  0.000  0.001  0.000  0.000  0.000  0.000  0.000  0.000  0.000  0.000  0.000  0.036
   30  0.007  0.000  0.011  0.000  0.000  0.000  0.002  0.000  0.000  0.000  0.000  0.000  0.000  0.000  0.000  0.000  0.021
   31  0.030  0.000  0.005  0.000  0.000  0.000  0.001  0.000  0.000  0.000  0.000  0.000  0.000  0.000  0.000  0.000  0.036
   32  0.007  0.000  0.011  0.000  0.000  0.000  0.002  0.000  0.000  0.000  0.000  0.000  0.000  0.000  0.000  0.000  0.021
tot    0.156  0.018  0.139  0.000  0.000  0.084  0.238  0.000  0.079  0.001  0.000  0.002  0.001  0.000  0.001  0.000  0.718
```

In LAK, on a 10×8×2 mesh, the Fermi level is at 8.6296 eV. The settings and the last cycles are below, and then, as a sample of VASP's projections, those of the highest filled band at the first k-point. The atoms are 12 Si, 12 Ni, 8 In, in that order.

```
ENCUT = 500
ISMEAR = 0
SIGMA = 0.1
METAGGA = LAK
LORBIT = 1
RWIGS = 1.11 1.24 1.42

       N       E                     dE             d eps       ncg     rms          rms(c)
DAV:  60     0.269624814171E+03    0.83726E-04   -0.31555E-05 22888   0.148E-01    0.503E-01
DAV:  61     0.269624792767E+03   -0.21404E-04   -0.18105E-05 22360   0.103E-01
   1 F= 0.26962479E+03 E0= 0.26965099E+03  d E =-.523874E-01

band   182 # energy    8.61428473 # occ.  1.17135530
ion      s     py     pz     px    dxy    dyz    dz2    dxz  x2-y2  fy3x2   fxyz   fyz2    fz3   fxz2   fzx2    fx3    tot
    1  0.001  0.001  0.003  0.000  0.000  0.000  0.000  0.000  0.000  0.000  0.000  0.000  0.000  0.000  0.000  0.000  0.005
    2  0.001  0.001  0.003  0.000  0.000  0.000  0.000  0.000  0.000  0.000  0.000  0.000  0.000  0.000  0.000  0.000  0.005
    3  0.001  0.000  0.003  0.000  0.000  0.000  0.000  0.000  0.000  0.000  0.000  0.000  0.000  0.000  0.000  0.000  0.004
    4  0.001  0.000  0.003  0.000  0.000  0.000  0.000  0.000  0.000  0.000  0.000  0.000  0.000  0.000  0.000  0.000  0.004
    5  0.003  0.000  0.000  0.000  0.000  0.000  0.001  0.000  0.000  0.000  0.000  0.000  0.000  0.000  0.000  0.000  0.004
    6  0.003  0.000  0.000  0.000  0.000  0.000  0.001  0.000  0.000  0.000  0.000  0.000  0.000  0.000  0.000  0.000  0.004
    7  0.002  0.000  0.004  0.000  0.000  0.000  0.001  0.000  0.000  0.000  0.000  0.000  0.000  0.000  0.000  0.000  0.007
    8  0.002  0.000  0.004  0.000  0.000  0.000  0.001  0.000  0.000  0.000  0.000  0.000  0.000  0.000  0.000  0.000  0.007
    9  0.003  0.000  0.007  0.000  0.000  0.000  0.001  0.000  0.000  0.000  0.000  0.000  0.000  0.000  0.000  0.000  0.012
   10  0.003  0.000  0.007  0.000  0.000  0.000  0.001  0.000  0.000  0.000  0.000  0.000  0.000  0.000  0.000  0.000  0.012
   11  0.005  0.000  0.018  0.000  0.000  0.000  0.000  0.000  0.000  0.000  0.000  0.000  0.000  0.000  0.000  0.000  0.023
   12  0.005  0.000  0.018  0.000  0.000  0.000  0.000  0.000  0.000  0.000  0.000  0.000  0.000  0.000  0.000  0.000  0.023
   13  0.000  0.000  0.001  0.000  0.000  0.002  0.001  0.000  0.000  0.000  0.000  0.000  0.000  0.000  0.000  0.000  0.005
   14  0.000  0.000  0.001  0.000  0.000  0.002  0.001  0.000  0.000  0.000  0.000  0.000  0.000  0.000  0.000  0.000  0.005
   15  0.002  0.000  0.002  0.000  0.000  0.000  0.010  0.000  0.007  0.000  0.000  0.000  0.000  0.000  0.000  0.000  0.022
   16  0.001  0.000  0.003  0.000  0.000  0.001  0.029  0.000  0.000  0.000  0.000  0.000  0.000  0.000  0.000  0.000  0.035
   17  0.002  0.000  0.000  0.000  0.000  0.000  0.021  0.000  0.001  0.000  0.000  0.000  0.000  0.000  0.000  0.000  0.023
   18  0.002  0.000  0.000  0.000  0.000  0.000  0.021  0.000  0.001  0.000  0.000  0.000  0.000  0.000  0.000  0.000  0.023
   19  0.001  0.000  0.001  0.000  0.000  0.003  0.053  0.000  0.001  0.000  0.000  0.000  0.000  0.000  0.000  0.000  0.059
   20  0.001  0.000  0.001  0.000  0.000  0.003  0.053  0.000  0.001  0.000  0.000  0.000  0.000  0.000  0.000  0.000  0.059
   21  0.002  0.000  0.002  0.000  0.000  0.000  0.010  0.000  0.007  0.000  0.000  0.000  0.000  0.000  0.000  0.000  0.022
   22  0.001  0.000  0.003  0.000  0.000  0.001  0.029  0.000  0.000  0.000  0.000  0.000  0.000  0.000  0.000  0.000  0.035
   23  0.001  0.000  0.007  0.000  0.000  0.019  0.015  0.000  0.011  0.000  0.000  0.000  0.000  0.000  0.000  0.000  0.054
   24  0.001  0.000  0.007  0.000  0.000  0.019  0.015  0.000  0.011  0.000  0.000  0.000  0.000  0.000  0.000  0.000  0.054
   25  0.003  0.000  0.001  0.000  0.000  0.000  0.001  0.000  0.000  0.000  0.000  0.000  0.000  0.000  0.000  0.000  0.005
   26  0.003  0.000  0.001  0.000  0.000  0.000  0.001  0.000  0.000  0.000  0.000  0.000  0.000  0.000  0.000  0.000  0.005
   27  0.001  0.000  0.021  0.000  0.000  0.000  0.002  0.000  0.000  0.000  0.000  0.000  0.000  0.000  0.000  0.000  0.025
   28  0.001  0.000  0.021  0.000  0.000  0.000  0.002  0.000  0.000  0.000  0.000  0.000  0.000  0.000  0.000  0.000  0.025
   29  0.012  0.006  0.008  0.000  0.000  0.001  0.002  0.000  0.000  0.000  0.000  0.000  0.000  0.000  0.000  0.000  0.030
   30  0.003  0.006  0.008  0.000  0.000  0.001  0.004  0.000  0.000  0.000  0.000  0.000  0.000  0.000  0.000  0.000  0.022
   31  0.012  0.006  0.008  0.000  0.000  0.001  0.002  0.000  0.000  0.000  0.000  0.000  0.000  0.000  0.000  0.000  0.030
   32  0.003  0.006  0.008  0.000  0.000  0.001  0.004  0.000  0.000  0.000  0.000  0.000  0.000  0.000  0.000  0.000  0.022
tot    0.082  0.029  0.173  0.001  0.000  0.057  0.282  0.001  0.040  0.001  0.000  0.001  0.002  0.000  0.001  0.000  0.668
```

The filled states of r²SCAN, per eV and atom, summed from VASP's projections with a Gaussian of standard deviation 0.15 eV, and the two spectra in barns per eV and atom, are below. Rows with next to no filled states are left out.

| Binding energy (eV) | Si s | Si p | Si d | Ni s | Ni p | Ni d | In s | In p | In d | At 1.5 keV | At 6 keV |
| --- | --- | --- | --- | --- | --- | --- | --- | --- | --- | --- | --- |
| -0.4 | 0.000 | 0.000 | 0.000 | 0.000 | 0.000 | 0.001 | 0.000 | 0.000 | 0.000 | 10.7 | 0.187 |
| -0.2 | 0.001 | 0.003 | 0.000 | 0.000 | 0.002 | 0.015 | 0.001 | 0.003 | 0.001 | 37.4 | 0.646 |
| 0.0 | 0.003 | 0.012 | 0.002 | 0.002 | 0.008 | 0.066 | 0.007 | 0.011 | 0.002 | 86.8 | 1.45 |
| 0.2 | 0.004 | 0.021 | 0.003 | 0.003 | 0.013 | 0.132 | 0.013 | 0.020 | 0.004 | 147 | 2.32 |
| 0.4 | 0.004 | 0.026 | 0.004 | 0.004 | 0.017 | 0.203 | 0.014 | 0.022 | 0.004 | 200 | 2.97 |
| 0.6 | 0.005 | 0.027 | 0.004 | 0.004 | 0.018 | 0.252 | 0.015 | 0.026 | 0.004 | 237 | 3.37 |
| 0.8 | 0.005 | 0.025 | 0.004 | 0.005 | 0.018 | 0.256 | 0.015 | 0.029 | 0.005 | 262 | 3.59 |
| 1.0 | 0.005 | 0.024 | 0.005 | 0.005 | 0.018 | 0.294 | 0.015 | 0.028 | 0.004 | 291 | 3.73 |
| 1.2 | 0.005 | 0.021 | 0.005 | 0.006 | 0.018 | 0.353 | 0.014 | 0.027 | 0.004 | 347 | 3.92 |
| 1.4 | 0.004 | 0.020 | 0.006 | 0.006 | 0.018 | 0.507 | 0.012 | 0.027 | 0.004 | 442 | 4.27 |
| 1.6 | 0.004 | 0.019 | 0.007 | 0.006 | 0.017 | 0.750 | 0.013 | 0.026 | 0.004 | 559 | 4.73 |
| 1.8 | 0.004 | 0.017 | 0.007 | 0.006 | 0.016 | 0.917 | 0.014 | 0.024 | 0.004 | 651 | 5.08 |
| 2.0 | 0.003 | 0.017 | 0.008 | 0.005 | 0.017 | 0.918 | 0.012 | 0.024 | 0.004 | 707 | 5.27 |
| 2.2 | 0.003 | 0.021 | 0.010 | 0.007 | 0.018 | 0.997 | 0.010 | 0.026 | 0.004 | 759 | 5.52 |
| 2.4 | 0.003 | 0.028 | 0.013 | 0.009 | 0.020 | 1.147 | 0.010 | 0.028 | 0.004 | 796 | 5.76 |
| 2.6 | 0.003 | 0.034 | 0.013 | 0.009 | 0.021 | 1.070 | 0.009 | 0.030 | 0.004 | 773 | 5.7 |
| 2.8 | 0.003 | 0.035 | 0.011 | 0.007 | 0.020 | 0.893 | 0.008 | 0.032 | 0.003 | 705 | 5.41 |
| 3.0 | 0.003 | 0.035 | 0.011 | 0.006 | 0.022 | 0.809 | 0.009 | 0.032 | 0.003 | 647 | 5.13 |
| 3.2 | 0.004 | 0.036 | 0.010 | 0.006 | 0.026 | 0.774 | 0.009 | 0.027 | 0.003 | 618 | 4.98 |
| 3.4 | 0.004 | 0.041 | 0.010 | 0.006 | 0.031 | 0.805 | 0.011 | 0.024 | 0.003 | 591 | 4.87 |
| 3.6 | 0.004 | 0.046 | 0.009 | 0.007 | 0.029 | 0.691 | 0.014 | 0.021 | 0.003 | 529 | 4.63 |
| 3.8 | 0.004 | 0.050 | 0.008 | 0.008 | 0.025 | 0.495 | 0.016 | 0.016 | 0.002 | 447 | 4.3 |
| 4.0 | 0.004 | 0.057 | 0.007 | 0.008 | 0.025 | 0.419 | 0.018 | 0.014 | 0.003 | 391 | 4.21 |
| 4.2 | 0.005 | 0.072 | 0.007 | 0.009 | 0.030 | 0.410 | 0.024 | 0.015 | 0.003 | 368 | 4.39 |
| 4.4 | 0.005 | 0.078 | 0.007 | 0.011 | 0.031 | 0.367 | 0.027 | 0.014 | 0.003 | 350 | 4.57 |
| 4.6 | 0.005 | 0.078 | 0.006 | 0.012 | 0.029 | 0.325 | 0.030 | 0.013 | 0.003 | 327 | 4.62 |
| 4.8 | 0.006 | 0.076 | 0.005 | 0.013 | 0.026 | 0.293 | 0.030 | 0.012 | 0.003 | 298 | 4.56 |
| 5.0 | 0.007 | 0.068 | 0.004 | 0.015 | 0.022 | 0.243 | 0.029 | 0.012 | 0.003 | 266 | 4.48 |
| 5.2 | 0.008 | 0.060 | 0.004 | 0.017 | 0.019 | 0.196 | 0.030 | 0.011 | 0.003 | 232 | 4.4 |
| 5.4 | 0.010 | 0.052 | 0.003 | 0.018 | 0.017 | 0.141 | 0.032 | 0.011 | 0.003 | 200 | 4.34 |
| 5.6 | 0.011 | 0.046 | 0.003 | 0.019 | 0.016 | 0.102 | 0.032 | 0.010 | 0.003 | 174 | 4.29 |
| 5.8 | 0.012 | 0.044 | 0.002 | 0.020 | 0.015 | 0.084 | 0.032 | 0.010 | 0.003 | 157 | 4.23 |
| 6.0 | 0.012 | 0.043 | 0.002 | 0.021 | 0.015 | 0.072 | 0.031 | 0.009 | 0.002 | 146 | 4.16 |
| 6.2 | 0.012 | 0.042 | 0.002 | 0.024 | 0.014 | 0.064 | 0.029 | 0.008 | 0.002 | 136 | 4.08 |
| 6.4 | 0.013 | 0.036 | 0.002 | 0.023 | 0.013 | 0.052 | 0.029 | 0.008 | 0.002 | 126 | 4 |
| 6.6 | 0.013 | 0.030 | 0.001 | 0.020 | 0.012 | 0.039 | 0.032 | 0.008 | 0.002 | 116 | 3.92 |
| 6.8 | 0.014 | 0.027 | 0.001 | 0.019 | 0.010 | 0.032 | 0.032 | 0.008 | 0.002 | 107 | 3.78 |
| 7.0 | 0.016 | 0.024 | 0.001 | 0.017 | 0.009 | 0.028 | 0.027 | 0.007 | 0.001 | 100 | 3.61 |
| 7.2 | 0.020 | 0.021 | 0.001 | 0.016 | 0.009 | 0.024 | 0.028 | 0.006 | 0.001 | 95.2 | 3.51 |
| 7.4 | 0.019 | 0.020 | 0.001 | 0.016 | 0.008 | 0.021 | 0.030 | 0.006 | 0.001 | 89.5 | 3.39 |
| 7.6 | 0.015 | 0.016 | 0.001 | 0.014 | 0.007 | 0.016 | 0.028 | 0.005 | 0.001 | 81 | 3.11 |
| 7.8 | 0.017 | 0.011 | 0.001 | 0.011 | 0.006 | 0.013 | 0.021 | 0.004 | 0.001 | 75.4 | 2.8 |
| 8.0 | 0.030 | 0.008 | 0.001 | 0.006 | 0.007 | 0.018 | 0.017 | 0.004 | 0.001 | 78.6 | 2.72 |
| 8.2 | 0.042 | 0.007 | 0.001 | 0.006 | 0.009 | 0.021 | 0.018 | 0.004 | 0.001 | 87.6 | 2.91 |
| 8.4 | 0.046 | 0.008 | 0.001 | 0.007 | 0.009 | 0.020 | 0.018 | 0.004 | 0.001 | 95.6 | 3.16 |
| 8.6 | 0.051 | 0.009 | 0.001 | 0.009 | 0.011 | 0.019 | 0.020 | 0.003 | 0.001 | 98.7 | 3.32 |
| 8.8 | 0.046 | 0.008 | 0.001 | 0.009 | 0.011 | 0.014 | 0.021 | 0.003 | 0.001 | 96.8 | 3.34 |
| 9.0 | 0.045 | 0.008 | 0.001 | 0.008 | 0.010 | 0.012 | 0.021 | 0.003 | 0.001 | 94.4 | 3.29 |
| 9.2 | 0.049 | 0.008 | 0.001 | 0.009 | 0.011 | 0.011 | 0.018 | 0.002 | 0.001 | 94.1 | 3.27 |
| 9.4 | 0.053 | 0.008 | 0.001 | 0.011 | 0.012 | 0.010 | 0.017 | 0.002 | 0.001 | 92.4 | 3.2 |
| 9.6 | 0.046 | 0.007 | 0.001 | 0.012 | 0.010 | 0.008 | 0.014 | 0.002 | 0.001 | 86.2 | 2.97 |
| 9.8 | 0.043 | 0.007 | 0.001 | 0.012 | 0.009 | 0.007 | 0.009 | 0.001 | 0.001 | 77.3 | 2.62 |
| 10.0 | 0.042 | 0.006 | 0.001 | 0.011 | 0.009 | 0.006 | 0.004 | 0.001 | 0.001 | 68.9 | 2.27 |
| 10.2 | 0.036 | 0.005 | 0.000 | 0.010 | 0.007 | 0.004 | 0.003 | 0.001 | 0.001 | 63.3 | 2.06 |
| 10.4 | 0.038 | 0.005 | 0.000 | 0.011 | 0.007 | 0.004 | 0.003 | 0.001 | 0.001 | 61.4 | 2.01 |
| 10.6 | 0.036 | 0.005 | 0.000 | 0.011 | 0.006 | 0.004 | 0.004 | 0.001 | 0.001 | 61.3 | 2.03 |
| 10.8 | 0.037 | 0.005 | 0.000 | 0.012 | 0.006 | 0.003 | 0.004 | 0.001 | 0.001 | 61.7 | 2.08 |
| 11.0 | 0.040 | 0.005 | 0.000 | 0.012 | 0.007 | 0.003 | 0.004 | 0.001 | 0.001 | 61.1 | 2.06 |
| 11.2 | 0.038 | 0.004 | 0.000 | 0.011 | 0.006 | 0.002 | 0.004 | 0.001 | 0.001 | 56 | 1.88 |
| 11.4 | 0.026 | 0.003 | 0.000 | 0.008 | 0.004 | 0.001 | 0.002 | 0.001 | 0.001 | 49.3 | 1.65 |
| 11.6 | 0.028 | 0.003 | 0.000 | 0.010 | 0.004 | 0.001 | 0.001 | 0.001 | 0.001 | 48.3 | 1.63 |
| 11.8 | 0.035 | 0.003 | 0.000 | 0.014 | 0.005 | 0.001 | 0.002 | 0.001 | 0.001 | 50.4 | 1.72 |
| 12.0 | 0.030 | 0.003 | 0.000 | 0.012 | 0.004 | 0.001 | 0.002 | 0.001 | 0.001 | 48.7 | 1.68 |
| 12.2 | 0.026 | 0.002 | 0.000 | 0.011 | 0.003 | 0.001 | 0.002 | 0.001 | 0.001 | 45.5 | 1.6 |
| 12.4 | 0.027 | 0.002 | 0.000 | 0.012 | 0.003 | 0.001 | 0.002 | 0.000 | 0.001 | 44.3 | 1.59 |
| 12.6 | 0.028 | 0.002 | 0.000 | 0.014 | 0.002 | 0.001 | 0.002 | 0.000 | 0.001 | 42 | 1.53 |
| 12.8 | 0.022 | 0.001 | 0.000 | 0.011 | 0.002 | 0.000 | 0.002 | 0.000 | 0.001 | 35.6 | 1.3 |
| 13.0 | 0.014 | 0.001 | 0.000 | 0.008 | 0.001 | 0.000 | 0.001 | 0.000 | 0.000 | 28.2 | 1.04 |
| 13.2 | 0.015 | 0.001 | 0.000 | 0.008 | 0.001 | 0.000 | 0.001 | 0.000 | 0.000 | 23.3 | 0.868 |
| 13.4 | 0.012 | 0.000 | 0.000 | 0.007 | 0.000 | 0.000 | 0.001 | 0.000 | 0.000 | 18.9 | 0.711 |
| 13.6 | 0.009 | 0.000 | 0.000 | 0.005 | 0.000 | 0.000 | 0.000 | 0.000 | 0.000 | 12.9 | 0.488 |
| 13.8 | 0.002 | 0.000 | 0.000 | 0.001 | 0.000 | 0.000 | 0.000 | 0.000 | 0.000 | 6.46 | 0.243 |
| 14.4 | 0.000 | 0.000 | 0.000 | 0.000 | 0.000 | 0.000 | 0.000 | 0.000 | 0.002 | 243 | 3.07 |
| 14.6 | 0.000 | 0.000 | 0.000 | 0.000 | 0.000 | 0.000 | 0.000 | 0.000 | 0.085 | 1130 | 14.2 |
| 14.8 | 0.000 | 0.000 | 0.000 | 0.000 | 0.000 | 0.000 | 0.000 | 0.000 | 0.744 | 3280 | 41.3 |
| 15.0 | 0.000 | 0.000 | 0.000 | 0.000 | 0.000 | 0.000 | 0.001 | 0.001 | 2.225 | 6270 | 79.1 |
| 15.2 | 0.001 | 0.000 | 0.000 | 0.001 | 0.000 | 0.000 | 0.002 | 0.001 | 3.210 | 8360 | 105 |
| 15.4 | 0.002 | 0.000 | 0.000 | 0.001 | 0.001 | 0.001 | 0.002 | 0.001 | 3.082 | 8090 | 102 |
| 15.6 | 0.002 | 0.000 | 0.000 | 0.001 | 0.001 | 0.001 | 0.001 | 0.001 | 1.870 | 5750 | 72.6 |
| 15.8 | 0.001 | 0.000 | 0.000 | 0.000 | 0.000 | 0.000 | 0.000 | 0.000 | 0.687 | 2970 | 37.5 |
| 16.0 | 0.000 | 0.000 | 0.000 | 0.000 | 0.000 | 0.000 | 0.000 | 0.000 | 0.143 | 1100 | 13.8 |
| 16.2 | 0.000 | 0.000 | 0.000 | 0.000 | 0.000 | 0.000 | 0.000 | 0.000 | 0.010 | 280 | 3.54 |

The peaks at 1.5 keV are below. A peak's place in LAK is the energy that has the same share of the electrons above it.

| Phase | Binding energy (eV) | In LAK (eV) | Height (b/eV per atom) | Made of |
| --- | --- | --- | --- | --- |
| S1 | 2.4 ± <0.1 | 2.4 | 796 | Ni d 90% |
| S1 | 15.3 ± 0.3 | 15.6 | 8550 | In d 100% |

### SiNi, a competing phase

In r²SCAN, on a 11×7×7 mesh, the Fermi level is at 10.0350 eV. The settings and the last cycles are below, and then, as a sample of VASP's projections, those of the highest filled band at the first k-point. The atoms are 4 Si, 4 Ni, in that order.

```
ENCUT = 500
ISMEAR = 0
SIGMA = 0.1
METAGGA = R2SCAN
LORBIT = 1
RWIGS = 1.11 1.24

       N       E                     dE             d eps       ncg     rms          rms(c)
DAV:   8    -0.903064176095E+02    0.15273E-04   -0.18666E-05  8472   0.196E-01    0.677E-03
DAV:   9    -0.903064194466E+02   -0.18371E-05   -0.71100E-06  8352   0.105E-01
   1 F= -.90306419E+02 E0= -.90301020E+02  d E =-.107982E-01

band    44 # energy    8.95802557 # occ.  2.00000000
ion      s     py     pz     px    dxy    dyz    dz2    dxz  x2-y2  fy3x2   fxyz   fyz2    fz3   fxz2   fzx2    fx3    tot
    1  0.000  0.076  0.000  0.000  0.000  0.000  0.000  0.000  0.000  0.001  0.000  0.000  0.000  0.000  0.000  0.000  0.077
    2  0.000  0.076  0.000  0.000  0.000  0.000  0.000  0.000  0.000  0.001  0.000  0.000  0.000  0.000  0.000  0.000  0.077
    3  0.000  0.076  0.000  0.000  0.000  0.000  0.000  0.000  0.000  0.001  0.000  0.000  0.000  0.000  0.000  0.000  0.077
    4  0.000  0.076  0.000  0.000  0.000  0.000  0.000  0.000  0.000  0.001  0.000  0.000  0.000  0.000  0.000  0.000  0.077
    5  0.000  0.041  0.000  0.000  0.000  0.017  0.000  0.000  0.000  0.002  0.000  0.001  0.000  0.000  0.000  0.000  0.062
    6  0.000  0.041  0.000  0.000  0.000  0.017  0.000  0.000  0.000  0.002  0.000  0.001  0.000  0.000  0.000  0.000  0.062
    7  0.000  0.041  0.000  0.000  0.000  0.017  0.000  0.000  0.000  0.002  0.000  0.001  0.000  0.000  0.000  0.000  0.062
    8  0.000  0.041  0.000  0.000  0.000  0.017  0.000  0.000  0.000  0.002  0.000  0.001  0.000  0.000  0.000  0.000  0.062
tot    0.000  0.469  0.000  0.000  0.002  0.066  0.000  0.000  0.000  0.010  0.001  0.006  0.000  0.000  0.000  0.000  0.554
```

In LAK, on a 11×7×7 mesh, the Fermi level is at 10.2280 eV. The settings and the last cycles are below, and then, as a sample of VASP's projections, those of the highest filled band at the first k-point. The atoms are 4 Si, 4 Ni, in that order.

```
ENCUT = 500
ISMEAR = 0
SIGMA = 0.1
METAGGA = LAK
LORBIT = 1
RWIGS = 1.11 1.24

       N       E                     dE             d eps       ncg     rms          rms(c)
DAV:   9     0.119790271523E+02    0.25724E-04   -0.65730E-06  8256   0.112E-01    0.207E-03
DAV:  10     0.119790219592E+02   -0.51931E-05   -0.43693E-06  7944   0.717E-02
   1 F= 0.11979022E+02 E0= 0.11984618E+02  d E =-.111913E-01

band    44 # energy    9.09380840 # occ.  2.00000000
ion      s     py     pz     px    dxy    dyz    dz2    dxz  x2-y2  fy3x2   fxyz   fyz2    fz3   fxz2   fzx2    fx3    tot
    1  0.000  0.075  0.000  0.000  0.000  0.000  0.000  0.000  0.000  0.001  0.000  0.000  0.000  0.000  0.000  0.000  0.076
    2  0.000  0.075  0.000  0.000  0.000  0.000  0.000  0.000  0.000  0.001  0.000  0.000  0.000  0.000  0.000  0.000  0.076
    3  0.000  0.075  0.000  0.000  0.000  0.000  0.000  0.000  0.000  0.001  0.000  0.000  0.000  0.000  0.000  0.000  0.076
    4  0.000  0.075  0.000  0.000  0.000  0.000  0.000  0.000  0.000  0.001  0.000  0.000  0.000  0.000  0.000  0.000  0.076
    5  0.000  0.040  0.000  0.000  0.000  0.019  0.000  0.000  0.000  0.002  0.000  0.001  0.000  0.000  0.000  0.000  0.063
    6  0.000  0.040  0.000  0.000  0.000  0.019  0.000  0.000  0.000  0.002  0.000  0.001  0.000  0.000  0.000  0.000  0.063
    7  0.000  0.040  0.000  0.000  0.000  0.019  0.000  0.000  0.000  0.002  0.000  0.001  0.000  0.000  0.000  0.000  0.063
    8  0.000  0.040  0.000  0.000  0.000  0.019  0.000  0.000  0.000  0.002  0.000  0.001  0.000  0.000  0.000  0.000  0.063
tot    0.000  0.459  0.000  0.000  0.001  0.075  0.000  0.000  0.000  0.011  0.001  0.006  0.000  0.000  0.000  0.000  0.553
```

The filled states of r²SCAN, per eV and atom, summed from VASP's projections with a Gaussian of standard deviation 0.15 eV, and the two spectra in barns per eV and atom, are below. Rows with next to no filled states are left out.

| Binding energy (eV) | Si s | Si p | Si d | Ni s | Ni p | Ni d | At 1.5 keV | At 6 keV |
| --- | --- | --- | --- | --- | --- | --- | --- | --- |
| -0.4 | 0.000 | 0.000 | 0.000 | 0.000 | 0.000 | 0.001 | 8.23 | 0.0769 |
| -0.2 | 0.001 | 0.003 | 0.000 | 0.000 | 0.002 | 0.016 | 27.5 | 0.255 |
| 0.0 | 0.005 | 0.011 | 0.002 | 0.002 | 0.008 | 0.068 | 60.2 | 0.553 |
| 0.2 | 0.007 | 0.018 | 0.002 | 0.003 | 0.012 | 0.112 | 96 | 0.871 |
| 0.4 | 0.007 | 0.023 | 0.003 | 0.005 | 0.015 | 0.152 | 125 | 1.11 |
| 0.6 | 0.007 | 0.024 | 0.003 | 0.005 | 0.016 | 0.176 | 140 | 1.21 |
| 0.8 | 0.005 | 0.020 | 0.002 | 0.005 | 0.014 | 0.170 | 146 | 1.22 |
| 1.0 | 0.004 | 0.021 | 0.002 | 0.005 | 0.016 | 0.170 | 164 | 1.36 |
| 1.2 | 0.006 | 0.033 | 0.005 | 0.005 | 0.030 | 0.213 | 217 | 1.77 |
| 1.4 | 0.008 | 0.048 | 0.007 | 0.007 | 0.046 | 0.353 | 309 | 2.38 |
| 1.6 | 0.009 | 0.049 | 0.009 | 0.008 | 0.048 | 0.512 | 431 | 3 |
| 1.8 | 0.008 | 0.039 | 0.009 | 0.008 | 0.039 | 0.729 | 590 | 3.65 |
| 2.0 | 0.006 | 0.029 | 0.011 | 0.009 | 0.029 | 1.079 | 789 | 4.43 |
| 2.2 | 0.005 | 0.028 | 0.015 | 0.011 | 0.025 | 1.540 | 957 | 5.08 |
| 2.4 | 0.003 | 0.029 | 0.016 | 0.009 | 0.024 | 1.507 | 1000 | 5.21 |
| 2.6 | 0.003 | 0.037 | 0.017 | 0.007 | 0.028 | 1.308 | 955 | 4.97 |
| 2.8 | 0.003 | 0.049 | 0.016 | 0.005 | 0.035 | 1.220 | 923 | 4.88 |
| 3.0 | 0.004 | 0.060 | 0.018 | 0.007 | 0.040 | 1.300 | 944 | 5.1 |
| 3.2 | 0.005 | 0.071 | 0.021 | 0.009 | 0.047 | 1.390 | 976 | 5.37 |
| 3.4 | 0.006 | 0.083 | 0.021 | 0.009 | 0.052 | 1.372 | 968 | 5.42 |
| 3.6 | 0.006 | 0.087 | 0.017 | 0.008 | 0.047 | 1.226 | 921 | 5.26 |
| 3.8 | 0.006 | 0.094 | 0.017 | 0.010 | 0.045 | 1.186 | 858 | 5.07 |
| 4.0 | 0.007 | 0.102 | 0.017 | 0.015 | 0.042 | 1.076 | 764 | 4.82 |
| 4.2 | 0.007 | 0.104 | 0.014 | 0.021 | 0.036 | 0.792 | 626 | 4.38 |
| 4.4 | 0.008 | 0.098 | 0.011 | 0.025 | 0.034 | 0.566 | 477 | 3.79 |
| 4.6 | 0.009 | 0.079 | 0.008 | 0.022 | 0.028 | 0.372 | 348 | 3.17 |
| 4.8 | 0.009 | 0.064 | 0.006 | 0.020 | 0.021 | 0.251 | 260 | 2.71 |
| 5.0 | 0.011 | 0.058 | 0.005 | 0.021 | 0.019 | 0.200 | 218 | 2.59 |
| 5.2 | 0.015 | 0.064 | 0.005 | 0.027 | 0.020 | 0.204 | 205 | 2.69 |
| 5.4 | 0.016 | 0.066 | 0.004 | 0.028 | 0.018 | 0.194 | 194 | 2.74 |
| 5.6 | 0.015 | 0.060 | 0.003 | 0.027 | 0.017 | 0.148 | 175 | 2.67 |
| 5.8 | 0.016 | 0.058 | 0.003 | 0.028 | 0.018 | 0.119 | 158 | 2.64 |
| 6.0 | 0.018 | 0.061 | 0.003 | 0.029 | 0.019 | 0.108 | 150 | 2.69 |
| 6.2 | 0.018 | 0.065 | 0.003 | 0.030 | 0.020 | 0.103 | 145 | 2.73 |
| 6.4 | 0.017 | 0.061 | 0.002 | 0.031 | 0.019 | 0.089 | 137 | 2.73 |
| 6.6 | 0.017 | 0.058 | 0.002 | 0.034 | 0.017 | 0.077 | 124 | 2.64 |
| 6.8 | 0.014 | 0.053 | 0.002 | 0.033 | 0.015 | 0.062 | 103 | 2.31 |
| 7.0 | 0.009 | 0.036 | 0.001 | 0.023 | 0.010 | 0.036 | 72.8 | 1.71 |
| 7.2 | 0.004 | 0.018 | 0.000 | 0.013 | 0.005 | 0.017 | 42.5 | 1.04 |
| 7.4 | 0.002 | 0.005 | 0.000 | 0.004 | 0.002 | 0.004 | 25.5 | 0.627 |
| 7.6 | 0.009 | 0.001 | 0.000 | 0.001 | 0.002 | 0.005 | 33.7 | 0.811 |
| 7.8 | 0.041 | 0.003 | 0.001 | 0.002 | 0.008 | 0.022 | 67.7 | 1.64 |
| 8.0 | 0.078 | 0.006 | 0.001 | 0.007 | 0.016 | 0.039 | 110 | 2.73 |
| 8.2 | 0.097 | 0.009 | 0.002 | 0.012 | 0.020 | 0.044 | 140 | 3.58 |
| 8.4 | 0.099 | 0.011 | 0.002 | 0.016 | 0.021 | 0.041 | 152 | 4.03 |
| 8.6 | 0.099 | 0.013 | 0.002 | 0.020 | 0.022 | 0.036 | 151 | 4.12 |
| 8.8 | 0.089 | 0.013 | 0.002 | 0.022 | 0.020 | 0.030 | 137 | 3.86 |
| 9.0 | 0.065 | 0.012 | 0.001 | 0.020 | 0.015 | 0.019 | 117 | 3.39 |
| 9.2 | 0.059 | 0.012 | 0.001 | 0.021 | 0.013 | 0.016 | 100 | 3 |
| 9.4 | 0.051 | 0.010 | 0.001 | 0.018 | 0.012 | 0.012 | 90.2 | 2.74 |
| 9.6 | 0.052 | 0.010 | 0.001 | 0.018 | 0.012 | 0.010 | 83.8 | 2.58 |
| 9.8 | 0.048 | 0.009 | 0.001 | 0.017 | 0.011 | 0.009 | 77.9 | 2.42 |
| 10.0 | 0.045 | 0.009 | 0.001 | 0.017 | 0.009 | 0.007 | 70.6 | 2.22 |
| 10.2 | 0.036 | 0.007 | 0.000 | 0.013 | 0.007 | 0.005 | 64.3 | 2.03 |
| 10.4 | 0.041 | 0.007 | 0.000 | 0.012 | 0.008 | 0.005 | 62 | 1.94 |
| 10.6 | 0.043 | 0.007 | 0.000 | 0.012 | 0.009 | 0.005 | 60.8 | 1.9 |
| 10.8 | 0.037 | 0.006 | 0.000 | 0.010 | 0.007 | 0.004 | 59.4 | 1.87 |
| 11.0 | 0.041 | 0.006 | 0.000 | 0.012 | 0.008 | 0.004 | 60.2 | 1.92 |
| 11.2 | 0.044 | 0.006 | 0.000 | 0.014 | 0.008 | 0.003 | 61.7 | 1.99 |
| 11.4 | 0.040 | 0.005 | 0.000 | 0.013 | 0.007 | 0.003 | 62.2 | 2.03 |
| 11.6 | 0.043 | 0.005 | 0.000 | 0.015 | 0.007 | 0.002 | 63.5 | 2.11 |
| 11.8 | 0.045 | 0.005 | 0.000 | 0.017 | 0.007 | 0.002 | 64.9 | 2.19 |
| 12.0 | 0.045 | 0.004 | 0.000 | 0.018 | 0.007 | 0.002 | 62.6 | 2.15 |
| 12.2 | 0.036 | 0.003 | 0.000 | 0.015 | 0.005 | 0.001 | 56.2 | 1.96 |
| 12.4 | 0.032 | 0.003 | 0.000 | 0.015 | 0.004 | 0.001 | 49.8 | 1.77 |
| 12.6 | 0.030 | 0.002 | 0.000 | 0.015 | 0.003 | 0.001 | 45.6 | 1.64 |
| 12.8 | 0.028 | 0.002 | 0.000 | 0.014 | 0.002 | 0.000 | 41.8 | 1.53 |
| 13.0 | 0.025 | 0.001 | 0.000 | 0.013 | 0.002 | 0.000 | 36.9 | 1.36 |
| 13.2 | 0.019 | 0.001 | 0.000 | 0.011 | 0.001 | 0.000 | 31.7 | 1.18 |
| 13.4 | 0.019 | 0.001 | 0.000 | 0.011 | 0.001 | 0.000 | 26.7 | 1.01 |
| 13.6 | 0.013 | 0.000 | 0.000 | 0.008 | 0.000 | 0.000 | 20.4 | 0.774 |
| 13.8 | 0.008 | 0.000 | 0.000 | 0.005 | 0.000 | 0.000 | 12.9 | 0.491 |
| 14.0 | 0.003 | 0.000 | 0.000 | 0.002 | 0.000 | 0.000 | 6.15 | 0.236 |

The peaks at 1.5 keV are below. A peak's place in LAK is the energy that has the same share of the electrons above it.

| Phase | Binding energy (eV) | In LAK (eV) | Height (b/eV per atom) | Made of |
| --- | --- | --- | --- | --- |
| SiNi | 2.4 ± <0.1 | 2.4 | 1000 | Ni d 96% |
| SiNi | 8.5 ± 0.1 | 8.6 | 153 | Si s 59%, Ni d 17%, Ni p 11%, Ni s 11% |

### In, a competing phase

In r²SCAN, on a 14×14×14 mesh, the Fermi level is at 5.3876 eV. The settings and the last cycles are below, and then, as a sample of VASP's projections, those of the highest filled band at the first k-point. The atoms are 1 In, in that order.

```
ENCUT = 500
ISMEAR = 0
SIGMA = 0.1
METAGGA = R2SCAN
LORBIT = 1
RWIGS = 1.42

       N       E                     dE             d eps       ncg     rms          rms(c)
DAV:   5    -0.225842210618E+02   -0.19487E-04   -0.46522E-05 11680   0.134E-01    0.600E-03
DAV:   6    -0.225842218819E+02   -0.82009E-06   -0.45633E-06  8958   0.289E-02
   1 F= -.22584222E+02 E0= -.22583050E+02  d E =-.234465E-02

band     6 # energy   -4.66866386 # occ.  2.00000000
ion      s     py     pz     px    dxy    dyz    dz2    dxz  x2-y2  fy3x2   fxyz   fyz2    fz3   fxz2   fzx2    fx3    tot
    1  0.445  0.000  0.000  0.000  0.000  0.000  0.000  0.000  0.000  0.000  0.000  0.000  0.000  0.000  0.000  0.000  0.445
```

In LAK, on a 14×14×14 mesh, the Fermi level is at 5.8150 eV. The settings and the last cycles are below, and then, as a sample of VASP's projections, those of the highest filled band at the first k-point. The atoms are 1 In, in that order.

```
ENCUT = 500
ISMEAR = 0
SIGMA = 0.1
METAGGA = LAK
LORBIT = 1
RWIGS = 1.42

       N       E                     dE             d eps       ncg     rms          rms(c)
DAV:  10     0.289401064604E+02    0.18673E-05   -0.28041E-07  6152   0.148E-02    0.986E-04
DAV:  11     0.289401059566E+02   -0.50375E-06   -0.15425E-07  5918   0.206E-02
   1 F= 0.28940106E+02 E0= 0.28941251E+02  d E =-.229083E-02

band     6 # energy   -4.33043740 # occ.  2.00000000
ion      s     py     pz     px    dxy    dyz    dz2    dxz  x2-y2  fy3x2   fxyz   fyz2    fz3   fxz2   fzx2    fx3    tot
    1  0.437  0.000  0.000  0.000  0.000  0.000  0.001  0.000  0.000  0.000  0.000  0.000  0.000  0.000  0.000  0.000  0.438
```

The filled states of r²SCAN, per eV and atom, summed from VASP's projections with a Gaussian of standard deviation 0.15 eV, and the two spectra in barns per eV and atom, are below. Rows with next to no filled states are left out.

| Binding energy (eV) | In s | In p | In d | At 1.5 keV | At 6 keV |
| --- | --- | --- | --- | --- | --- |
| -0.4 | 0.001 | 0.001 | 0.000 | 13.7 | 0.591 |
| -0.2 | 0.007 | 0.014 | 0.002 | 47.4 | 2.04 |
| 0.0 | 0.031 | 0.061 | 0.007 | 108 | 4.64 |
| 0.2 | 0.058 | 0.117 | 0.013 | 173 | 7.46 |
| 0.4 | 0.073 | 0.132 | 0.016 | 215 | 9.32 |
| 0.6 | 0.080 | 0.141 | 0.017 | 224 | 9.76 |
| 0.8 | 0.066 | 0.126 | 0.013 | 205 | 8.94 |
| 1.0 | 0.050 | 0.093 | 0.009 | 180 | 7.89 |
| 1.2 | 0.053 | 0.099 | 0.010 | 178 | 7.75 |
| 1.4 | 0.056 | 0.128 | 0.013 | 189 | 8.24 |
| 1.6 | 0.061 | 0.123 | 0.012 | 192 | 8.47 |
| 1.8 | 0.068 | 0.104 | 0.011 | 180 | 8.16 |
| 2.0 | 0.068 | 0.082 | 0.008 | 162 | 7.58 |
| 2.2 | 0.064 | 0.072 | 0.007 | 151 | 7.22 |
| 2.4 | 0.070 | 0.082 | 0.007 | 149 | 7.26 |
| 2.6 | 0.067 | 0.068 | 0.006 | 154 | 7.76 |
| 2.8 | 0.117 | 0.060 | 0.007 | 165 | 8.64 |
| 3.0 | 0.128 | 0.058 | 0.007 | 167 | 8.92 |
| 3.2 | 0.095 | 0.050 | 0.006 | 158 | 8.48 |
| 3.4 | 0.107 | 0.038 | 0.007 | 157 | 8.54 |
| 3.6 | 0.133 | 0.031 | 0.009 | 175 | 9.59 |
| 3.8 | 0.171 | 0.036 | 0.011 | 198 | 10.9 |
| 4.0 | 0.173 | 0.038 | 0.012 | 207 | 11.4 |
| 4.2 | 0.161 | 0.038 | 0.011 | 197 | 10.8 |
| 4.4 | 0.135 | 0.034 | 0.010 | 177 | 9.63 |
| 4.6 | 0.111 | 0.030 | 0.008 | 162 | 8.84 |
| 4.8 | 0.125 | 0.036 | 0.008 | 163 | 8.91 |
| 5.0 | 0.131 | 0.039 | 0.008 | 170 | 9.33 |
| 5.2 | 0.146 | 0.044 | 0.009 | 167 | 9.19 |
| 5.4 | 0.112 | 0.033 | 0.006 | 146 | 8.1 |
| 5.6 | 0.083 | 0.024 | 0.005 | 126 | 7.04 |
| 5.8 | 0.098 | 0.028 | 0.005 | 123 | 6.92 |
| 6.0 | 0.105 | 0.029 | 0.005 | 129 | 7.29 |
| 6.2 | 0.112 | 0.030 | 0.005 | 132 | 7.5 |
| 6.4 | 0.111 | 0.029 | 0.005 | 126 | 7.21 |
| 6.6 | 0.092 | 0.023 | 0.004 | 112 | 6.46 |
| 6.8 | 0.075 | 0.017 | 0.003 | 103 | 5.99 |
| 7.0 | 0.097 | 0.021 | 0.003 | 104 | 6.11 |
| 7.2 | 0.097 | 0.020 | 0.003 | 104 | 6.16 |
| 7.4 | 0.085 | 0.016 | 0.002 | 97.6 | 5.85 |
| 7.6 | 0.085 | 0.015 | 0.002 | 91 | 5.51 |
| 7.8 | 0.078 | 0.013 | 0.002 | 85.5 | 5.22 |
| 8.0 | 0.079 | 0.012 | 0.002 | 81.8 | 5.05 |
| 8.2 | 0.081 | 0.011 | 0.001 | 77.9 | 4.86 |
| 8.4 | 0.068 | 0.008 | 0.001 | 72.4 | 4.57 |
| 8.6 | 0.071 | 0.008 | 0.001 | 67.5 | 4.3 |
| 8.8 | 0.066 | 0.006 | 0.001 | 62.2 | 4 |
| 9.0 | 0.058 | 0.005 | 0.000 | 56.3 | 3.66 |
| 9.2 | 0.058 | 0.004 | 0.000 | 50.6 | 3.32 |
| 9.4 | 0.048 | 0.002 | 0.000 | 43.7 | 2.89 |
| 9.6 | 0.042 | 0.001 | 0.000 | 35.2 | 2.35 |
| 9.8 | 0.030 | 0.001 | 0.000 | 25.1 | 1.69 |
| 10.0 | 0.014 | 0.000 | 0.000 | 14.2 | 0.957 |
| 10.2 | 0.003 | 0.000 | 0.000 | 5.73 | 0.387 |
| 14.2 | 0.000 | 0.000 | 0.001 | 393 | 4.95 |
| 14.4 | 0.000 | 0.000 | 0.064 | 2520 | 31.8 |
| 14.6 | 0.000 | 0.000 | 1.154 | 9830 | 124 |
| 14.8 | 0.002 | 0.002 | 7.128 | 23700 | 299 |
| 15.0 | 0.004 | 0.005 | 15.135 | 36500 | 461 |
| 15.2 | 0.007 | 0.007 | 14.824 | 37100 | 468 |
| 15.4 | 0.006 | 0.004 | 8.234 | 25300 | 320 |
| 15.6 | 0.001 | 0.001 | 1.748 | 11400 | 144 |
| 15.8 | 0.000 | 0.000 | 0.120 | 3240 | 40.8 |
| 16.0 | 0.000 | 0.000 | 0.002 | 564 | 7.12 |

The peaks at 1.5 keV are below. A peak's place in LAK is the energy that has the same share of the electrons above it.

| Phase | Binding energy (eV) | In LAK (eV) | Height (b/eV per atom) | Made of |
| --- | --- | --- | --- | --- |
| In | 0.6 ± <0.1 | 0.6 | 224 | In p 52%, In s 27%, In d 21% |
| In | 1.5 ± 0.1 | 1.6 | 193 | In p 55%, In s 26%, In d 19% |
| In | 4.0 ± 0.1 | 4.1 | 207 | In s 67%, In d 17%, In p 16% |
| In | 15.1 ± 0.3 | 15.4 | 38700 | In d 100% |

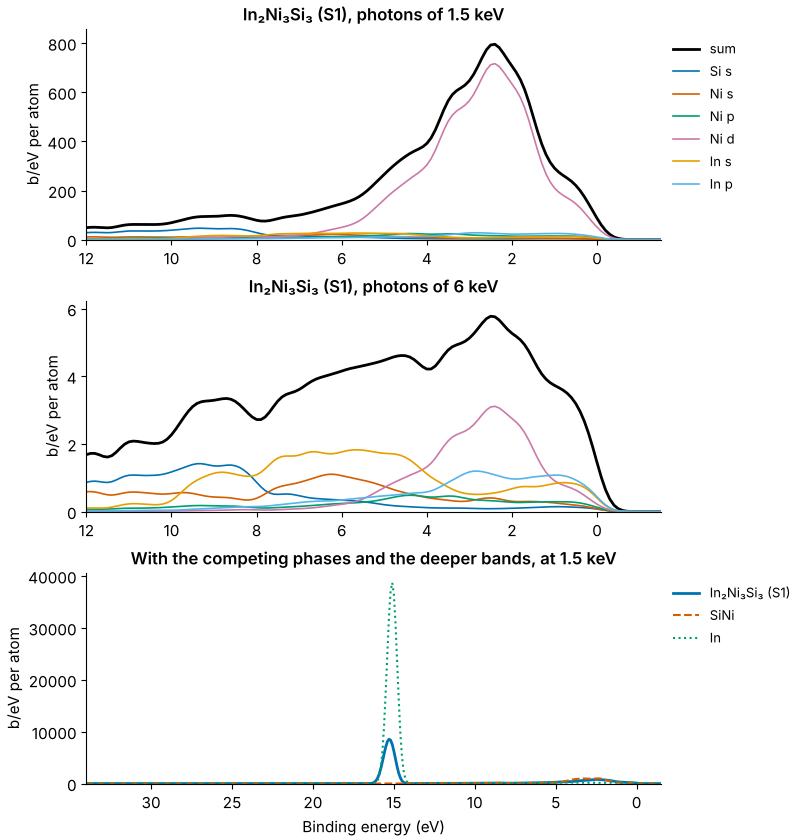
The valence photoemission of In2Ni3Si3 (S1) in r²SCAN without spin–orbit coupling, by orbital at two photon energies, and beside its competing phases. Each crystal's energies are counted from its own valence top, or Fermi level if it has no gap, and lines are drawn 0.6 eV wide. The first two panels are scaled to the upper band, so a deeper peak may run off them.

Each is the whole time from the start to the converged result. Like runs can differ several times over from one machine to another.

```
```

## X-ray absorption at the K edges of In2Ni3Si3, polymorph S1

At a K edge an X-ray lifts a 1s electron into the empty states that have p character at the same atom. The edge's place follows the atom's charge, and its shape the neighbours' arrangement, so it is a fingerprint of the site that needs no long-range order. An electron-loss spectrum at small angles has the same shape.

The hole pulls those states down, so it is put in. For each absorbing site a supercell is converged in r²SCAN at a cutoff of 450 eV, with the atoms held and one electron taken from that atom's 1s shell. With that density held, many more bands are found on a mesh at least as fine, and VASP sums the dipole transitions into the imaginary permittivity ε₂. It prints that multiplied by the factor CH_AMPLIFICATION, and the cross-section is σ = ωε₂V/c, with V the supercell's volume.

A transition's energy is the cost of making the hole, plus the empty level's own energy, which in a metal is counted from the Fermi level. That holds a constant of the absorber's PAW file, so only differences between crystals have meaning. The absorbing atom can have a fuller PAW file than the others, with its hole or without, so one supercell's energy and count of electrons can differ from one absorbing element to the next. The holes are made on sites that are picked to differ in the ground state's core levels and in neighbours, and each stands for the sites that are most like it in both. Quadrupole transitions, spin–orbit coupling, vibrations, multiplets and the hole's lifetime are left out.

Polymorph S1 has the space group P-1 and 32 atoms in its cell. Taken as metals: In2Ni3Si3, SiNi, In.

For reference, SiNi and In are relaxed in the same way and put through the same calculation. They made up the lowest mixture of competing phases at 0 K in the learned potential of the structure search. DFT may favour another mixture, so a sample that split could hold other phases, with other spectra.

### In2Ni3Si3, polymorph S1

Within 0.02 Å its space group is P-1, and its cell of 32 atoms has these vectors in Å, which fix x, y and z: a₁ = (3.7535, 0.0001, -0.0182); a₂ = (0.0249, 4.7554, 0.0248); a₃ = (0.8805, 1.1013, 26.9933). Each atom's number in VASP's tables for this cell (a supercell has its own), its site and its fractional coordinates are:

(This output is printed above, under “Field gradients at the nuclei of In2Ni3Si3, polymorph S1”.)

(This table is printed above, under “Field gradients at the nuclei of In2Ni3Si3, polymorph S1”.)

Its holes are made in a supercell of 128 atoms, in which a hole's images lie at least 8.9 Å away. It has no gap, so the electron stays in the cell, at the Fermi level.

The K edge of Si4 gave nothing, since the electrons didn't settle.

A hole in Si6's 1s shell, on a 4×4×2 mesh. The settings with the hole are below, and then the last cycles without it and with it.

```
ENCUT = 450
LREAL = Auto
NBANDS = 446
ISMEAR = 0
SIGMA = 0.1
NELECT = 777.0
METAGGA = R2SCAN
ICORELEVEL = 2
CLNT = 1
CLN = 1
CLL = 0
CLZ = 1

       N       E                     dE             d eps       ncg     rms          rms(c)
DAV:  86    -0.175342658467E+04    0.10686E-02   -0.48643E-03 21045   0.275E-01    0.435E-01
DAV:  87    -0.175342667817E+04   -0.93499E-04   -0.12720E-03 20445   0.211E-01
   1 F= -.17534267E+04 E0= -.17533140E+04  d E =-.225257E+00
the core state eigenenergies are
   1-  1s  -1799.5992

       N       E                     dE             d eps       ncg     rms          rms(c)
DAV:  15    -0.219741300915E+04   -0.21975E-03   -0.27817E-03 21840   0.272E-01    0.178E-01
DAV:  16    -0.219741288894E+04    0.12021E-03   -0.10326E-03 18570   0.192E-01
   1 F= -.21974129E+04 E0= -.21972986E+04  d E =-.228578E+00
```

The transitions use 1500 bands on a 5×5×2 mesh, and are amplified 100000 times. These are VASP's rows round the strongest, with the energy in eV on its own scale and ε₂ along xx, yy and zz, cut of the off-diagonal columns, which aren't used:

```
   1799.953358089278      0.162074486503      0.116224439422      0.124145225287
   1799.990831957637      0.147463397387      0.104653067100      0.114956399987
   1800.028305825996      0.120159292304      0.087185292574      0.094792303242
   1800.065779694354      0.123284454345      0.093482853548      0.092311028615
   1800.103253562713      0.136278154824      0.126737994523      0.110113964285
   1800.140727431072      0.138752464602      0.149967865676      0.128828211420
   1800.178201299431      0.157402712216      0.144657029859      0.132836971514
   1800.215675167790      0.157975405541      0.144850294513      0.125419406970
   1800.253149036149      0.123137838527      0.152696537593      0.125898707014
   1800.290622904507      0.090494603798      0.150816823885      0.109784548003
   1800.328096772866      0.076995699233      0.146446519619      0.097525160666
   1800.365570641225      0.072572614172      0.136090516756      0.115645132560
   1800.403044509584      0.074652395357      0.127243063007      0.133905356739
```

In the strongest row the mean of xx, yy and zz is 0.145, so before any further broadening σ = 1800.2 eV × (0.145/100000) × 1927 Å³/(ħc = 1973.3 eV Å) = 0.255 Mb, as 1 Å² is 100 Mb. The table's scale differs from the bands' by a constant, and on theirs that row is at 13.50 eV.

With the PAW file's arbitrary constant, the hole changes the energy by (-2197.299) − (-1753.314) = -443.985 eV, and the lowest empty level is at 8.608 eV, with the Fermi level at 8.587. So on the scale with that constant, which isn't the photon's energy, the transitions begin at -443.964 eV. Another site of Si has no edge and is too unlike any that has, so the powder's isn't given.

The K edge of Ni3 gave nothing, since the electrons didn't settle.

The K edge of Ni5 gave nothing, since it stopped with an error.

A hole in In1's 1s shell, on a 4×4×2 mesh. The settings with the hole are below, and then the last cycles without it and with it.

```
ENCUT = 450
LREAL = Auto
NBANDS = 447
ISMEAR = 0
SIGMA = 0.1
NELECT = 779.0
METAGGA = R2SCAN
ICORELEVEL = 2
CLNT = 3
CLN = 1
CLL = 0
CLZ = 1

       N       E                     dE             d eps       ncg     rms          rms(c)
DAV:  88    -0.175417243007E+04    0.21824E-03   -0.29354E-03 21570   0.410E-01    0.120E-01
DAV:  89    -0.175417240419E+04    0.25875E-04   -0.91477E-04 21075   0.209E-01
   1 F= -.17541724E+04 E0= -.17540597E+04  d E =-.225361E+00
the core state eigenenergies are
  97-  1s -27851.2208  2s  -4184.5678  2p  -3760.7284  3s   -795.0791  3p   -655.0541
       3d   -437.6983  4s   -114.7279  4p    -72.5136

       N       E                     dE             d eps       ncg     rms          rms(c)
DAV:  15    -0.147535866567E+04   -0.16346E-03   -0.22822E-03 29325   0.321E-01    0.183E-01
DAV:  16    -0.147535877541E+04   -0.10974E-03   -0.77515E-04 19725   0.178E-01
   1 F= -.14753588E+04 E0= -.14752444E+04  d E =-.228725E+00
```

The transitions use 1500 bands on a 5×5×2 mesh, and are amplified 3e+07 times. These are VASP's rows round the strongest, with the energy in eV on its own scale and ε₂ along xx, yy and zz, cut of the off-diagonal columns, which aren't used:

```
  27764.144424818216      0.210354360848      0.228090618275      0.209341422643
  27764.169060155888      0.218105743871      0.230684916641      0.208247197778
  27764.193695493563      0.226293473387      0.228554624481      0.209859489219
  27764.218330831238      0.232528778011      0.232793245008      0.223194773732
  27764.242966168909      0.234032036535      0.252799807155      0.249908379155
  27764.267601506584      0.234441551032      0.281136282780      0.272534391193
  27764.292236844256      0.235525589785      0.305857352103      0.272871258325
  27764.316872181931      0.233128784454      0.320339699852      0.258801283054
  27764.341507519606      0.224509449781      0.313383779961      0.246877536516
  27764.366142857278      0.215182910239      0.282288759356      0.234538998154
  27764.390778194953      0.213497956171      0.251374991025      0.213928180851
  27764.415413532628      0.218140211471      0.244058703773      0.190514129725
  27764.440048870300      0.220758409669      0.249556003875      0.173771729819
```

In the strongest row the mean of xx, yy and zz is 0.271, so before any further broadening σ = 27764.3 eV × (0.271/3e+07) × 1927 Å³/(ħc = 1973.3 eV Å) = 0.0245 Mb, as 1 Å² is 100 Mb. The table's scale differs from the bands' by a constant, and on theirs that row is at 16.28 eV.

With the PAW file's arbitrary constant, the hole changes the energy by (-1475.244) − (-1754.060) = 278.815 eV, and the lowest empty level is at 8.646 eV, with the Fermi level at 8.630. So on the scale with that constant, which isn't the photon's energy, the transitions begin at 278.831 eV. This site stands for In1, In3.

A hole in In2's 1s shell, on a 4×4×2 mesh. The settings with the hole are below, and then the last cycles without it and with it.

```
ENCUT = 450
LREAL = Auto
NBANDS = 447
ISMEAR = 0
SIGMA = 0.1
NELECT = 779.0
METAGGA = R2SCAN
ICORELEVEL = 2
CLNT = 3
CLN = 1
CLL = 0
CLZ = 1

       N       E                     dE             d eps       ncg     rms          rms(c)
DAV:  29    -0.175415253304E+04    0.43570E-03   -0.24498E-03 32610   0.280E-01    0.138E-01
DAV:  30    -0.175415253630E+04   -0.32512E-05   -0.81586E-04 19425   0.924E-02
   1 F= -.17541525E+04 E0= -.17540400E+04  d E =-.225096E+00
the core state eigenenergies are
  97-  1s -27851.0332  2s  -4184.3699  2p  -3760.5333  3s   -794.8502  3p   -654.8253
       3d   -437.4719  4s   -114.4534  4p    -72.2393

       N       E                     dE             d eps       ncg     rms          rms(c)
DAV:  15    -0.147561959947E+04    0.26338E-03   -0.18338E-03 30120   0.237E-01    0.992E-02
DAV:  16    -0.147561959434E+04    0.51309E-05   -0.35758E-04 13035   0.830E-02
   1 F= -.14756196E+04 E0= -.14755028E+04  d E =-.233673E+00
```

The transitions use 1500 bands on a 5×5×2 mesh, and are amplified 3e+07 times. These are VASP's rows round the strongest, with the energy in eV on its own scale and ε₂ along xx, yy and zz, cut of the off-diagonal columns, which aren't used:

```
  27757.475560788855      0.228392191411      0.193570188844      0.181831670881
  27757.500191832485      0.213622682426      0.186830065088      0.162579198182
  27757.524822876116      0.225395321679      0.182308391747      0.150453124932
  27757.549453919750      0.265743096867      0.193791502627      0.153914871994
  27757.574084963380      0.311245416907      0.217998642426      0.167631793800
  27757.598716007011      0.337699474228      0.236411228245      0.178763800531
  27757.623347050641      0.349554124678      0.233366000675      0.180225660584
  27757.647978094272      0.371961847023      0.215151004380      0.171737935124
  27757.672609137906      0.401743907479      0.199211217890      0.155312096973
  27757.697240181536      0.405851071954      0.186385283035      0.137884225461
  27757.721871225167      0.372920373791      0.168998137745      0.129976176348
  27757.746502268797      0.326065383910      0.154339531856      0.135293418032
  27757.771133312428      0.287299731487      0.155147023829      0.149165075306
```

In the strongest row the mean of xx, yy and zz is 0.254, so before any further broadening σ = 27757.6 eV × (0.254/3e+07) × 1927 Å³/(ħc = 1973.3 eV Å) = 0.023 Mb, as 1 Å² is 100 Mb. The table's scale differs from the bands' by a constant, and on theirs that row is at 9.62 eV.

With the PAW file's arbitrary constant, the hole changes the energy by (-1475.503) − (-1754.040) = 278.537 eV, and the lowest empty level is at 8.640 eV, with the Fermi level at 8.626. So on the scale with that constant, which isn't the photon's energy, the transitions begin at 278.551 eV. This site stands for In2, In4.

### SiNi, a competing phase

Within 0.02 Å its space group is Pnma, and its cell of 8 atoms has these vectors in Å, which fix x, y and z: a₁ = (0.0000, -3.2967, 0.0000); a₂ = (-5.1520, 0.0000, 0.0000); a₃ = (0.0000, 0.0000, -5.5645). Each atom's number in VASP's tables for this cell (a supercell has its own), its site and its fractional coordinates are:

```
  1 Si1   0.75000 0.17889 0.41847
  2 Si1   0.25000 0.82111 0.58153
  3 Si1   0.75000 0.67889 0.08153
  4 Si1   0.25000 0.32111 0.91847
  5 Ni1   0.25000 0.49263 0.31223
  6 Ni1   0.75000 0.50737 0.68777
  7 Ni1   0.25000 0.99263 0.18777
  8 Ni1   0.75000 0.00737 0.81223
```

(This table is printed above, under “Field gradients at the nuclei of In2Ni3Si3, polymorph S1”.)

Its holes are made in a supercell of 64 atoms, in which a hole's images lie at least 10.0 Å away. It has no gap, so the electron stays in the cell, at the Fermi level.

A hole in Si1's 1s shell, on a 4×4×4 mesh. The settings with the hole are below, and then the last cycles without it and with it.

```
ENCUT = 450
LREAL = Auto
NBANDS = 257
ISMEAR = 0
SIGMA = 0.1
NELECT = 457.0
METAGGA = R2SCAN
ICORELEVEL = 2
CLNT = 1
CLN = 1
CLL = 0
CLZ = 1

       N       E                     dE             d eps       ncg     rms          rms(c)
DAV:  12    -0.692852189155E+03   -0.25052E-04   -0.14855E-03 13560   0.270E-01    0.820E-02
DAV:  13    -0.692852173427E+03    0.15728E-04   -0.29224E-04 10520   0.104E-01
   1 F= -.69285217E+03 E0= -.69282576E+03  d E =-.528359E-01
the core state eigenenergies are
   1-  1s  -1797.3670

       N       E                     dE             d eps       ncg     rms          rms(c)
DAV:  12    -0.113685475298E+04   -0.88420E-04   -0.21866E-03 16950   0.325E-01    0.139E-01
DAV:  13    -0.113685469404E+04    0.58943E-04   -0.25532E-04 10760   0.124E-01
   1 F= -.11368547E+04 E0= -.11368221E+04  d E =-.652593E-01
```

The transitions use 660 bands on a 5×5×5 mesh, and are amplified 100000 times. These are VASP's rows round the strongest, with the energy in eV on its own scale and ε₂ along xx, yy and zz, cut of the off-diagonal columns, which aren't used:

```
   1798.750092752406      0.191497438305      0.333868491445      0.336198341873
   1798.787536389705      0.252294836259      0.321084151138      0.250708201718
   1798.824980027003      0.290998546591      0.319435055437      0.215072847861
   1798.862423664301      0.291483458672      0.292220905656      0.194050377953
   1798.899867301599      0.314522366567      0.242457841956      0.219992247643
   1798.937310938898      0.380585764720      0.318450476125      0.296093237218
   1798.974754576196      0.375855094550      0.437560604476      0.309664120708
   1799.012198213494      0.322607607609      0.416215397543      0.277344894609
   1799.049641850792      0.337686157752      0.320020977907      0.305693362090
   1799.087085488090      0.320536246220      0.261792784929      0.341755249632
   1799.124529125389      0.253208062753      0.266241208777      0.380247591435
   1799.161972762687      0.246747039563      0.320098882986      0.440474754202
   1799.199416399985      0.275394584523      0.312108961524      0.432287691785
```

In the strongest row the mean of xx, yy and zz is 0.374, so before any further broadening σ = 1799.0 eV × (0.374/100000) × 756 Å³/(ħc = 1973.3 eV Å) = 0.258 Mb, as 1 Å² is 100 Mb. The table's scale differs from the bands' by a constant, and on theirs that row is at 12.29 eV.

With the PAW file's arbitrary constant, the hole changes the energy by (-1136.822) − (-692.826) = -443.996 eV, and the lowest empty level is at 10.688 eV, with the Fermi level at 10.713. So on the scale with that constant, which isn't the photon's energy, the transitions begin at -444.021 eV. This site stands for Si1.

A hole in Ni1's 1s shell, on a 4×4×4 mesh. The settings with the hole are below, and then the last cycles without it and with it.

```
ENCUT = 450
LREAL = Auto
NBANDS = 257
ISMEAR = 0
SIGMA = 0.1
NELECT = 457.0
METAGGA = R2SCAN
ICORELEVEL = 2
CLNT = 2
CLN = 1
CLL = 0
CLZ = 1

       N       E                     dE             d eps       ncg     rms          rms(c)
DAV:  14    -0.694459792953E+03   -0.10805E-04   -0.70069E-04 18130   0.251E-01    0.541E-02
DAV:  15    -0.694459780243E+03    0.12710E-04   -0.75114E-05  7080   0.108E-01
   1 F= -.69445978E+03 E0= -.69443336E+03  d E =-.528490E-01
the core state eigenenergies are
  33-  1s  -8253.0698  2s   -983.0239  2p   -846.9768

       N       E                     dE             d eps       ncg     rms          rms(c)
DAV:  18    -0.109518462940E+04   -0.68784E-04   -0.71767E-04 14000   0.665E-01    0.423E-02
DAV:  19    -0.109518466576E+04   -0.36363E-04   -0.41490E-04 14670   0.639E-02
   1 F= -.10951847E+04 E0= -.10951520E+04  d E =-.654157E-01
```

The transitions use 660 bands on a 5×5×5 mesh, and are amplified 3e+06 times. These are VASP's rows round the strongest, with the energy in eV on its own scale and ε₂ along xx, yy and zz, cut of the off-diagonal columns, which aren't used:

```
   8222.928219337995      0.192457064645      0.162478218932      0.167744906298
   8222.955163044346      0.147421640619      0.159768895036      0.141364655743
   8222.982106750696      0.127403881660      0.165701232060      0.137817575595
   8223.009050457049      0.144346810544      0.217125605944      0.175605138107
   8223.035994163400      0.195072532725      0.296787516148      0.245229200938
   8223.062937869752      0.267358142431      0.339766807653      0.327773374090
   8223.089881576103      0.316022694470      0.317660157207      0.385050556056
   8223.116825282454      0.301341680295      0.266612984917      0.365612822158
   8223.143768988806      0.251097669013      0.222491093117      0.283155619994
   8223.170712695157      0.220187902585      0.199286455180      0.220647212205
   8223.197656401508      0.228228020867      0.211621321125      0.234818475168
   8223.224600107860      0.260887275605      0.253047139107      0.293772843080
   8223.251543814211      0.287841828603      0.287253111258      0.322020517678
```

In the strongest row the mean of xx, yy and zz is 0.34, so before any further broadening σ = 8223.1 eV × (0.34/3e+06) × 756 Å³/(ħc = 1973.3 eV Å) = 0.0357 Mb, as 1 Å² is 100 Mb. The table's scale differs from the bands' by a constant, and on theirs that row is at 19.32 eV.

With the PAW file's arbitrary constant, the hole changes the energy by (-1095.152) − (-694.433) = -400.719 eV, and the lowest empty level is at 10.742 eV, with the Fermi level at 10.774. So on the scale with that constant, which isn't the photon's energy, the transitions begin at -400.750 eV. This site stands for Ni1.

### In, a competing phase

Within 0.02 Å its space group is I4/mmm, and its cell of 1 atom has these vectors in Å, which fix x, y and z: a₁ = (0.0000, -3.1118, 0.0000); a₂ = (-3.1118, 0.0000, 0.0000); a₃ = (1.5559, -1.5559, -2.6773). Each atom's number in VASP's tables for this cell (a supercell has its own), its site and its fractional coordinates are:

```
  1 In1   0.00000 0.00000 0.00000
```

| Site | Atoms in the cell | Neighbours (within 1.2 times either atom's nearest, as they are or scaled by covalent radii, with no atom but hydrogen between; a cation among anions lists only those) |
| --- | --- | --- |
| In1 | 1 | 4 In at 3.11 Å; 8 In at 3.47 Å |

Its holes are made in a supercell of 24 atoms, in which a hole's images lie at least 9.3 Å away. It has no gap, so the electron stays in the cell, at the Fermi level.

A hole in In1's 1s shell, on a 5×4×4 mesh. The settings with the hole are below, and then the last cycles without it and with it.

```
ENCUT = 450
LREAL = Auto
NBANDS = 52
ISMEAR = 0
SIGMA = 0.1
NELECT = 83.0
METAGGA = R2SCAN
ICORELEVEL = 2
CLNT = 1
CLN = 1
CLL = 0
CLZ = 1

       N       E                     dE             d eps       ncg     rms          rms(c)
DAV:   6    -0.541846152870E+03   -0.30514E-04   -0.36986E-05  3600   0.407E-02    0.162E-02
DAV:   7    -0.541846156900E+03   -0.40302E-05   -0.10118E-05  3400   0.904E-02
   1 F= -.54184616E+03 E0= -.54181618E+03  d E =-.599621E-01
the core state eigenenergies are
   1-  1s -27854.5664  2s  -4187.8991  2p  -3764.0630  3s   -798.3761  3p   -658.3512
       3d   -440.9979  4s   -117.9759  4p    -75.7622

       N       E                     dE             d eps       ncg     rms          rms(c)
DAV:  11    -0.263358860796E+03   -0.16472E-03   -0.16536E-03  6204   0.284E-01    0.137E-01
DAV:  12    -0.263358858198E+03    0.25974E-05   -0.20356E-04  6584   0.960E-02
   1 F= -.26335886E+03 E0= -.26333453E+03  d E =-.486500E-01
```

The transitions use 420 bands on a 6×5×5 mesh, and are amplified 3e+07 times. These are VASP's rows round the strongest, with the energy in eV on its own scale and ε₂ along xx, yy and zz, cut of the off-diagonal columns, which aren't used:

```
  27756.317280505446      0.400918219928      0.436365781377      0.684642266248
  27756.341932051626      0.394344353647      0.436880424657      0.653358696971
  27756.366583597806      0.390439795593      0.461839845914      0.617668697644
  27756.391235143990      0.435407889634      0.505832388882      0.646116550441
  27756.415886690171      0.582880201053      0.510431342278      0.802362674317
  27756.440538236351      0.786367072136      0.445979500345      1.007876244794
  27756.465189782532      0.901979790626      0.361342034665      1.068494994711
  27756.489841328712      0.834458391015      0.310218246879      0.918053702289
  27756.514492874896      0.643552961520      0.316028190465      0.696038012998
  27756.539144421076      0.473419480163      0.372456004610      0.547845466172
  27756.563795967257      0.386476988431      0.448409633413      0.509248394963
  27756.588447513437      0.340137675262      0.507608826949      0.580547426373
  27756.613099059618      0.311906695939      0.523813243961      0.759370910715
```

In the strongest row the mean of xx, yy and zz is 0.777, so before any further broadening σ = 27756.5 eV × (0.777/3e+07) × 622 Å³/(ħc = 1973.3 eV Å) = 0.0227 Mb, as 1 Å² is 100 Mb. The table's scale differs from the bands' by a constant, and on theirs that row is at 8.46 eV.

With the PAW file's arbitrary constant, the hole changes the energy by (-263.335) − (-541.816) = 278.482 eV, and the lowest empty level is at 5.044 eV, with the Fermi level at 5.050. So on the scale with that constant, which isn't the photon's energy, the transitions begin at 278.476 eV. This site stands for In1.

### The spectra

Each is the mean over directions and sites, broadened by a Gaussian of 0.7 eV and a Lorentzian of 0.4 eV. Energies are counted from where the reference's curve first reaches half its greatest height. Two crystals' maxima need not be the same features. So the reference's whole curve is moved, in steps of 0.01 eV up to 4 either way, and scaled, until it fits the other best by least squares, leaving out the last 4 eV. The misfit is the root mean square of what is left, as a share of the curve's own, and the shift is given only where that is under 15%. Transitions are kept up to 20 eV above the lowest empty level, or until bands run out, so an edge with weak low states ends soon after its main peak. A charged cell's images would raise a tightly bound final state by their energy and lower a free one by as much, so they aren't corrected for. The error bar is the largest of the difference between two crystals' image energies, the fit's own uncertainty, taken as half the range of shifts whose misfit is within a tenth of the best, and the spectra's step of 0.05 eV. Si's edge in In2Ni3Si3 has no result. Ni's edge in In2Ni3Si3 has no result. In S1 these sites' edges stand in for their element's other sites: In1 and In2 (of 4 sites).

#### In

The curves' zero, the half height of In's, lies at 278.61 eV on the scale with the file's constant. The cross-sections are in Mb per atom.

| Energy (eV) | In2Ni3Si3 (S1) | In |
| --- | --- | --- |
| -3.15 | 0.000115 | 0.000161 |
| -2.90 | 0.000137 | 0.000192 |
| -2.65 | 0.000163 | 0.00023 |
| -2.40 | 0.000194 | 0.000276 |
| -2.15 | 0.000232 | 0.000335 |
| -1.90 | 0.000279 | 0.000411 |
| -1.65 | 0.000341 | 0.000517 |
| -1.40 | 0.000426 | 0.000674 |
| -1.15 | 0.000554 | 0.000942 |
| -0.90 | 0.000771 | 0.00148 |
| -0.65 | 0.0012 | 0.00259 |
| -0.40 | 0.00205 | 0.00459 |
| -0.15 | 0.00353 | 0.00725 |
| +0.10 | 0.00556 | 0.00973 |
| +0.35 | 0.00781 | 0.0114 |
| +0.60 | 0.00989 | 0.0124 |
| +0.85 | 0.0115 | 0.0133 |
| +1.10 | 0.0124 | 0.0142 |
| +1.35 | 0.0127 | 0.0149 |
| +1.60 | 0.0129 | 0.0152 |
| +1.85 | 0.013 | 0.0152 |
| +2.10 | 0.0131 | 0.0155 |
| +2.35 | 0.0134 | 0.0162 |
| +2.60 | 0.0137 | 0.0168 |
| +2.85 | 0.0137 | 0.017 |
| +3.10 | 0.0136 | 0.017 |
| +3.35 | 0.0133 | 0.017 |
| +3.60 | 0.013 | 0.0173 |
| +3.85 | 0.0127 | 0.0174 |
| +4.10 | 0.0125 | 0.0172 |
| +4.35 | 0.0126 | 0.0167 |
| +4.60 | 0.0129 | 0.016 |
| +4.85 | 0.0133 | 0.0155 |
| +5.10 | 0.0137 | 0.0154 |
| +5.35 | 0.0139 | 0.0157 |
| +5.60 | 0.014 | 0.0158 |
| +5.85 | 0.0142 | 0.0156 |
| +6.10 | 0.0145 | 0.0147 |
| +6.35 | 0.0149 | 0.0136 |
| +6.60 | 0.0152 | 0.0125 |
| +6.85 | 0.0154 | 0.0118 |
| +7.10 | 0.0156 | 0.0114 |
| +7.35 | 0.0158 | 0.0111 |
| +7.60 | 0.0159 | 0.0108 |
| +7.85 | 0.0158 | 0.0104 |
| +8.10 | 0.0155 | 0.0101 |
| +8.35 | 0.0151 | 0.00999 |
| +8.60 | 0.0145 | 0.01 |
| +8.85 | 0.0138 | 0.0101 |
| +9.10 | 0.0132 | 0.01 |
| +9.35 | 0.0127 | 0.0098 |
| +9.60 | 0.0122 | 0.00969 |
| +9.85 | 0.0116 | 0.00981 |
| +10.10 | 0.011 | 0.0101 |
| +10.35 | 0.0104 | 0.0105 |
| +10.60 | 0.0099 | 0.0108 |
| +10.85 | 0.00958 | 0.0108 |
| +11.10 | 0.00941 | 0.0106 |
| +11.35 | 0.00927 | 0.0105 |
| +11.60 | 0.00915 | 0.0105 |
| +11.85 | 0.00904 | 0.0105 |
| +12.10 | 0.00893 | 0.0106 |
| +12.35 | 0.00884 | 0.0107 |
| +12.60 | 0.00882 | 0.0105 |
| +12.85 | 0.00884 | 0.00999 |
| +13.10 | 0.00891 | 0.00924 |
| +13.35 | 0.00905 | 0.00853 |
| +13.60 | 0.00921 | 0.008 |
| +13.85 | 0.00932 | 0.00768 |
| +14.10 | 0.00937 | 0.0076 |
| +14.35 | 0.0094 | 0.00776 |
| +14.60 | 0.00944 | 0.008 |
| +14.85 | 0.0095 | 0.00821 |
| +15.10 | 0.00959 | 0.00836 |
| +15.35 | 0.00967 | 0.00846 |
| +15.60 | 0.00974 | 0.00851 |
| +15.85 | 0.00986 | 0.00849 |
| +16.10 | 0.01 | 0.00848 |
| +16.35 | 0.0102 | 0.0085 |
| +16.60 | 0.0103 | 0.00855 |
| +16.85 | 0.0103 | 0.00862 |
| +17.10 | 0.0101 | 0.00873 |
| +17.35 | 0.00994 | 0.00888 |
| +17.60 | 0.00981 | 0.00907 |
| +17.85 | 0.00973 | 0.00931 |
| +18.10 | 0.00968 | 0.00952 |
| +18.35 | 0.00963 | 0.00965 |
| +18.60 | 0.00961 | 0.00965 |

| Element | Phase | Reference | Up to five most prominent maxima, in eV (height in Mb) | Misfit to the reference (%) | Shift that aligns them (eV) |
| --- | --- | --- | --- | --- | --- |
| In | In2Ni3Si3 (S1) | In | +2.8 (0.0138), +7.6 (0.0159), +16.7 (0.0103) | 19.9 | shapes differ |
| In | In | In | +3.9 (0.0174), +10.7 (0.0108) | the reference |  |

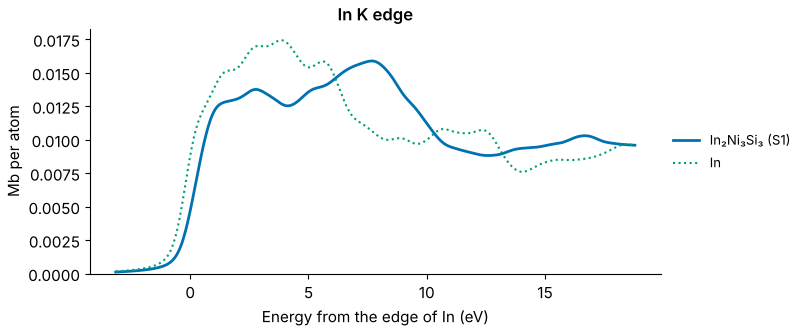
The K edges of a powder of In2Ni3Si3 (S1) and of its competing phases, with a whole core hole, in r²SCAN. Lines are broadened by a Gaussian of 0.7 eV and a Lorentzian of 0.4 eV. The hole's lifetime isn't included, and would blur a heavy element's edge much more.

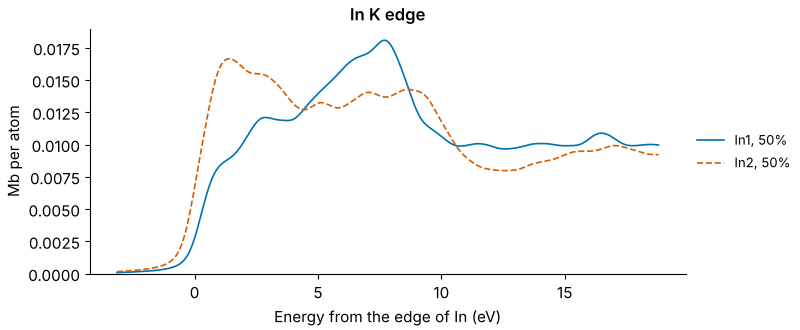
The K edges of single sites of In2Ni3Si3 (S1), each with the share of the element's atoms that it stands for.

Each is the whole time from the start to the converged result. Like runs can differ several times over from one machine to another.

```
```

## Surface energies, cleavage and equilibrium shape of In₂Ni₃Si₃, polymorph S1

### Set-up

The slabs are cut from polymorph S1, as DFT relaxed it. Miller indices refer to the conventional P-1 cell with a = 3.754, b = 4.756 and c = 27.030 Å, α = 87.4°, β = 88.4° and γ = 89.7°.

A face's energy γ is what it costs to make a unit of its area, found from a slab with two faces: γ = (E_slab − N e_crystal)/2A, where the slab has N atoms and A is the area of one side. It sets which faces a crystal shows, where it cleaves, and how much small particles or thin films pay for their surface.

The many faces and cuts are ranked first in PET-MAD, an open machine-learned potential trained on r²SCAN, with the D3 dispersion correction added. D3 alone treats Ni as Cu. The faces tried are the lattice's densest planes and those whose planes of atoms lie furthest apart. Each is cut between every two planes of atoms, through a plane whose atoms can be shared between the two sides, and along the path that breaks the weakest bonds, which needn't be flat. Every slab has the crystal's own composition. The lowest cuts are relaxed with their middle held, first in their own symmetry and then after a random shake of 0.1 Å.

### The ranking in PET-MAD

| Face | Spacing of lattice planes (Å) | Widest empty space between planes of atoms (Å) | Faces of its kind, with their opposites |
| --- | --- | --- | --- |
| (001) | 26.99 | 2.11 | 2 |
| (010) | 4.75 | 0.51 | 2 |
| (011) | 4.72 | 0.26 | 2 |
| (0 1 −1) | 4.64 | 0.34 | 2 |
| (012) | 4.55 | 0.49 | 2 |
| (0 1 −2) | 4.42 | 0.32 | 2 |
| (013) | 4.28 | 0.65 | 2 |
| (0 1 −3) | 4.12 | 0.51 | 2 |
| (014) | 3.97 | 0.40 | 2 |
| (0 1 −4) | 3.80 | 0.33 | 2 |
| (100) | 3.75 | 1.38 | 2 |
| (125) | 1.92 | 1.35 | 2 |
| (1 0 −7) | 2.65 | 0.77 | 2 |
| (−1 2 5) | 1.89 | 0.77 | 2 |

For the cuts that were relaxed the program returned the following, with energies in J/m². Each relaxation has at most 90 steps, and a shake is kept only if it gains over 0.02 J/m² and 4%. A result is rejected if an atom moves over 3 Å, atoms come too close, the slab swells by 2.4 Å or its surface energy falls below −0.03 J/m², which may also drop a real reconstruction. Broken bonds are counted for one surface cell, whose area is given. A bond's cutoff is put in the widest gap among that pair's distances in the crystal, between 1.15 and 1.4 times the shortest, which gives 3.95 Å for In–In, 3.33 Å for In–Ni, 3.62 Å for In–Si, 3.03 Å for Ni–Ni and 2.91 Å for Ni–Si.

| Face | Atoms | Area (Å²) | Like sides | Broken bonds | Largest move (Å) | As cut | Relaxed | Shaken |
| --- | --- | --- | --- | --- | --- | --- | --- | --- |
| (001) | 32 | 17.9 | no | 4 In–In | 0.66 | 0.596 | 0.532 | 0.532 |
| (001) | 64 | 35.7 | no | 10 In–In | 1.77 | 0.666 | 0.585 | 0.585 |
| (001) | 64 | 35.7 | no | 12 In–In | 0.35 | 0.644 | 0.588 | 0.588 |
| (001) | 64 | 35.7 | no | 12 In–In | 0.95 | 0.655 | 0.593 | 0.594 |
| (001) | 32 | 17.9 | yes | 6 In–In | 0.54 | 0.678 | 0.624 | 0.624 |
| (0 1 −4) | 96 | 126.7 | yes | 14 In–In, 4 In–Si, 4 In–Ni, 16 Ni–Si, 8 Ni–Ni | 1.39 | 1.587 | 1.431 | 1.431 |
| (0 1 −4) | 96 | 126.7 | no | 16 Ni–Si, 8 Ni–Ni, 5 In–Ni, 5 In–Si, 11 In–In | 0.42 | 1.615 | 1.483 | 1.483 |
| (0 1 −3) | 96 | 116.8 | yes | 16 Ni–Si, 4 In–Si, 8 In–In, 4 In–Ni, 8 Ni–Ni | 0.46 | 1.625 | 1.483 | 1.483 |
| (0 1 −4) | 96 | 126.7 | yes | 16 Ni–Si, 8 In–In, 6 In–Ni, 6 In–Si, 8 Ni–Ni | 0.57 | 1.620 | 1.484 | 1.483 |
| (0 1 −4) | 96 | 126.7 | no | 13 In–In, 16 Ni–Si, 8 Ni–Ni, 5 In–Ni, 5 In–Si | 1.70 | 1.625 | 1.484 | 1.484 |
| (−1 2 5) | 160 | 254.5 | yes | 30 In–In, 12 In–Si, 4 In–Ni, 40 Ni–Si, 12 Ni–Ni | 1.40 | 1.658 | 1.487 | 1.487 |
| (125) | 160 | 251.2 | yes | 30 In–In, 4 In–Ni, 12 In–Si, 40 Ni–Si, 12 Ni–Ni | 1.58 | 1.667 | 1.494 | 1.494 |
| (1 0 −7) | 128 | 181.6 | yes | 10 In–Si, 24 Ni–Si, 8 Ni–Ni, 10 In–Ni, 22 In–In | 0.96 | 1.667 | 1.505 | 1.505 |
| (100) | 96 | 128.4 | yes | 18 In–In, 4 In–Si, 4 In–Ni, 4 Ni–Ni, 20 Ni–Si | 0.38 | 1.631 | 1.515 | 1.515 |
| (0 1 −3) | 96 | 116.8 | no | 15 Ni–Si, 6 Ni–Ni, 2 In–Si, 13 In–In, 4 In–Ni | 1.71 | 1.690 | 1.524 | 1.524 |
| (100) | 96 | 128.4 | yes | 18 In–In, 4 In–Si, 4 In–Ni, 20 Ni–Si, 4 Ni–Ni | 0.37 | 1.637 | 1.526 | 1.526 |
| (0 1 −3) | 96 | 116.8 | yes | 4 In–Ni, 16 Ni–Si, 8 Ni–Ni, 12 In–In, 4 In–Si | 0.47 | 1.654 | 1.528 | 1.528 |
| (−1 2 5) | 160 | 254.5 | no | 40 Ni–Si, 13 In–Si, 29 In–In, 7 In–Ni, 12 Ni–Ni | 1.60 | 1.689 | 1.530 (cut to 40 steps, as more were rejected) | 1.518 |
| (1 0 −7) | 128 | 181.6 | yes | 8 In–Si, 28 Ni–Si, 8 Ni–Ni, 10 In–Ni, 22 In–In | 2.03 | 1.819 | 1.536 | 1.535 |
| (0 1 −3) | 96 | 116.8 | no | 14 Ni–Si, 12 In–In, 4 In–Ni, 4 Ni–Ni | 0.49 | 1.720 | 1.536 | 1.536 |
| (0 1 −4) | 96 | 126.7 | yes | 16 In–In, 4 In–Ni, 14 Ni–Si, 4 Ni–Ni | 0.43 | 1.667 | 1.540 | 1.540 |
| (1 0 −7) | 128 | 181.6 | no | 8 Ni–Ni, 26 Ni–Si, 10 In–Ni, 10 In–Si, 21 In–In | 0.52 | 1.687 | 1.551 | 1.551 |
| (125) | 160 | 251.2 | yes | 32 In–In, 6 In–Ni, 10 In–Si, 40 Ni–Si, 12 Ni–Ni | 0.37 | 1.681 | 1.555 | 1.555 |
| (0 1 −2) | 96 | 109.1 | yes | 14 Ni–Si, 4 Ni–Ni, 4 In–Ni, 8 In–In | 0.48 | 1.749 | 1.558 | 1.558 |
| (0 1 −2) | 96 | 109.1 | no | 14 Ni–Si, 4 Ni–Ni, 4 In–Ni, 8 In–In | 0.47 | 1.749 | 1.558 | 1.558 |
| (0 1 −2) | 96 | 109.1 | yes | 14 Ni–Si, 4 Ni–Ni, 4 In–Ni, 8 In–In | 0.46 | 1.751 | 1.559 | 1.559 |
| (014) | 96 | 121.3 | yes | 6 In–Si, 18 Ni–Si, 12 In–In, 4 Ni–Ni | 1.34 | 1.760 | 1.570 | 1.570 |
| (125) | 160 | 251.2 | no | 31 In–In, 5 In–Ni, 12 In–Si, 42 Ni–Si, 12 Ni–Ni | 2.02 | 1.743 | 1.572 | 1.572 |
| (0 1 −4) | 96 | 126.7 | no | 18 In–In, 2 In–Si, 6 In–Ni, 16 Ni–Si, 8 Ni–Ni | 1.54 | 1.673 | 1.580 | 1.580 |
| (0 1 −2) | 96 | 109.1 | yes | 16 Ni–Si, 6 In–Ni, 8 Ni–Ni, 2 In–Si, 8 In–In | 0.47 | 1.746 | 1.593 | 1.592 |
| (0 1 −3) | 96 | 116.8 | yes | 16 Ni–Si, 6 In–Ni, 8 Ni–Ni, 2 In–Si, 14 In–In | 0.41 | 1.726 | 1.598 | 1.598 |
| (011) | 64 | 102.2 | yes | 18 Ni–Si, 6 In–Si, 4 Ni–Ni, 10 In–In | 1.93 | 1.966 | 1.607 | 1.607 |
| (014) | 96 | 121.3 | no | 4 In–Si, 16 Ni–Si, 16 In–In, 4 In–Ni, 8 Ni–Ni | 0.43 | 1.717 | 1.624 | 1.624 |
| (0 1 −2) | 96 | 109.1 | yes | 12 Ni–Ni, 18 Ni–Si, 4 In–Ni, 12 In–In, 8 In–Si | 0.42 | 1.781 | 1.626 | 1.626 |
| (0 1 −2) | 96 | 109.1 | no | 18 Ni–Si, 12 Ni–Ni, 4 In–Ni, 12 In–In, 8 In–Si | 0.43 | 1.778 | 1.628 | 1.628 |
| (010) | 64 | 101.4 | yes | 6 In–Si, 18 Ni–Si, 12 In–In, 4 Ni–Ni | 2.22 | 1.937 | 1.641 | 1.641 |
| (013) | 96 | 112.5 | yes | 4 In–Si, 16 Ni–Si, 12 In–In, 4 In–Ni, 8 Ni–Ni | 0.40 | 1.763 | 1.650 | 1.650 |
| (013) | 96 | 112.5 | yes | 18 Ni–Si, 6 In–Si, 4 Ni–Ni, 10 In–In | 1.90 | 1.873 | 1.650 | 1.650 |
| (100) | 96 | 128.4 | no | 22 Ni–Si, 8 Ni–Ni, 4 In–Si, 4 In–Ni, 19 In–In | 0.84 | 1.817 | 1.652 | 1.652 |
| (100) | 96 | 128.4 | no | 22 Ni–Si, 8 Ni–Ni, 4 In–Si, 4 In–Ni, 19 In–In | 1.20 | 1.819 | 1.657 | 1.657 |
| (014) | 96 | 121.3 | no | 20 Ni–Si, 6 In–Si, 4 Ni–Ni, 3 In–Ni, 11 In–In | 1.78 | 1.846 | 1.659 | 1.659 |
| (0 1 −1) | 64 | 103.8 | yes | 14 Ni–Si, 2 In–Si, 4 Ni–Ni, 2 In–Ni, 8 In–In | 0.45 | 1.834 | 1.663 | 1.663 |
| (010) | 64 | 101.4 | no | 12 In–In, 5 In–Si, 16 Ni–Si, 4 Ni–Ni | 2.49 | 1.919 | 1.673 | 1.673 |
| (014) | 96 | 121.3 | no | 7 In–Si, 22 Ni–Si, 4 Ni–Ni, 3 In–Ni, 11 In–In | 0.69 | 1.878 | 1.687 | 1.687 |
| (010) | 64 | 101.4 | no | 4 In–Si, 16 Ni–Si, 4 Ni–Ni, 1 In–Ni, 11 In–In | 1.50 | 1.916 | 1.690 | 1.690 |
| (0 1 −1) | 64 | 103.8 | no | 11 In–In, 16 Ni–Si, 8 Ni–Ni, 3 In–Ni, 5 In–Si | 1.37 | 1.865 | 1.690 | 1.690 |
| (014) | 96 | 121.3 | no | 20 Ni–Si, 4 Ni–Ni, 3 In–Ni, 5 In–Si, 11 In–In | 1.79 | 1.888 | 1.695 | 1.695 |
| (0 1 −1) | 64 | 103.8 | no | 16 Ni–Si, 4 In–Si, 4 In–Ni, 8 Ni–Ni, 8 In–In | 0.40 | 1.857 | 1.701 | 1.701 |
| (012) | 64 | 106.0 | yes | 16 Ni–Si, 4 In–Si, 4 In–Ni, 8 Ni–Ni, 10 In–In | 0.80 | 1.843 | 1.702 | 1.702 |
| (013) | 96 | 112.5 | no | 16 Ni–Si, 5 In–Si, 4 Ni–Ni, 12 In–In | 0.48 | 1.830 | 1.703 | 1.703 |
| (013) | 96 | 112.5 | no | 18 Ni–Si, 6 In–Si, 4 Ni–Ni, 10 In–In | 0.91 | 1.874 | 1.704 | 1.704 |
| (011) | 64 | 102.2 | no | 5 In–Si, 17 Ni–Si, 6 Ni–Ni, 9 In–In, 2 In–Ni | 1.52 | 1.914 | 1.704 | 1.704 |
| (010) | 64 | 101.4 | yes | 14 Ni–Si, 4 In–Si, 12 In–In, 4 Ni–Ni | 2.54 | 1.901 | 1.709 | 1.709 |
| (0 1 −1) | 64 | 103.8 | no | 16 Ni–Si, 8 Ni–Ni, 9 In–In, 3 In–Ni, 5 In–Si | 0.94 | 1.865 | 1.711 | 1.711 |
| (012) | 64 | 106.0 | yes | 4 In–Ni, 16 Ni–Si, 8 Ni–Ni, 4 In–Si, 10 In–In | 0.36 | 1.837 | 1.716 | 1.716 |
| (013) | 96 | 112.5 | yes | 18 Ni–Si, 6 In–Si, 4 Ni–Ni, 10 In–In | 0.44 | 1.878 | 1.720 | 1.720 |
| (011) | 64 | 102.2 | no | 19 Ni–Si, 6 Ni–Ni, 9 In–In, 6 In–Si, 2 In–Ni | 1.57 | 1.945 | 1.723 | 1.723 |
| (010) | 64 | 101.4 | no | 9 In–In, 1 In–Ni, 3 In–Si, 14 Ni–Si, 4 Ni–Ni | 0.89 | 1.899 | 1.728 | 1.728 |
| (014) | 96 | 121.3 | yes | 10 In–In, 6 In–Si, 6 In–Ni, 22 Ni–Si, 4 Ni–Ni | 0.76 | 1.929 | 1.733 | 1.733 |
| (0 1 −1) | 64 | 103.8 | yes | 10 In–In, 6 In–Ni, 2 In–Si, 16 Ni–Si, 8 Ni–Ni | 0.29 | 1.846 | 1.739 | 1.739 |
| (0 1 −1) | 64 | 103.8 | yes | 22 Ni–Si, 4 Ni–Ni, 2 In–Ni, 6 In–Si, 8 In–In | 1.61 | 2.021 | 1.741 | 1.741 |
| (012) | 64 | 106.0 | yes | 20 Ni–Si, 6 In–Si, 4 In–Ni, 8 Ni–Ni, 10 In–In | 0.39 | 1.915 | 1.746 | 1.746 |
| (011) | 64 | 102.2 | yes | 4 In–Si, 14 Ni–Si, 4 Ni–Ni, 10 In–In | 0.80 | 1.909 | 1.750 | 1.750 |
| (012) | 64 | 106.0 | no | 17 Ni–Si, 6 Ni–Ni, 3 In–Ni, 4 In–Si, 10 In–In | 0.40 | 1.902 | 1.762 | 1.762 |
| (011) | 64 | 102.2 | no | 4 In–Si, 14 Ni–Si, 4 Ni–Ni, 12 In–In | 0.91 | 1.910 | 1.765 | 1.765 |
| (−1 2 5) | 160 | 254.5 | yes | 28 In–In, 10 In–Ni, 16 In–Si, 50 Ni–Si, 12 Ni–Ni | 2.12 | 2.012 | 1.777 | 1.777 |
| (013) | 96 | 112.5 | yes | 18 Ni–Si, 4 In–Si, 4 Ni–Ni, 10 In–In | 0.93 | 1.959 | 1.778 | 1.778 |
| (011) | 64 | 102.2 | yes | 8 In–Ni, 18 Ni–Si, 12 Ni–Ni, 10 In–In, 4 In–Si | 0.41 | 1.938 | 1.792 | 1.792 |
| (012) | 64 | 106.0 | yes | 4 In–Si, 14 Ni–Si, 12 In–In, 4 Ni–Ni | 0.29 | 1.861 | 1.803 | 1.803 |
| (010) | 64 | 101.4 | no | 17 Ni–Si, 7 In–Ni, 10 Ni–Ni, 3 In–Si, 10 In–In | 0.34 | 1.922 | 1.817 | 1.817 |
| (010) | 64 | 101.4 | yes | 6 In–Ni, 20 Ni–Si, 8 Ni–Ni, 8 In–In, 4 In–Si | 0.50 | 2.060 | 1.866 | 1.866 |

A face's best cut is its lowest, though a tie within 5% goes to one with like sides, and then to the one with fewest atoms.

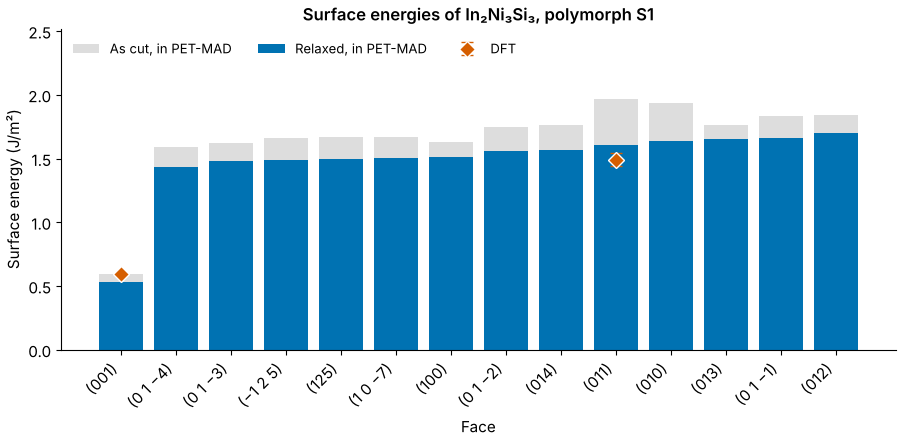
The energy of each face's best cut, before and after relaxing in PET-MAD, and in DFT for the faces that were run there, with their numerical errors where those are larger than the markers.

### The equilibrium shape

By Wulff's construction, the shape of least surface energy for its volume has each face at a distance from the centre in proportion to its γ. A face whose plane lies outside the others' doesn't appear. Where a slab's sides differ, both get their mean energy.

| Face | γ (J/m²) | Share of the area |
| --- | --- | --- |
| (001) | 0.532 | 57% |
| (0 1 −4) | 1.431 | 1% |
| (0 1 −3) | 1.483 | 3% |
| (−1 2 5) | 1.487 | 10% |
| (125) | 1.494 | 10% |
| (1 0 −7) | 1.505 | none |
| (100) | 1.515 | 14% |
| (0 1 −2) | 1.558 | 1% |
| (014) | 1.570 | under 1% |
| (011) | 1.607 | 3% |
| (010) | 1.641 | none |
| (013) | 1.650 | none |
| (0 1 −1) | 1.663 | none |
| (012) | 1.702 | none |

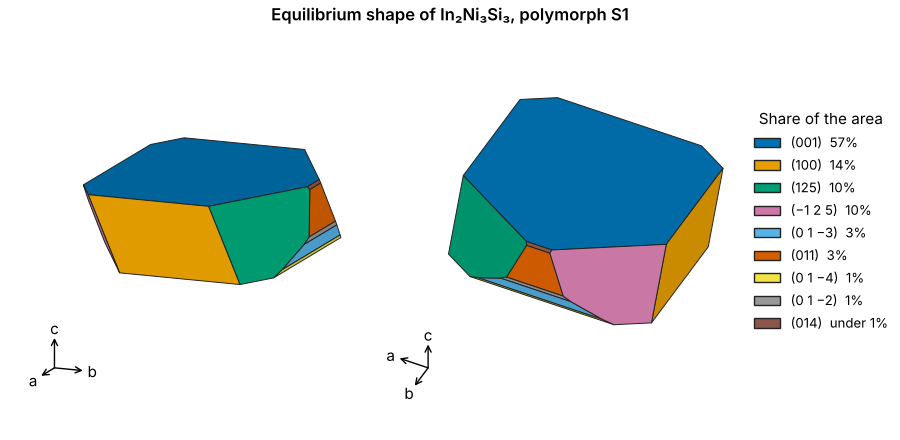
The equilibrium shape by Wulff's construction from PET-MAD's surface energies, seen from two directions. Faces that symmetry makes equal share a colour with their opposites, and the arrows are the cell's edges.

The mean over the area is Σ share × γ = 0.953 J/m², and the faces' spread about it is 51% of that. With the distances in units of γ, the shape has an area of 26.85 and a volume of 8.528, so its shape factor A/V^(2/3) is 6.43, against (36π)^(1/3) = 4.84 for a sphere. The crystal has 15.06 Å³ an atom, so a particle whose volume is that of a cube of side L has a surface energy per atom of 59.48 meV/Å² × 6.43 × 15.06 Å³/L, which is 115 meV for 5 nm, 29 meV for 20 nm and 6 meV for 100 nm.

### Slabs in DFT

The faces (001) and (011) are calculated in r²SCAN+rVV10, in VASP with a 600 eV cutoff. As it is calculated here, without spin or U, the crystal is a metal, so its levels are smeared by a Gaussian of 0.1 eV, and the energies used are energy(sigma->0). Each run starts from PET-MAD's slab. After each DFT point, the next geometry is the least of PET-MAD's energy with its slope corrected to DFT's forces, within 0.2 Å.

#### The (001) face

The slab has 32 atoms in 1 repeat of the crystal, and as cut is 24.9 Å thick between its outermost atoms, with 14.3 Å of vacuum. Its surface cell is 3.754 by 4.756 Å at 89.7°, with an area of 17.85 Å², and its k-mesh is 13×10×1. The cut breaks 4 In–In bonds in each surface cell. Its two sides differ, so a dipole correction is applied, and the energy is the mean of the two. The 20 atoms nearest the middle are held.

The crystal itself is calculated first, in a cell with the same surface vectors and a 13×10×2 mesh, so that errors of the mesh cancel. VASP printed:

```
  FREE ENERGIE OF THE ION-ELECTRON SYSTEM (eV)
  ---------------------------------------------------
  free  energy   TOTEN  =      -440.33526441 eV

  energy  without entropy=     -440.29185059  energy(sigma->0) =     -440.31355750

 POSITION                                       TOTAL-FORCE (eV/Angst)
 -----------------------------------------------------------------------------------
      3.19426      1.70495     16.51727        -0.001345     -0.111202      0.013281
      1.33381      4.29316      7.55899         0.001345      0.111202     -0.013281
      3.19630      2.11713      8.84330        -0.000731      0.014592      0.002199
      1.33176      3.88098     15.23295         0.000731     -0.014592     -0.002199
      3.22033      5.21465     14.09676         0.005044      0.043783     -0.017353
      1.30774      0.78346      9.97949        -0.005044     -0.043783      0.017353
      1.32865      2.07195      6.03280         0.000443     -0.106386     -0.005496
      3.19941      3.92616     18.04345        -0.000443      0.106386      0.005496
      1.30523      1.73007     19.33565        -0.006020      0.011480      0.007773
      3.22284      4.26804      4.74060         0.006020     -0.011480     -0.007773
      1.33062      0.83951      3.59089        -0.004294      0.030361     -0.013747
      3.19745      5.15860     20.48536         0.004294     -0.030361      0.013747
      1.32446      1.45560     15.00752        -0.019045      0.020954      0.039104
      3.20361      4.54251      9.06873         0.019045     -0.020954     -0.039104
      1.31936      2.81174     17.27780         0.003566     -0.004686      0.010094
      1.33573      5.18896     17.26951        -0.001307      0.012441     -0.009096
      1.32427      3.06552      9.88586        -0.008131      0.002476     -0.011711
      3.20380      2.93259     14.19040         0.008131     -0.002476      0.011711
      3.21683      1.82899      4.54648        -0.006767      0.046632      0.015893
      1.31124      4.16912     19.52977         0.006767     -0.046632     -0.015893
      3.20871      3.18637      6.79846        -0.003566      0.004686     -0.010094
      3.19234      0.80915      6.80674         0.001307     -0.012441      0.009096
      3.18356      2.69138     20.28787         0.017264      0.030773      0.003920
      1.34450      3.30673      3.78839        -0.017264     -0.030773     -0.003920
      3.20323      4.07741     11.64006         0.003964     -0.017173      0.020942
      1.32483      1.92070     12.43619        -0.003964      0.017173     -0.020942
      3.60890      2.50905     25.93607         0.000140     -0.055695      0.039239
      1.66877      4.73171     25.13125        -0.000140      0.055695     -0.039239
      1.32831      3.68750     22.18518        -0.006133      0.008752     -0.023285
      1.28120      4.50681      1.05500        -0.004287      0.027916      0.001188
      3.19976      2.31061      1.89108         0.006133     -0.008752      0.023285
      3.24686      1.49130     23.02125         0.004287     -0.027916     -0.001188
 -----------------------------------------------------------------------------------
    total drift:                                0.000088     -0.001733      0.000115
```

Its 32 atoms have −440.3136 eV, or −13.75980 eV each, and its largest force is 0.112 eV/Å. Those leftover forces are taken off the slab's, and the work that they do is added back to its energy, so that only the face moves the atoms.

The slab's point 1:

```
       N       E                     dE             d eps       ncg     rms          rms(c)
DAV:   1    -0.439007689981E+03   -0.43901E+03   -0.38488E-04 19620   0.451E-01    0.950E-02
DAV:   2    -0.439014381882E+03   -0.66919E-02   -0.42381E-02 34545   0.290E+00    0.468E-01
DAV:   3    -0.439007066755E+03    0.73151E-02   -0.34462E-02 36900   0.251E+00    0.754E-02
DAV:   4    -0.439007783944E+03   -0.71719E-03   -0.11854E-03 45180   0.374E-01    0.806E-02
DAV:   5    -0.439007557236E+03    0.22671E-03   -0.13328E-03 31395   0.506E-01    0.419E-02
DAV:   6    -0.439007579673E+03   -0.22437E-04   -0.10855E-04 31275   0.283E-01    0.310E-02
DAV:   7    -0.439007571477E+03    0.81963E-05   -0.82703E-05 26115   0.240E-01
   1 F= -.43900757E+03 E0= -.43897899E+03  d E =-.571646E-01

  FREE ENERGIE OF THE ION-ELECTRON SYSTEM (eV)
  ---------------------------------------------------
  free  energy   TOTEN  =      -439.00757148 eV

  energy  without entropy=     -438.95040683  energy(sigma->0) =     -438.97898915

 dipolmoment           0.000000      0.000000     -0.026328 electrons x Angstroem

 POSITION                                       TOTAL-FORCE (eV/Angst)
 -----------------------------------------------------------------------------------
      1.35088      0.83018      9.67336        -0.018099      0.116605      0.015071
      3.23710      4.26421     10.83747         0.010228      0.002964      0.059413
      1.33363      2.06910     12.13336         0.000702     -0.119239     -0.037908
      1.33381      4.29316     13.67399         0.012419      0.133664     -0.071007
      3.19630      2.11713     14.95830        -0.001796      0.005379      0.001372
      1.30774      0.78346     16.09449        -0.004963     -0.046208     -0.004470
      3.19546      0.45919     20.21176         0.004161      0.028643     -0.022967
      1.33176      3.88098     21.34795         0.000590     -0.008394      0.002712
      3.19426      1.70495     22.63227        -0.002375     -0.127103      0.039718
      3.19941      3.92616     24.15845        -0.003827      0.123753      0.015474
      1.30523      1.73007     25.45065        -0.016526     -0.005599     -0.026678
      3.16837      0.40335     26.60087         0.011967     -0.045893     -0.064246
      1.35900      3.29390      9.91113        -0.006863     -0.029888     -0.200495
      3.23122      1.82205     10.67420        -0.013256      0.074571      0.067091
      3.20871      3.18637     12.91346         0.013759      0.013807      0.013908
      3.19234      0.80915     12.92174         0.020462     -0.065431      0.118900
      3.20361      4.54251     15.18373         0.025940     -0.039756     -0.075846
      1.32427      3.06552     16.00086         0.004252      0.012279     -0.004239
      3.20380      2.93259     20.30540         0.002008     -0.000341      0.009190
      1.32446      1.45560     21.12252        -0.022960      0.026383      0.043914
      1.31085      0.43350     23.38451        -0.007479      0.037960     -0.040848
      1.31936      2.81174     23.39280         0.002678     -0.014050     -0.020859
      1.31124      4.16912     25.64477         0.011490     -0.034393     -0.159770
      3.18356      2.69138     26.40287         0.018168      0.027173      0.163811
      1.40213      4.65999      6.99134        -0.018787     -0.041268     -0.007606
      3.25417      2.36413      7.93682        -0.013654     -0.008784      0.043958
      3.20323      4.07741     17.75506         0.002361     -0.008794      0.032514
      1.32483      1.92070     18.55119        -0.005249      0.011710     -0.016463
      1.31492      3.70241     28.30059        -0.001607      0.034355      0.032358
      3.18953      1.46600     29.11221        -0.004472     -0.096295      0.055401
      1.42031      4.33405     31.39638        -0.042407      0.000363     -0.029330
      3.25665      1.94796     32.02339         0.043133      0.041828      0.067926
 -----------------------------------------------------------------------------------
    total drift:                                0.032943     -0.012933      0.043703
```

The slab's point 2, which is its lowest:

```
       N       E                     dE             d eps       ncg     rms          rms(c)
DAV:   1    -0.432333173024E+03   -0.43233E+03   -0.41017E+02 50055   0.386E+02    0.640E+00
DAV:   2    -0.438731364715E+03   -0.63982E+01   -0.63809E+01 58185   0.424E+01    0.411E+00
DAV:   3    -0.443042258919E+03   -0.43109E+01   -0.43883E+01 57885   0.962E+01    0.127E+01
DAV:   4    -0.438955361197E+03    0.40869E+01   -0.29672E+01 59145   0.722E+01    0.228E+00
DAV:   5    -0.439038268291E+03   -0.82907E-01   -0.11674E+00 59115   0.151E+01    0.129E+00
DAV:   6    -0.439038457547E+03   -0.18926E-03   -0.30491E-01 58095   0.732E+00    0.131E+00
DAV:   7    -0.439030797096E+03    0.76605E-02   -0.41190E-02 53520   0.392E+00    0.103E+00
DAV:   8    -0.439028528328E+03    0.22688E-02   -0.22450E-02 58935   0.232E+00    0.840E-01
DAV:   9    -0.439027276783E+03    0.12515E-02   -0.19834E-02 54870   0.259E+00    0.422E-01
DAV:  10    -0.439026963547E+03    0.31324E-03   -0.83431E-03 54225   0.181E+00    0.172E-01
DAV:  11    -0.439027488156E+03   -0.52461E-03   -0.41629E-03 58170   0.904E-01    0.177E-01
DAV:  12    -0.439027434803E+03    0.53353E-04   -0.10571E-03 56190   0.504E-01    0.134E-01
DAV:  13    -0.439027455672E+03   -0.20869E-04   -0.35455E-04 54630   0.340E-01    0.114E-01
DAV:  14    -0.439027474675E+03   -0.19003E-04   -0.16093E-04 46335   0.390E-01    0.628E-02
DAV:  15    -0.439027505491E+03   -0.30816E-04   -0.15036E-04 40635   0.298E-01    0.166E-02
DAV:  16    -0.439027520364E+03   -0.14873E-04   -0.13308E-04 53295   0.125E-01    0.136E-02
DAV:  17    -0.439027519829E+03    0.53493E-06   -0.50154E-06 21600   0.499E-02
   1 F= -.43902752E+03 E0= -.43899965E+03  d E =-.557304E-01

  FREE ENERGIE OF THE ION-ELECTRON SYSTEM (eV)
  ---------------------------------------------------
  free  energy   TOTEN  =      -439.02751983 eV

  energy  without entropy=     -438.97178945  energy(sigma->0) =     -438.99965464

 dipolmoment           0.000000      0.000000     -0.027632 electrons x Angstroem

 POSITION                                       TOTAL-FORCE (eV/Angst)
 -----------------------------------------------------------------------------------
      1.33574      0.86270      9.67902        -0.004096      0.031332     -0.030910
      3.22537      4.27779     10.83441         0.005256     -0.021234     -0.009143
      1.33010      2.06915     12.13229        -0.002247     -0.096462      0.003264
      1.33381      4.29316     13.67399         0.004087      0.132774     -0.075864
      3.19630      2.11713     14.95830        -0.002472      0.012185      0.000665
      1.30774      0.78346     16.09449        -0.005355     -0.046916      0.001370
      3.19546      0.45919     20.21176         0.004474      0.028314     -0.020302
      1.33176      3.88098     21.34795         0.000932     -0.008374      0.005483
      3.19426      1.70495     22.63227        -0.002002     -0.126244      0.039965
      3.19941      3.92616     24.15845        -0.003221      0.126356      0.016010
      1.30523      1.73007     25.45065        -0.012986     -0.012429     -0.004272
      3.16949      0.40157     26.59963         0.003127     -0.028315      0.004465
      1.34692      3.32001      9.85819        -0.026352     -0.004075     -0.010767
      3.21812      1.85088     10.68348        -0.010484      0.018290      0.016992
      3.20871      3.18637     12.91346         0.004785      0.057877     -0.003792
      3.19234      0.80915     12.92174         0.014400     -0.058464      0.088323
      3.20361      4.54251     15.18373         0.024425     -0.043943     -0.091704
      1.32427      3.06552     16.00086         0.005487      0.014949     -0.010081
      3.20380      2.93259     20.30540         0.001945     -0.001162      0.021188
      1.32446      1.45560     21.12252        -0.021710      0.027486      0.047637
      1.31085      0.43350     23.38451        -0.006848      0.036788     -0.037129
      1.31936      2.81174     23.39280         0.002716     -0.016008     -0.011035
      1.31124      4.16912     25.64477         0.016426     -0.046349     -0.125490
      3.18356      2.69138     26.40287         0.019159      0.015807      0.157269
      1.35814      4.61426      7.00321        -0.010302      0.018767      0.022382
      3.22030      2.32935      7.92093         0.006717     -0.011945      0.022085
      3.20323      4.07741     17.75506         0.002475     -0.008671      0.021782
      1.32483      1.92070     18.55119        -0.004069      0.013116     -0.018162
      1.31538      3.67955     28.31268        -0.008844      0.011326     -0.035485
      3.18345      1.42808     29.14525         0.004477     -0.043428      0.003814
      1.40320      4.37171     31.38828        -0.018115      0.011219     -0.025513
      3.25691      1.99287     32.07435         0.018218      0.017435      0.036956
 -----------------------------------------------------------------------------------
    total drift:                                0.022519     -0.027060      0.014385
```

For each point the relaxation's driver returned the following. Its force is the largest on a free atom, after the crystal's are taken off.

| Point | Energy (eV) | Work added back (eV) | Largest force (eV/Å) | Surface energy (J/m²) | Expected further fall (J/m²) | Electronic cycles |
| --- | --- | --- | --- | --- | --- | --- |
| 1 | −438.9790 | −0.0021 | 0.197 | 0.5980 | 0.0063 | 7 |
| 2 | −438.9997 | 0.0011 | 0.029 | 0.5902 | 0.0004 | 17 |

At the lowest point, γ = (E_slab + W − N e_crystal)/2A = (−438.9997 + (0.0011) − 32 × (−13.75980))/(2 × 17.85) = 0.03684 eV/Å², or 0.590 J/m². PET-MAD gave 0.532. The largest force on a held atom is 0.16 eV/Å. The relaxation ends here, since the forces on free atoms are under 0.04 eV/Å.

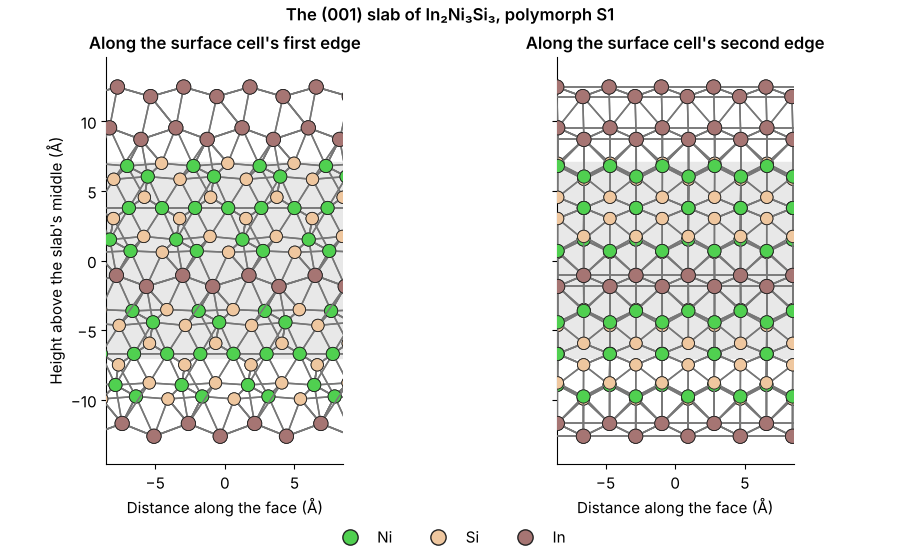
The (001) slab at its lowest point in DFT, seen edge on from two directions, with vacuum above and below. The grey band spans the atoms that were held where the crystal has them.

To test the thickness, the same cut is relaxed in PET-MAD with more repeats and a deeper skin of free atoms, in the cut's own symmetry. It returned:

| Atoms | Thickness (Å) | Energy (eV) | Crystal's energy per atom (eV) | γ (J/m²) |
| --- | --- | --- | --- | --- |
| 32 | 24.88 | −184.8446 | −5.813456 | 0.5323 |
| 64 | 51.87 | −370.8776 | −5.813456 | 0.5312 |
| 96 | 78.86 | −556.9101 | −5.813456 | 0.5303 |

Once relaxed it has In outermost. The atom that moved most is In 32, by 0.63 Å. The atoms are numbered in the order of VASP's output. In the table x and y lie in the face and z is the height above the slab's middle, all in Å. The move is from the atom's place in the crystal, and a positive outward move is away from the middle. Neighbours are counted out to the bonds' cutoffs.

| Atom | x | y | z | Move | Outward | Neighbours in the crystal, as cut and relaxed |
| --- | --- | --- | --- | --- | --- | --- |
| Si 1 | 1.336 | 0.863 | −9.932 | 0.036 | +0.027 | 7, 7, 7 |
| Si 2 | 3.225 | 4.278 | −8.776 | 0.023 | +0.021 | 7, 7, 7 |
| Si 3 | 1.330 | 2.069 | −7.478 | 0.016 | +0.016 | 7, 7, 7 |
| Si 4 | 1.334 | 4.293 | −5.937 | held |  | 7, 7, 7 |
| Si 5 | 3.196 | 2.117 | −4.652 | held |  | 7, 7, 7 |
| Si 6 | 1.308 | 0.783 | −3.516 | held |  | 7, 7, 7 |
| Si 7 | 3.195 | 0.459 | 0.601 | held |  | 7, 7, 7 |
| Si 8 | 1.332 | 3.881 | 1.737 | held |  | 7, 7, 7 |
| Si 9 | 3.194 | 1.705 | 3.022 | held |  | 7, 7, 7 |
| Si 10 | 3.199 | 3.926 | 4.548 | held |  | 7, 7, 7 |
| Si 11 | 1.305 | 1.730 | 5.840 | held |  | 7, 7, 7 |
| Si 12 | 3.169 | 0.402 | 6.989 | 0.004 | −0.001 | 7, 7, 7 |
| Ni 13 | 1.347 | 3.320 | −9.752 | 0.047 | +0.045 | 10, 10, 10 |
| Ni 14 | 3.218 | 1.851 | −8.927 | 0.031 | −0.022 | 11, 11, 11 |
| Ni 15 | 3.209 | 3.186 | −6.697 | held |  | 10, 10, 10 |
| Ni 16 | 3.192 | 0.809 | −6.689 | held |  | 10, 10, 10 |
| Ni 17 | 3.204 | 4.543 | −4.427 | held |  | 11, 11, 11 |
| Ni 18 | 1.324 | 3.066 | −3.610 | held |  | 10, 10, 10 |
| Ni 19 | 3.204 | 2.933 | 0.695 | held |  | 10, 10, 10 |
| Ni 20 | 1.324 | 1.456 | 1.512 | held |  | 11, 11, 11 |
| Ni 21 | 1.311 | 0.433 | 3.774 | held |  | 10, 10, 10 |
| Ni 22 | 1.319 | 2.812 | 3.782 | held |  | 10, 10, 10 |
| Ni 23 | 1.311 | 4.169 | 6.034 | held |  | 11, 11, 11 |
| Ni 24 | 3.184 | 2.691 | 6.792 | held |  | 10, 10, 10 |
| In 25 | 1.358 | 4.614 | −12.607 | 0.213 | +0.167 | 11, 8, 8 |
| In 26 | 3.220 | 2.329 | −11.690 | 0.090 | +0.085 | 13, 12, 12 |
| In 27 | 3.203 | 4.077 | −1.855 | held |  | 14, 14, 14 |
| In 28 | 1.325 | 1.921 | −1.059 | held |  | 14, 14, 14 |
| In 29 | 1.315 | 3.680 | 8.702 | 0.020 | +0.013 | 13, 13, 13 |
| In 30 | 3.183 | 1.428 | 9.535 | 0.090 | +0.009 | 11, 11, 11 |
| In 31 | 1.403 | 4.372 | 11.778 | 0.469 | +0.142 | 10, 9, 9 |
| In 32 | 3.257 | 1.993 | 12.464 | 0.625 | +0.023 | 10, 7, 7 |

These are the cut slab's bonds that have an atom within 2 Å of the outermost ones, with the same pairs of atoms after relaxing.

| Bond | Count | Mean and range as cut (Å) | Relaxed (Å) |
| --- | --- | --- | --- |
| In–In | 16 | 3.301 (2.98 to 3.75) | 3.320 (2.98 to 3.75) |
| In–Ni | 4 | 2.845 (2.70 to 2.99) | 2.921 (2.80 to 3.13) |
| In–Si | 4 | 3.019 (2.76 to 3.46) | 3.071 (2.86 to 3.50) |

The surface stress f is the face's pull on the crystal along it. VASP printed these stresses for the slab's lowest point and then for the crystal, where a negative one is tension. x and y are those of the coordinates above, in which the surface cell's edges are (3.754, 0.000) and (0.025, 4.755) Å.

```
  Direction    XX          YY          ZZ          XY          YZ          ZX
  in kB     -16.63670   -21.79308    -9.02123    -2.40812    -1.04790     0.60277

  Direction    XX          YY          ZZ          XY          YZ          ZX
  in kB      -6.92269   -16.81710    -9.58274    -0.52138    -2.23160     0.11126
```

With the slab's cell of 700.1 Å³, and the 481.8 Å³ that its atoms fill in the crystal, f = −0.01 (σ_slab V_slab − σ_crystal V_crystal)/2A in N/m. So f_xx = −0.01 × (−16.637 × 700.1 − (−6.923) × 481.8)/(2 × 17.85) = 2.33 N/m, and likewise f_yy = 2.00 and f_xy = 0.40. Its principal values are 1.73 and 2.60 N/m. A positive value means that the face would shrink, and each is the mean of the slab's two sides.

At point 1, one step from the lowest, the slab's stress was:

```
  Direction    XX          YY          ZZ          XY          YZ          ZX
  in kB     -15.57064   -20.64455    -7.04064    -2.34919    -1.18909     1.02452
```

That step changes a principal value by at most 0.22 N/m.

The error bar of this face's principal stresses, in N/m, is 0.225 for the last step. It leaves out the mesh, the thickness and the held atoms.

By Tersoff and Hamann's rule, an STM's current follows the density of the states between the Fermi level and the bias, at the tip. The tip is set to follow the density that those states have on average 2.5 Å above the outermost atom, or 8 times their largest near 5 Å if that is more. From VASP's partial densities the program returned:

| States | Window on the slab's zero (eV) | Levels in it | Density followed (e/Å³) | Lowest and highest tip (Å) | Corrugation (Å) |
| --- | --- | --- | --- | --- | --- |
| filled | 3.87 to 4.37 | 209 | 3.79e−04 | 1.78 and 2.86 | 1.08 |
| empty | 4.37 to 4.87 | 164 | 4.58e−04 | 1.86 and 2.89 | 1.03 |

The tip is kept between −2.0 and 5 Å. An image that rests on few levels depends on the k-mesh.

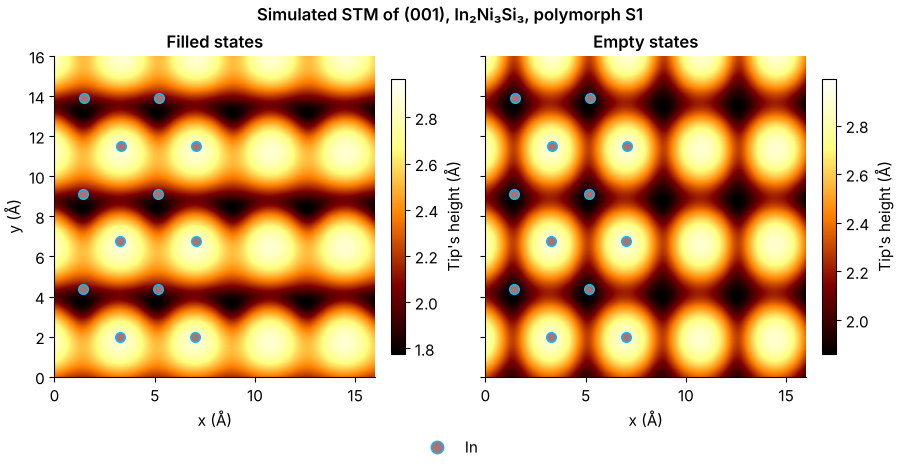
The (001) slab's upper side in a simulated constant-current STM, from its filled and empty states within 0.5 eV of the Fermi level. Heights are from the outermost atom, and the atoms within 1.2 Å of that are marked in the left half.

#### The (011) face

The slab has 64 atoms in 2 repeats of the crystal, and as cut is 9.2 Å thick between its outermost atoms, with 14.3 Å of vacuum. Its surface cell is 3.754 by 27.228 Å at 91.5°, with an area of 102.17 Å², and its k-mesh is 9×2×1. The cut breaks 18 Ni–Si bonds, 6 In–Si bonds, 4 Ni–Ni bonds and 10 In–In bonds in each surface cell. For speed the projectors are applied in real space, here and in the crystal's run. A symmetry turns one side into the other, so the slab has no dipole. The 24 atoms nearest the middle are held.

The crystal itself is calculated first, in a cell with the same surface vectors and a 9×2×7 mesh, so that errors of the mesh cancel. VASP printed:

```
  FREE ENERGIE OF THE ION-ELECTRON SYSTEM (eV)
  ---------------------------------------------------
  free  energy   TOTEN  =      -440.32354797 eV

  energy  without entropy=     -440.27692337  energy(sigma->0) =     -440.30023567

 POSITION                                       TOTAL-FORCE (eV/Angst)
 -----------------------------------------------------------------------------------
      2.46953      9.61439      3.12169        -0.001752     -0.053125     -0.094332
      0.60908     18.83178      4.53212         0.001752      0.053125      0.094332
      2.47158     17.27737      2.54004         0.000282     -0.003933      0.017132
      0.58216     10.55507      0.39808        -0.000282      0.003933     -0.017132
      2.47073     11.85387      1.57397         0.004344      0.054588      0.031043
      0.58301     15.97856      1.36415        -0.004344     -0.054588     -0.031043
      0.60393     20.05854      2.13251        -0.003246     -0.023818     -0.091423
      2.44981      7.77390      0.80561         0.003246      0.023818      0.091423
      0.58050      6.82282      3.51035        -0.008411     -0.005497      0.012723
      2.49811     21.62335      4.14347         0.008411      0.005497     -0.012723
      0.60589     22.32097      0.59523        -0.005263      0.062417      0.016870
      2.44785      5.51147      2.34289         0.005263     -0.062417     -0.016870
      0.59973     11.07933      2.67958        -0.017272     -0.026362      0.024763
      2.45400     16.75311      0.25854         0.017272      0.026362     -0.024763
      0.59463      9.00306      4.31738         0.004599      0.003825     -0.015118
      0.58613      8.70435      1.95796        -0.004140      0.021840      0.008486
      0.59954     16.36593      3.61504        -0.006601      0.013629      0.001884
      2.47907     12.08024      4.03877         0.006601     -0.013629     -0.001884
      2.49210     21.50107      1.69977        -0.000150     -0.018445      0.045240
      0.56164      6.33137      1.23835         0.000150      0.018445     -0.045240
      2.48398     19.44311      3.33643        -0.004599     -0.003825      0.015118
      2.46761     19.12809      0.98016         0.004140     -0.021840     -0.008486
      2.45884      6.00263      4.58651         0.016223     -0.004502      0.027243
      0.61978     22.44354      3.06730        -0.016223      0.004502     -0.027243
      2.45363     14.14326      0.12918         0.003715     -0.026756     -0.004196
      0.60011     13.68918      2.80894        -0.003715      0.026756      0.004196
      2.13457     26.98310      0.41896         0.006494     -0.070646     -0.052678
      0.91917      0.84934      2.51916        -0.006494      0.070646      0.052678
      0.57870      3.63601      1.10347        -0.018794      0.003548      0.027888
      0.55648     25.30895      3.90458        -0.013991     -0.000890      0.057749
      2.47504     24.19643      1.83465         0.018794     -0.003548     -0.027888
      2.52214      3.13722      3.74923         0.013991      0.000890     -0.057749
 -----------------------------------------------------------------------------------
    total drift:                                0.000282      0.000328      0.000019
```

Its 32 atoms have −440.3002 eV, or −13.75938 eV each, and its largest force is 0.108 eV/Å. Those leftover forces are taken off the slab's, and the work that they do is added back to its energy, so that only the face moves the atoms.

The slab's point 1:

```
       N       E                     dE             d eps       ncg     rms          rms(c)
DAV:   1    -0.865521355214E+03   -0.86552E+03   -0.19612E+01 17175   0.617E+01    0.128E+01
DAV:   2    -0.865080517758E+03    0.44084E+00   -0.22806E+01 14280   0.130E+02    0.179E+01
DAV:   3    -0.861547831134E+03    0.35327E+01   -0.69920E+00 13935   0.769E+01    0.701E+00
DAV:   4    -0.861509756726E+03    0.38074E-01   -0.13726E+00 17175   0.191E+01    0.665E+00
DAV:   5    -0.861505216637E+03    0.45401E-02   -0.25551E-01 15315   0.657E+00    0.664E+00
DAV:   6    -0.861510120773E+03   -0.49041E-02   -0.46801E-02 17385   0.191E+00    0.677E+00
DAV:   7    -0.861496282975E+03    0.13838E-01   -0.12218E-01 16065   0.832E+00    0.792E+00
DAV:   8    -0.861501965803E+03   -0.56828E-02   -0.52684E-02 16800   0.219E+00    0.832E+00
DAV:   9    -0.861512004246E+03   -0.10038E-01   -0.43338E-01 15240   0.154E+01    0.463E+00
DAV:  10    -0.861481702960E+03    0.30301E-01   -0.37108E-01 15540   0.148E+01    0.730E+00
DAV:  11    -0.861468803005E+03    0.12900E-01   -0.10108E-01 16815   0.600E+00    0.553E+00
DAV:  12    -0.861452761925E+03    0.16041E-01   -0.23029E-02 15690   0.251E+00    0.434E+00
DAV:  13    -0.861439005557E+03    0.13756E-01   -0.18453E-02 17265   0.227E+00    0.354E+00
DAV:  14    -0.861427206659E+03    0.11799E-01   -0.23447E-02 16770   0.314E+00    0.225E+00
DAV:  15    -0.861426177651E+03    0.10290E-02   -0.21355E-02 16560   0.258E+00    0.609E-01
DAV:  16    -0.861429404932E+03   -0.32273E-02   -0.21781E-02 17310   0.243E+00    0.461E-01
DAV:  17    -0.861430170121E+03   -0.76519E-03   -0.52806E-03 16485   0.929E-01    0.490E-01
DAV:  18    -0.861430712554E+03   -0.54243E-03   -0.10790E-03 16890   0.334E-01    0.588E-01
DAV:  19    -0.861430377071E+03    0.33548E-03   -0.18015E-04 12420   0.124E-01    0.568E-01
DAV:  20    -0.861434317401E+03   -0.39403E-02   -0.16107E-03 14670   0.618E-01    0.683E-01
DAV:  21    -0.861435874713E+03   -0.15573E-02   -0.35850E-03 16260   0.128E+00    0.333E-01
DAV:  22    -0.861436909515E+03   -0.10348E-02   -0.15405E-03 16395   0.380E-01    0.386E-01
DAV:  23    -0.861437038680E+03   -0.12917E-03   -0.14161E-04 10365   0.135E-01    0.357E-01
DAV:  24    -0.861438190932E+03   -0.11523E-02   -0.68339E-04 14085   0.302E-01    0.112E-01
DAV:  25    -0.861438872037E+03   -0.68110E-03   -0.53863E-04 14595   0.299E-01    0.101E-01
DAV:  26    -0.861439305702E+03   -0.43367E-03   -0.25192E-04 13425   0.179E-01    0.239E-01
DAV:  27    -0.861439879533E+03   -0.57383E-03   -0.18805E-04  9330   0.142E-01    0.191E-01
DAV:  28    -0.861440326391E+03   -0.44686E-03   -0.84408E-04 13635   0.211E-01    0.105E-01
DAV:  29    -0.861440351563E+03   -0.25171E-04   -0.56268E-05  7875   0.133E-01    0.105E-01
DAV:  30    -0.861440379839E+03   -0.28277E-04   -0.21349E-05  7020   0.119E-01    0.742E-02
DAV:  31    -0.861440465434E+03   -0.85594E-04   -0.18899E-04 11715   0.111E-01    0.154E-02
DAV:  32    -0.861440518690E+03   -0.53256E-04   -0.43213E-05  7590   0.103E-01    0.624E-02
DAV:  33    -0.861440545346E+03   -0.26657E-04   -0.20242E-05  7035   0.672E-02    0.608E-02
DAV:  34    -0.861440585033E+03   -0.39687E-04   -0.31593E-05  7350   0.829E-02    0.489E-02
DAV:  35    -0.861440650779E+03   -0.65746E-04   -0.34005E-05  7185   0.802E-02    0.110E-02
DAV:  36    -0.861440671563E+03   -0.20784E-04   -0.16802E-05  6585   0.769E-02    0.294E-02
DAV:  37    -0.861440715880E+03   -0.44317E-04   -0.10767E-05  6570   0.524E-02    0.572E-03
DAV:  38    -0.861440801952E+03   -0.86072E-04   -0.25179E-05  7320   0.481E-02    0.237E-02
DAV:  39    -0.861440853187E+03   -0.51236E-04   -0.94998E-06  6840   0.491E-02    0.250E-02
DAV:  40    -0.861440877576E+03   -0.24389E-04   -0.89364E-06  6855   0.365E-02    0.193E-02
DAV:  41    -0.861440890773E+03   -0.13196E-04   -0.12126E-05  6705   0.544E-02
   1 F= -.86144089E+03 E0= -.86135585E+03  d E =-.170076E+00

  FREE ENERGIE OF THE ION-ELECTRON SYSTEM (eV)
  ---------------------------------------------------
  free  energy   TOTEN  =      -861.44089077 eV

  energy  without entropy=     -861.27081455  energy(sigma->0) =     -861.35585266

 POSITION                                       TOTAL-FORCE (eV/Angst)
 -----------------------------------------------------------------------------------
      2.48063     11.92547      7.32609         0.009562     -0.010456     -0.047000
      0.61457     20.22403      7.94183         0.000824      0.086870      0.018693
      2.46292      7.09070      7.51246         0.016066     -0.223229     -0.189313
      2.48106     17.03893      8.26237        -0.006581     -0.061543      0.077490
      2.47703      9.66534      8.63870        -0.005248      0.146934     -0.402070
      0.59026      6.73513      9.20292         0.003021      0.066405      0.066438
      2.49663     21.55121      9.76254         0.018109     -0.003165      0.238181
      0.60908     18.83178     10.12815         0.045991     -0.196525      0.138902
      0.60704     11.16880     10.70981         0.015391      0.435391     -0.150866
      0.63077     22.93470     10.90695        -0.008587      0.378119      0.330411
      2.47469      8.38764     11.11733         0.029254      0.180518      0.092525
      0.60789     16.59230     11.67588         0.000810      0.053303      0.010076
      2.49561     12.46761     11.88569        -0.000810     -0.053303     -0.010076
      0.62880     20.67227     12.44424        -0.029254     -0.180518     -0.092525
      2.47273      6.12520     12.65462         0.008587     -0.378119     -0.330411
      2.49646     17.89111     12.85176        -0.015391     -0.435391      0.150866
      2.49441     10.22812     13.43342        -0.045991      0.196525     -0.138902
      0.60686      7.50870     13.79903        -0.018109      0.003165     -0.238181
      2.51323     22.32478     14.35865        -0.003021     -0.066405     -0.066438
      0.62646     19.39457     14.92287         0.005248     -0.146934      0.402070
      0.62243     12.02098     15.29920         0.006581      0.061543     -0.077490
      0.64057     21.96920     16.04911        -0.016066      0.223229      0.189313
      2.48892      8.83588     15.61974        -0.000824     -0.086870     -0.018693
      0.62286     17.13443     16.23548        -0.009562      0.010456      0.047000
      2.49366     21.33574      7.52386         0.000453     -0.044707      0.041078
      0.58707      8.38538      7.70191         0.007639      0.137064     -0.025475
      0.60454     11.03410      8.35269        -0.017140     -0.269953      0.140874
      0.61937     22.45312      8.74845        -0.028855     -0.076645     -0.385299
      2.48859     19.25860      8.85749        -0.002683     -0.167479     -0.240031
      0.60358     16.23565      9.28864        -0.002672      0.197001     -0.299057
      2.48250     12.11176      9.68537         0.008060     -0.216876      0.186362
      0.59837      9.04189      9.94873         0.005098     -0.012418     -0.101462
      2.45884      6.00263     10.18254         0.121530      0.138527      0.176844
      2.47888     17.36685     10.57026         0.035599      0.331021     -0.169888
      2.49249     19.74183     11.29189        -0.003167     -0.092310     -0.648107
      0.58651      6.94510     11.55008         0.037132      0.458504      0.078826
      2.51698     22.11480     12.01149        -0.037132     -0.458504     -0.078826
      0.61100      9.31808     12.26968         0.003167      0.092310      0.648107
      0.62461     11.69306     12.99131        -0.035599     -0.331021      0.169888
      0.64466     23.05728     13.37903        -0.121530     -0.138527     -0.176844
      2.50512     20.01802     13.61284        -0.005098      0.012418      0.101462
      0.62099     16.94815     13.87620        -0.008060      0.216876     -0.186362
      2.49991     12.82426     14.27293         0.002672     -0.197001      0.299057
      0.61490      9.80131     14.70408         0.002683      0.167479      0.240031
      2.48412      6.60679     14.81312         0.028855      0.076645      0.385299
      2.49895     18.02581     15.20888         0.017140      0.269953     -0.140874
      2.51643     20.67452     15.85966        -0.007639     -0.137064      0.025475
      0.60984      7.72416     16.03771        -0.000453      0.044707     -0.041078
      2.48522     23.90321      7.52489        -0.024356      0.067249      0.072428
      0.82126      2.31301      9.09512        -0.021021      0.069604     -0.048390
      0.60658     13.83703      8.11207        -0.008937     -0.167231      0.026872
      2.64294      4.45791      7.93744        -0.044609      0.011546     -0.041479
      0.54833     25.37815      9.39948         0.026344      0.142753      0.066839
      2.47851     14.75699     10.44091         0.019745     -0.551292     -0.279251
      2.88417      0.37813     10.73068        -0.128072     -0.403202     -0.445225
      0.60358      4.24975     11.41520        -0.037365      0.004960     -0.308806
      2.49991     24.81016     12.14637         0.037365     -0.004960      0.308806
      0.94404      1.46307     12.83089         0.128072      0.403202      0.445225
      0.62498     14.30291     13.12066        -0.019745      0.551292      0.279251
      2.55517      3.68175     14.16209        -0.026344     -0.142753     -0.066839
      0.46055     24.60200     15.62413         0.044609     -0.011546      0.041479
      2.49691     15.22288     15.44950         0.008937      0.167231     -0.026872
      2.28224     26.74690     14.46645         0.021021     -0.069604      0.048390
      0.61827      5.15670     16.03668         0.024356     -0.067249     -0.072428
 -----------------------------------------------------------------------------------
    total drift:                               -0.000149      0.000137     -0.000694
```

The slab's point 2, which is its lowest:

```
       N       E                     dE             d eps       ncg     rms          rms(c)
DAV:   1    -0.778787452868E+03   -0.77879E+03   -0.38702E+03 13035   0.128E+03    0.245E+01
DAV:   2    -0.857776978328E+03   -0.78990E+02   -0.81397E+02 18000   0.179E+02    0.151E+01
DAV:   3    -0.861138637143E+03   -0.33617E+01   -0.53315E+01 16995   0.124E+02    0.576E+00
DAV:   4    -0.861666482023E+03   -0.52784E+00   -0.86062E+00 17970   0.445E+01    0.438E+00
DAV:   5    -0.861704112218E+03   -0.37630E-01   -0.14420E+00 16860   0.199E+01    0.364E+00
DAV:   6    -0.861721965171E+03   -0.17853E-01   -0.40108E-01 16560   0.857E+00    0.351E+00
DAV:   7    -0.861711840241E+03    0.10125E-01   -0.10468E-01 17385   0.389E+00    0.317E+00
DAV:   8    -0.861663729756E+03    0.48110E-01   -0.67478E-02 16035   0.747E+00    0.172E+00
DAV:   9    -0.861650449492E+03    0.13280E-01   -0.12448E-01 16875   0.799E+00    0.828E-01
DAV:  10    -0.861663843340E+03   -0.13394E-01   -0.12345E-01 17220   0.324E+00    0.898E-01
DAV:  11    -0.861664781770E+03   -0.93843E-03   -0.13124E-02 17130   0.128E+00    0.849E-01
DAV:  12    -0.861664892186E+03   -0.11042E-03   -0.20803E-03 17250   0.517E-01    0.818E-01
DAV:  13    -0.861664640515E+03    0.25167E-03   -0.46199E-04 13935   0.817E-01    0.650E-01
DAV:  14    -0.861663968289E+03    0.67223E-03   -0.47623E-03 14475   0.234E+00    0.156E-01
DAV:  15    -0.861664553143E+03   -0.58485E-03   -0.60712E-03 17745   0.105E+00    0.306E-01
DAV:  16    -0.861664607390E+03   -0.54247E-04   -0.12987E-03 15840   0.461E-01    0.297E-01
DAV:  17    -0.861664549221E+03    0.58170E-04   -0.15881E-04 11175   0.155E-01    0.273E-01
DAV:  18    -0.861664440888E+03    0.10833E-03   -0.62128E-05  8415   0.243E-01    0.216E-01
DAV:  19    -0.861664277136E+03    0.16375E-03   -0.68756E-04 15495   0.671E-01    0.719E-02
DAV:  20    -0.861664307437E+03   -0.30301E-04   -0.53967E-04 16155   0.334E-01    0.758E-02
DAV:  21    -0.861664300212E+03    0.72249E-05   -0.72484E-05  8865   0.145E-01
   1 F= -.86166430E+03 E0= -.86158808E+03  d E =-.152441E+00

  FREE ENERGIE OF THE ION-ELECTRON SYSTEM (eV)
  ---------------------------------------------------
  free  energy   TOTEN  =      -861.66430021 eV

  energy  without entropy=     -861.51185951  energy(sigma->0) =     -861.58807986

 POSITION                                       TOTAL-FORCE (eV/Angst)
 -----------------------------------------------------------------------------------
      2.48192     11.86149      7.28546         0.004895      0.040526      0.022473
      0.61180     20.21607      7.95010         0.001781     -0.011275     -0.083426
      2.47272      7.04873      7.41482         0.008137     -0.035842     -0.027603
      2.47984     17.00220      8.24342        -0.000040      0.004122      0.023538
      2.47905      9.63016      8.53844         0.005780     -0.017872     -0.138572
      0.58976      6.74202      9.18733        -0.013408     -0.007552      0.014644
      2.49244     21.53499      9.78427         0.003900      0.013193     -0.021757
      0.60908     18.83178     10.12815         0.036799     -0.233694      0.135245
      0.60704     11.16880     10.70981         0.018433      0.155513     -0.063095
      0.63077     22.93470     10.90695        -0.014430      0.421174      0.159304
      2.47469      8.38764     11.11733         0.036091      0.199024      0.001751
      0.60789     16.59230     11.67588        -0.000700      0.073350     -0.007495
      2.49561     12.46761     11.88569         0.000700     -0.073350      0.007495
      0.62880     20.67227     12.44424        -0.036091     -0.199024     -0.001751
      2.47273      6.12520     12.65462         0.014430     -0.421174     -0.159304
      2.49646     17.89111     12.85176        -0.018433     -0.155513      0.063095
      2.49441     10.22812     13.43342        -0.036799      0.233694     -0.135245
      0.61106      7.52492     13.77730        -0.003900     -0.013193      0.021757
      2.51374     22.31788     14.37424         0.013408      0.007552     -0.014644
      0.62444     19.42975     15.02313        -0.005780      0.017872      0.138572
      0.62365     12.05771     15.31816         0.000040     -0.004122     -0.023538
      0.63077     22.01117     16.14675        -0.008137      0.035842      0.027603
      2.49169      8.84383     15.61147        -0.001781      0.011275      0.083426
      0.62157     17.19842     16.27612        -0.004895     -0.040526     -0.022473
      2.48930     21.32429      7.53843         0.001096     -0.017024      0.035067
      0.60070      8.36248      7.66010        -0.002716     -0.008490     -0.005983
      0.60547     10.96561      8.34842        -0.020540     -0.073456     -0.004162
      0.61086     22.42652      8.72820        -0.013581     -0.008840     -0.028371
      2.48751     19.21079      8.81814        -0.008410     -0.007025     -0.001482
      0.60329     16.22935      9.23121        -0.006976      0.004844     -0.061574
      2.48291     12.04021      9.68902         0.008491     -0.010933     -0.022010
      0.59782      9.02668      9.92729         0.002078     -0.055982      0.042178
      2.45884      6.00263     10.18254         0.108531      0.134532      0.097065
      2.47888     17.36685     10.57026         0.033363      0.192292     -0.327895
      2.49249     19.74183     11.29189        -0.000710     -0.139260     -0.618939
      0.58651      6.94510     11.55008         0.022960      0.463785     -0.051984
      2.51698     22.11480     12.01149        -0.022960     -0.463785      0.051984
      0.61100      9.31808     12.26968         0.000710      0.139260      0.618939
      0.62461     11.69306     12.99131        -0.033363     -0.192292      0.327895
      0.64466     23.05728     13.37903        -0.108531     -0.134532     -0.097065
      2.50568     20.03323     13.63428        -0.002078      0.055982     -0.042178
      0.62058     17.01970     13.87255        -0.008491      0.010933      0.022010
      2.50021     12.83056     14.33036         0.006976     -0.004844      0.061574
      0.61599      9.84911     14.74343         0.008410      0.007025      0.001482
      2.49263      6.63339     14.83337         0.013581      0.008840      0.028371
      2.49802     18.09429     15.21315         0.020540      0.073456      0.004162
      2.50279     20.69743     15.90147         0.002716      0.008490      0.005983
      0.61420      7.73561     16.02314        -0.001096      0.017024     -0.035067
      2.46769     23.92116      7.62881         0.009436     -0.032654     -0.021958
      0.67111      2.35800      9.05535        -0.002281      0.038011     -0.012945
      0.60461     13.72378      8.18407        -0.004704     -0.006681      0.001766
      2.51491      4.45944      7.92046         0.030720      0.052809     -0.014193
      0.54310     25.44822      9.42098        -0.010983     -0.021141      0.051653
      2.47851     14.75699     10.44091         0.018224     -0.527157     -0.277968
      2.88417      0.37813     10.73068        -0.120022     -0.272355     -0.365411
      0.60358      4.24975     11.41520        -0.029323      0.023911     -0.307229
      2.49991     24.81016     12.14637         0.029323     -0.023911      0.307229
      0.94404      1.46307     12.83089         0.120022      0.272355      0.365411
      0.62498     14.30291     13.12066        -0.018224      0.527157      0.277968
      2.56040      3.61168     14.14059         0.010983      0.021141     -0.051653
      0.58858     24.60047     15.64111        -0.030720     -0.052809      0.014193
      2.49888     15.33613     15.37750         0.004704      0.006681     -0.001766
      2.43238     26.70191     14.50622         0.002281     -0.038011      0.012945
      0.63581      5.13874     15.93276        -0.009436      0.032654      0.021958
 -----------------------------------------------------------------------------------
    total drift:                                0.000429      0.010859      0.001854
```

For each point the relaxation's driver returned the following. Its force is the largest on a free atom, after the crystal's are taken off.

| Point | Energy (eV) | Work added back (eV) | Largest force (eV/Å) | Surface energy (J/m²) | Expected further fall (J/m²) | Electronic cycles |
| --- | --- | --- | --- | --- | --- | --- |
| 1 | −861.3559 | −0.0073 | 0.370 | 1.5084 | 0.0156 | 41 |
| 2 | −861.5881 | 0.0005 | 0.083 | 1.4908 | 0.0008 | 21 |

At the lowest point, γ = (E_slab + W − N e_crystal)/2A = (−861.5881 + (0.0005) − 64 × (−13.75938))/(2 × 102.17) = 0.09305 eV/Å², or 1.491 J/m². PET-MAD gave 1.607. The largest force on a held atom is 0.63 eV/Å. The relaxation ends here, since a further step is expected to gain under 0.004 J/m².

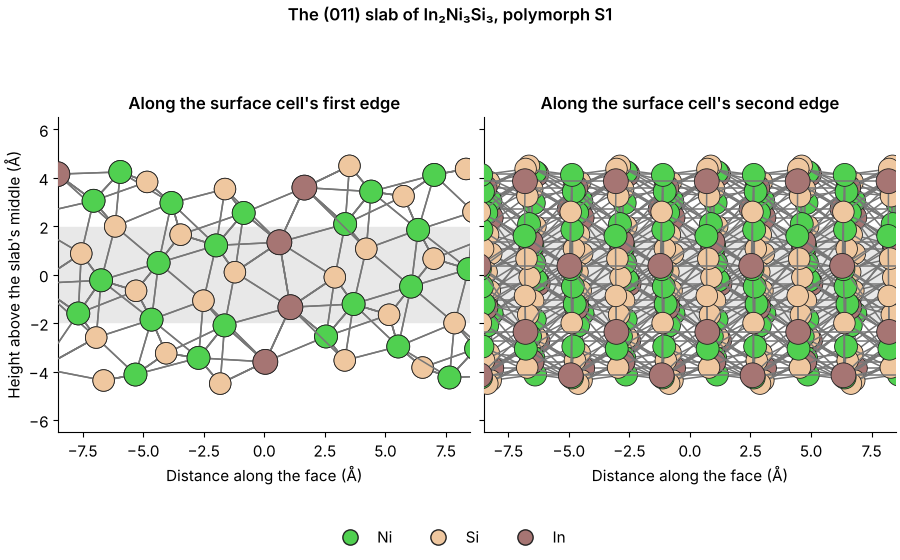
The (011) slab at its lowest point in DFT, seen edge on from two directions, with vacuum above and below. The grey band spans the atoms that were held where the crystal has them.

To test the thickness, the same cut is relaxed in PET-MAD with more repeats and a deeper skin of free atoms, in the cut's own symmetry. It returned:

| Atoms | Thickness (Å) | Energy (eV) | Crystal's energy per atom (eV) | γ (J/m²) |
| --- | --- | --- | --- | --- |
| 64 | 9.22 | −351.6315 | −5.814468 | 1.6069 |
| 96 | 13.94 | −538.1502 | −5.814468 | 1.5712 |
| 128 | 18.65 | −724.4069 | −5.814468 | 1.5560 |

Once relaxed it has Si, Ni and In outermost. The atom that moved most is In 52, by 1.94 Å. The atoms are numbered in the order of VASP's output. In the table x and y lie in the face and z is the height above the slab's middle, all in Å. The move is from the atom's place in the crystal, and a positive outward move is away from the middle. Neighbours are counted out to the bonds' cutoffs.

| Atom | x | y | z | Move | Outward | Neighbours in the crystal, as cut and relaxed |
| --- | --- | --- | --- | --- | --- | --- |
| Si 1 | 2.482 | 11.861 | −4.495 | 0.116 | −0.115 | 7, 5, 5 |
| Si 2 | 0.612 | 20.216 | −3.831 | 0.272 | −0.222 | 7, 5, 5 |
| Si 3 | 2.473 | 7.049 | −4.366 | 1.624 | +0.524 | 7, 2, 3 |
| Si 4 | 2.480 | 17.002 | −3.537 | 0.295 | −0.107 | 7, 5, 5 |
| Si 5 | 2.479 | 9.630 | −3.242 | 0.180 | +0.179 | 7, 7, 7 |
| Si 6 | 0.590 | 6.742 | −2.593 | 0.115 | −0.081 | 7, 6, 8 |
| Si 7 | 2.492 | 21.535 | −1.997 | 0.099 | −0.045 | 7, 7, 7 |
| Si 8 | 0.609 | 18.832 | −1.653 | held |  | 7, 7, 7 |
| Si 9 | 0.607 | 11.169 | −1.071 | held |  | 7, 7, 7 |
| Si 10 | 0.631 | 22.935 | −0.874 | held |  | 7, 7, 7 |
| Si 11 | 2.475 | 8.388 | −0.663 | held |  | 7, 7, 7 |
| Si 12 | 0.608 | 16.592 | −0.105 | held |  | 7, 7, 7 |
| Si 13 | 2.496 | 12.468 | 0.105 | held |  | 7, 7, 7 |
| Si 14 | 0.629 | 20.672 | 0.663 | held |  | 7, 7, 7 |
| Si 15 | 2.473 | 6.125 | 0.874 | held |  | 7, 7, 7 |
| Si 16 | 2.496 | 17.891 | 1.071 | held |  | 7, 7, 7 |
| Si 17 | 2.494 | 10.228 | 1.653 | held |  | 7, 7, 7 |
| Si 18 | 0.611 | 7.525 | 1.997 | 0.099 | −0.045 | 7, 7, 7 |
| Si 19 | 2.514 | 22.318 | 2.593 | 0.115 | −0.081 | 7, 6, 8 |
| Si 20 | 0.624 | 19.430 | 3.242 | 0.180 | +0.179 | 7, 7, 7 |
| Si 21 | 0.624 | 12.058 | 3.537 | 0.295 | −0.107 | 7, 5, 5 |
| Si 22 | 0.631 | 22.011 | 4.366 | 1.624 | +0.524 | 7, 2, 3 |
| Si 23 | 2.492 | 8.844 | 3.831 | 0.272 | −0.222 | 7, 5, 5 |
| Si 24 | 0.622 | 17.198 | 4.495 | 0.116 | −0.115 | 7, 5, 5 |
| Ni 25 | 2.489 | 21.324 | −4.242 | 0.300 | −0.243 | 11, 7, 7 |
| Ni 26 | 0.601 | 8.362 | −4.121 | 0.358 | −0.106 | 10, 5, 7 |
| Ni 27 | 0.605 | 10.966 | −3.432 | 0.135 | −0.073 | 11, 10, 10 |
| Ni 28 | 0.611 | 22.427 | −3.053 | 0.068 | −0.065 | 10, 9, 9 |
| Ni 29 | 2.488 | 19.211 | −2.963 | 0.259 | +0.114 | 10, 9, 9 |
| Ni 30 | 0.603 | 16.229 | −2.550 | 0.138 | −0.020 | 10, 9, 9 |
| Ni 31 | 2.483 | 12.040 | −2.092 | 0.068 | −0.054 | 10, 10, 10 |
| Ni 32 | 0.598 | 9.027 | −1.853 | 0.028 | −0.014 | 10, 10, 10 |
| Ni 33 | 2.459 | 6.003 | −1.598 | held |  | 10, 10, 9 |
| Ni 34 | 2.479 | 17.367 | −1.211 | held |  | 11, 11, 11 |
| Ni 35 | 2.492 | 19.742 | −0.489 | held |  | 10, 10, 10 |
| Ni 36 | 0.587 | 6.945 | −0.231 | held |  | 11, 11, 11 |
| Ni 37 | 2.517 | 22.115 | 0.231 | held |  | 11, 11, 11 |
| Ni 38 | 0.611 | 9.318 | 0.489 | held |  | 10, 10, 10 |
| Ni 39 | 0.625 | 11.693 | 1.211 | held |  | 11, 11, 11 |
| Ni 40 | 0.645 | 23.057 | 1.598 | held |  | 10, 10, 9 |
| Ni 41 | 2.506 | 20.033 | 1.853 | 0.028 | −0.014 | 10, 10, 10 |
| Ni 42 | 0.621 | 17.020 | 2.092 | 0.068 | −0.054 | 10, 10, 10 |
| Ni 43 | 2.500 | 12.831 | 2.550 | 0.138 | −0.020 | 10, 9, 9 |
| Ni 44 | 0.616 | 9.849 | 2.963 | 0.259 | +0.114 | 10, 9, 9 |
| Ni 45 | 2.493 | 6.633 | 3.053 | 0.068 | −0.065 | 10, 9, 9 |
| Ni 46 | 2.498 | 18.094 | 3.432 | 0.135 | −0.073 | 11, 10, 10 |
| Ni 47 | 2.503 | 20.697 | 4.121 | 0.358 | −0.106 | 10, 5, 7 |
| Ni 48 | 0.614 | 7.736 | 4.242 | 0.300 | −0.243 | 11, 7, 7 |
| In 49 | 2.468 | 23.921 | −4.152 | 0.339 | −0.198 | 13, 8, 8 |
| In 50 | 0.671 | 2.358 | −2.725 | 1.795 | −0.940 | 10, 7, 8 |
| In 51 | 0.605 | 13.724 | −3.597 | 0.224 | +0.221 | 14, 11, 11 |
| In 52 | 2.515 | 4.459 | −3.860 | 1.944 | +1.425 | 11, 9, 8 |
| In 53 | 0.543 | 25.448 | −2.360 | 0.161 | +0.080 | 11, 11, 10 |
| In 54 | 2.479 | 14.757 | −1.340 | held |  | 14, 14, 14 |
| In 55 | 2.884 | 0.378 | −1.050 | held |  | 10, 10, 10 |
| In 56 | 0.604 | 4.250 | −0.366 | held |  | 13, 13, 12 |
| In 57 | 2.500 | 24.810 | 0.366 | held |  | 13, 13, 12 |
| In 58 | 0.944 | 1.463 | 1.050 | held |  | 10, 10, 10 |
| In 59 | 0.625 | 14.303 | 1.340 | held |  | 14, 14, 14 |
| In 60 | 2.560 | 3.612 | 2.360 | 0.161 | +0.080 | 11, 11, 10 |
| In 61 | 0.589 | 24.600 | 3.860 | 1.944 | +1.425 | 11, 9, 8 |
| In 62 | 2.499 | 15.336 | 3.597 | 0.224 | +0.221 | 14, 11, 11 |
| In 63 | 3.157 | −0.517 | 2.725 | 1.795 | −0.940 | 10, 7, 8 |
| In 64 | 0.636 | 5.139 | 4.152 | 0.339 | −0.198 | 13, 8, 8 |

These are the cut slab's bonds that have an atom within 2 Å of the outermost ones, with the same pairs of atoms after relaxing.

| Bond | Count | Mean and range as cut (Å) | Relaxed (Å) |
| --- | --- | --- | --- |
| In–In | 32 | 3.258 (2.97 to 3.75) | 3.554 (2.98 to 4.97) |
| In–Ni | 22 | 2.802 (2.61 to 2.99) | 2.765 (2.60 to 3.10) |
| In–Si | 14 | 3.187 (2.76 to 3.46) | 3.074 (2.64 to 3.59) |
| Ni–Ni | 24 | 2.522 (2.38 to 2.64) | 2.524 (2.36 to 2.69) |
| Ni–Si | 70 | 2.383 (2.30 to 2.63) | 2.370 (2.22 to 2.96) |

No surface stress is taken from this slab, since a held atom is under more than 0.5 eV/Å or has lost a neighbour.

By Tersoff and Hamann's rule, an STM's current follows the density of the states between the Fermi level and the bias, at the tip. The tip is set to follow the density that those states have on average 2.5 Å above the outermost atom, or 8 times their largest near 5 Å if that is more. From VASP's partial densities the program returned:

| States | Window on the slab's zero (eV) | Levels in it | Density followed (e/Å³) | Lowest and highest tip (Å) | Corrugation (Å) |
| --- | --- | --- | --- | --- | --- |
| filled | 0.12 to 0.62 | 81 | 1.52e−04 | 0.79 and 3.08 | 2.29 |
| empty | 0.62 to 1.12 | 65 | 1.68e−04 | 0.82 and 3.15 | 2.33 |

The tip is kept between −2.0 and 5 Å. An image that rests on few levels depends on the k-mesh.

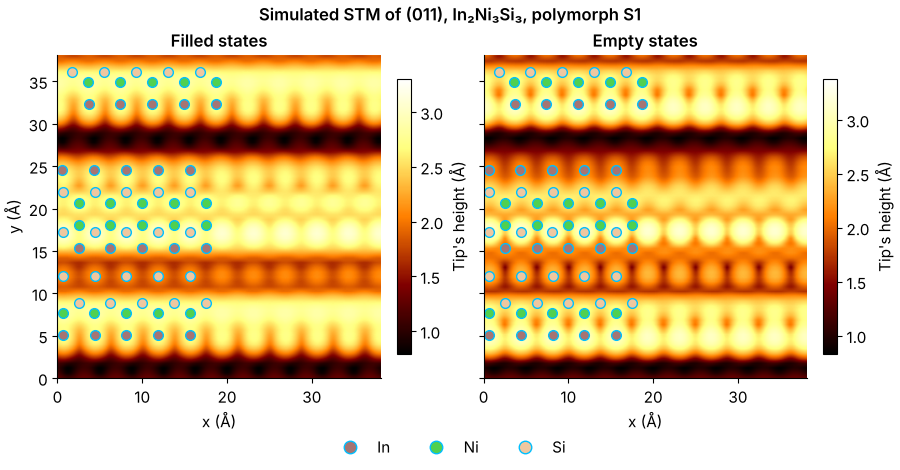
The (011) slab's upper side in a simulated constant-current STM, from its filled and empty states within 0.5 eV of the Fermi level. Heights are from the outermost atom, and the atoms within 1.2 Å of that are marked in the left half.

### What the slabs give

| Face | DFT (J/m²) | PET-MAD (J/m²) | Ratio | 2γ in DFT (meV/Å²) |
| --- | --- | --- | --- | --- |
| (001) | 0.590 | 0.532 | 1.11 | 73.7 |
| (011) | 1.491 | 1.607 | 0.93 | 186.1 |

The errors of (001) in J/m² are 0.000 for further relaxation and 0.002 for the thickness, which combine as √(0.000² + 0.002²) = 0.002 (rounded up to 0.01). The errors of (011) in J/m² are 0.001 for further relaxation and 0.051 for the thickness, which combine as √(0.001² + 0.051²) = 0.051. The error bars cover further relaxation and the thickness. They don't cover the mesh or the functional's own error.

The least work that parts the crystal along (001) is that of making two faces, 2γ = 1.180 J/m². A real crack takes more.

### Result

Of the 2 faces calculated in r²SCAN+rVV10, the lowest is (001) at 0.59 ± 0.01 J/m², with In outermost. Its cut breaks 4 In–In bonds in each surface cell. Making two such faces takes 2γ = 1.18 J/m², or 74 meV/Å². Next comes (011) at 1.49 ± 0.05 J/m². PET-MAD gives 0.53 and 1.61 for these. The error bars cover further relaxation and the thickness. They don't cover the mesh or the functional's own error. In PET-MAD the 14 faces run from 0.53 to 1.70 J/m².

By PET-MAD's energies the equilibrium crystal has the most area on (001) (57% of its area), (100) (14%) and (125) (10%), with a mean of 0.95 J/m².

### Limits

The faces are clean, in vacuum and at 0 K, and have the crystal's own composition. A rearrangement that one shake missed, a reconstruction in a larger cell, another termination or adsorbed molecules could lower them. The two sides of (001) differ, so its energy is their mean. In PET-MAD an atom moves over 2 Å on (010), which may be a reaction. DFT didn't check that, and the ranking depends on it.

